# Simulated properties of Sr4Cu8Si5Se3O24, polymorph S11

The nominal charges in Sr4Cu8Si5Se3O24 are Sr +2, Cu +1, Si +4, Se +4 and O -2. A structure search gave the polymorphs and their orderings their names. “The learned potential” is the interatomic potential of that search. PET-MAD and PET-OMat are open learned potentials, and are named wherever they're used. Our DFT code, like VASP, is a plane-wave DFT code. These logs supplement a report on the compound, whose other calculations supply the inputs that aren't derived here.

S11, an ordered state, as relaxed in r²SCAN+rVV10 with no U, in fractional coordinates:
P1; a 7.163, b 7.790, c 11.801, α 73.5, β 90.0, γ 73.6
Sr 0.566 0.729 0.788
Sr 0.925 0.257 0.391
Sr 0.950 0.689 0.493
Sr 0.005 0.854 0.015
Si 0.070 0.957 0.711
Si 0.280 0.230 0.611
Si 0.429 0.301 0.834
Si 0.045 0.571 0.827
Si 0.475 0.920 0.023
Cu 0.700 0.079 0.573
Cu 0.879 0.315 0.766
Cu 0.539 0.538 0.096
Cu 0.220 0.262 0.094
Cu 0.671 0.694 0.252
Cu 0.309 0.875 0.260
Cu 0.425 0.027 0.416
Cu 0.859 0.392 0.012
Se 0.243 0.464 0.271
Se 0.501 0.601 0.507
Se 0.700 0.118 0.201
O 0.585 0.409 0.835
O 0.502 0.078 0.904
O 0.451 0.202 0.521
O 0.075 0.349 0.541
O 0.351 0.329 0.699
O 0.272 0.018 0.689
O 0.010 0.570 0.295
O 0.243 0.227 0.303
O 0.916 0.561 0.718
O 0.895 0.626 0.924
O 0.212 0.501 0.120
O 0.226 0.385 0.894
O 0.290 0.720 0.415
O 0.672 0.554 0.409
O 0.422 0.761 0.976
O 0.290 0.003 0.095
O 0.557 0.791 0.531
O 0.684 0.844 0.101
O 0.938 0.052 0.800
O 0.160 0.731 0.780
O 0.854 0.147 0.088
O 0.660 0.335 0.226
O 0.963 0.975 0.585
O 0.863 0.989 0.320
Sr has 5 to 8 O at 2.36–2.94 Å (uncounted ones from 2.90); Si has 4 O at 1.58–1.67 Å; Cu has 2 or 3 O at 1.78–2.29 Å (uncounted ones from 2.34); Se has 3 O at 1.70–1.78 Å.
By those neighbours, the Sr polyhedra share corners, edges and faces with one another and form sheets; the Si polyhedra share corners with one another and form chains; the Cu polyhedra share corners with one another and form isolated groups; no two Se share an anion. All the bonds between cations and anions together form a three-dimensional network.

A calculation below may use another cell or other axes, or relax the structure again.

## Charges and bonding of Sr4Cu8Si5Se3O24 in polymorph S11

It is one ordered structure, in space group P1.

Bader's analysis divides space at the surfaces across which the electron density has no gradient, so that each nucleus has a basin. The basins were found in the density of all electrons, rebuilt from the projector-augmented waves, with the weights of Yu and Trinkle in critic2. The smooth valence density was then added up in them, since a grid can't resolve the cusps at the nuclei.

The cell has 44 atoms, and these vectors in Å, which fix the axes x, y and z and all fractional coordinates: a₁ = (7.1631, 0.0242, -0.0139); a₂ = (2.1798, 7.4784, -0.0726); a₃ = (0.0098, 3.6039, 11.2367). The density is that of r²SCAN+rVV10 in VASP at 600 eV, on a 3×3×2 mesh of k-points, and is tabulated on a grid of 108×120×180 points.

```
       N       E                     dE             d eps       ncg     rms          rms(c)
DAV:   1    -0.474715607419E+03   -0.47472E+03   -0.17131E+01  5064   0.335E+01    0.248E+01
DAV:   2    -0.473593925832E+03    0.11217E+01   -0.17736E+01  4536   0.531E+01    0.157E+01
DAV:   3    -0.473121604281E+03    0.47232E+00   -0.34998E+00  4400   0.209E+01    0.945E+00
DAV:   4    -0.473216620102E+03   -0.95016E-01   -0.15811E+00  5392   0.153E+01    0.559E+00
DAV:   5    -0.473110807078E+03    0.10581E+00   -0.57155E-01  4688   0.905E+00    0.914E-01
DAV:   6    -0.473118179309E+03   -0.73722E-02   -0.20163E-01  6464   0.276E+00    0.162E+00
DAV:   7    -0.473122595379E+03   -0.44161E-02   -0.48011E-02  5192   0.916E-01    0.143E+00
DAV:   8    -0.473123450446E+03   -0.85507E-03   -0.88060E-03  6960   0.495E-01    0.110E+00
DAV:   9    -0.473122902616E+03    0.54783E-03   -0.38003E-03  6096   0.640E-01    0.770E-01
DAV:  10    -0.473122728714E+03    0.17390E-03   -0.31571E-03  5576   0.646E-01    0.757E-01
DAV:  11    -0.473122847759E+03   -0.11905E-03   -0.15105E-03  6808   0.214E-01    0.787E-01
DAV:  12    -0.473122694802E+03    0.15296E-03   -0.26877E-04  5856   0.118E-01    0.690E-01
DAV:  13    -0.473122507038E+03    0.18776E-03   -0.17164E-04  4968   0.108E-01    0.535E-01
DAV:  14    -0.473122426154E+03    0.80884E-04   -0.73813E-05  3864   0.525E-02    0.462E-01
DAV:  15    -0.473122313117E+03    0.11304E-03   -0.11597E-04  4000   0.684E-02    0.321E-01
DAV:  16    -0.473122303537E+03    0.95793E-05   -0.44886E-05  3280   0.260E-02
   1 F= -.47312230E+03 E0= -.47312230E+03  d E =-.951696E-14
```

This is critic2's table, with the atoms in order of atomic number. Volumes are in bohr³, each of 0.14818 Å³. The last column has the valence electrons in each basin, and the columns cp, ncp and mult, which label the sites, aren't used. Nor are Pop and Lap, the sums of the whole density and its Laplacian, which the cusps spoil.

```
* Integrated atomic properties
# Integrable properties 1 to 4
# Id   cp   ncp   Name  Z   mult     Volume            Pop             Lap          electrons
  1    1    1      O    8   --   1.12087692E+02  9.56886632E+00 -1.56400664E+00  7.55562531E+00
  2    2    2      O    8   --   1.15161559E+02  9.65217741E+00 -6.56989830E-01  7.64866240E+00
  3    3    3      O    8   --   9.33015381E+01  9.48526011E+00  3.37743805E+00  7.43553716E+00
  4    4    4      O    8   --   1.04661839E+02  9.63309010E+00  1.92719573E-01  7.58673819E+00
  5    5    5      O    8   --   1.07009264E+02  9.68855201E+00  1.20787532E+00  7.66735881E+00
  6    6    6      O    8   --   1.02517419E+02  9.67637311E+00  4.91000141E-01  7.66067106E+00
  7    7    7      O    8   --   9.87766286E+01  9.18332425E+00 -2.93406100E-01  7.16876360E+00
  8    8    8      O    8   --   8.50401278E+01  9.11505900E+00 -9.05349932E-01  7.13797568E+00
  9    9    9      O    8   --   1.00584934E+02  9.53949357E+00 -2.41997312E+00  7.52894822E+00
  10   10   10     O    8   --   9.94563776E+01  9.50464344E+00  7.27250369E-01  7.50020790E+00
  11   11   11     O    8   --   8.91785638E+01  9.15555523E+00 -9.79135375E-01  7.12988595E+00
  12   12   12     O    8   --   9.67068157E+01  9.64830117E+00 -1.74594533E-02  7.63729416E+00
  13   13   13     O    8   --   9.54743218E+01  9.10280091E+00 -3.11347616E+00  7.11697380E+00
  14   14   14     O    8   --   8.88710323E+01  9.12846454E+00 -8.15376758E-01  7.14708259E+00
  15   15   15     O    8   --   1.01762289E+02  9.48899530E+00 -5.57875599E-01  7.49610832E+00
  16   16   16     O    8   --   9.41014215E+01  9.44321987E+00  1.66067232E-02  7.44439807E+00
  17   17   17     O    8   --   9.57529386E+01  9.15945680E+00  3.03062519E+00  7.14903127E+00
  18   18   18     O    8   --   9.36426715E+01  9.48349805E+00  4.76927476E-01  7.46881218E+00
  19   19   19     O    8   --   1.15572285E+02  9.53729476E+00 -1.54755990E+00  7.51752099E+00
  20   20   20     O    8   --   1.07272341E+02  9.64817452E+00  3.72021668E-01  7.65192645E+00
  21   21   21     O    8   --   9.65246660E+01  9.12650396E+00 -2.85751456E-01  7.12103743E+00
  22   22   22     O    8   --   8.93178280E+01  9.15478849E+00 -1.32574117E+00  7.14517631E+00
  23   23   23     O    8   --   1.04405799E+02  9.55973320E+00 -9.48016703E-02  7.48645804E+00
  24   24   24     O    8   --   1.06471772E+02  9.17728557E+00  2.03299651E+00  7.18500815E+00
  25   25   25     Si   14  --   2.02910429E+01  1.06796190E+01  6.43659929E-01  7.93181082E-01
  26   26   26     Si   14  --   1.94942929E+01  1.06654509E+01 -5.03012596E-01  7.79454741E-01
  27   27   27     Si   14  --   2.00568757E+01  1.06433833E+01 -7.98917246E-02  7.69609251E-01
  28   28   28     Si   14  --   1.99779568E+01  1.07096930E+01  1.10987359E-01  7.97953731E-01
  29   29   29     Si   14  --   2.00609589E+01  1.05768964E+01  4.19774649E-01  7.97077053E-01
  30   30   30     Cu   29  --   1.20247230E+02  2.74457262E+01 -8.28502787E-01  1.04323586E+01
  31   31   31     Cu   29  --   1.09035300E+02  2.95589789E+01  5.96395859E+00  1.03358041E+01
  32   32   32     Cu   29  --   9.49460460E+01  2.76161033E+01 -5.42091955E-01  1.03732842E+01
  33   33   33     Cu   29  --   9.12370569E+01  2.79298516E+01  7.37500393E-01  1.02759973E+01
  34   34   34     Cu   29  --   9.08876726E+01  2.70562775E+01  1.30616328E-01  1.03423700E+01
  35   35   35     Cu   29  --   1.03787726E+02  2.83885549E+01 -8.25088395E-02  1.04031893E+01
  36   36   36     Cu   29  --   9.68340200E+01  3.25165812E+01  1.65660715E+00  1.03134127E+01
  37   37   37     Cu   29  --   9.81718018E+01  3.17473280E+01 -2.76083775E+00  1.03921487E+01
  38   38   38     Se   34  --   9.78240360E+01  3.14790620E+01  1.22900340E+00  4.12733495E+00
  39   39   39     Se   34  --   1.07162787E+02  3.27783567E+01 -4.85284648E+00  4.05485492E+00
  40   40   40     Se   34  --   9.53062609E+01  3.19439931E+01  5.48843023E-01  4.08897758E+00
  41   41   41     Sr   38  --   1.20469307E+02  3.50094205E+01  1.01511411E+00  8.33837497E+00
  42   42   42     Sr   38  --   1.11805860E+02  3.51682090E+01 -7.27201752E-01  8.37132281E+00
  43   43   43     Sr   38  --   1.15855773E+02  3.47414300E+01  9.24387370E-01  8.32077183E+00
  44   44   44     Sr   38  --   1.22889020E+02  3.48066462E+01 -3.52116277E-01  8.30532188E+00
------------------------------------------------------------------------------------------------
  Sum                            4.06999315E+03  7.47322473E+02  2.73570055E-12  3.10000002E+02
```

critic2 took 11.2 s, reading the grids included, with 16 threads (Intel(R) Xeon(R) Processor).

The basins hold 310.000 of the cell's 310 valence electrons, and fill 603.11 of its 603.11 Å³. An atom's charge is the valence count that the calculation gives it, less the electrons N in its basin. Its radius is that of a sphere of the basin's volume.

| Site | Atoms | Fractional position | Valence | N | Charge (e) | Volume (Å³) | Radius (Å) |
| --- | --- | --- | --- | --- | --- | --- | --- |
| Sr1 | 1 | 0.566 0.729 0.788 | 10 | 8.338 | +1.662 | 17.85 | 1.62 |
| Sr2 | 1 | 0.925 0.257 0.391 | 10 | 8.371 | +1.629 | 16.57 | 1.58 |
| Sr3 | 1 | 0.950 0.689 0.493 | 10 | 8.321 | +1.679 | 17.17 | 1.60 |
| Sr4 | 1 | 0.005 0.854 0.015 | 10 | 8.305 | +1.695 | 18.21 | 1.63 |
| Si1 | 1 | 0.070 0.957 0.711 | 4 | 0.793 | +3.207 | 3.01 | 0.90 |
| Si2 | 1 | 0.280 0.230 0.611 | 4 | 0.779 | +3.220 | 2.89 | 0.88 |
| Si3 | 1 | 0.429 0.301 0.834 | 4 | 0.770 | +3.230 | 2.97 | 0.89 |
| Si4 | 1 | 0.045 0.571 0.827 | 4 | 0.798 | +3.202 | 2.96 | 0.89 |
| Si5 | 1 | 0.475 0.920 0.023 | 4 | 0.797 | +3.203 | 2.97 | 0.89 |
| Cu1 | 1 | 0.700 0.079 0.573 | 11 | 10.432 | +0.568 | 17.82 | 1.62 |
| Cu2 | 1 | 0.879 0.315 0.766 | 11 | 10.336 | +0.664 | 16.16 | 1.57 |
| Cu3 | 1 | 0.539 0.538 0.096 | 11 | 10.373 | +0.627 | 14.07 | 1.50 |
| Cu4 | 1 | 0.220 0.262 0.094 | 11 | 10.276 | +0.724 | 13.52 | 1.48 |
| Cu5 | 1 | 0.671 0.694 0.252 | 11 | 10.342 | +0.658 | 13.47 | 1.48 |
| Cu6 | 1 | 0.309 0.875 0.260 | 11 | 10.403 | +0.597 | 15.38 | 1.54 |
| Cu7 | 1 | 0.425 0.027 0.416 | 11 | 10.313 | +0.687 | 14.35 | 1.51 |
| Cu8 | 1 | 0.859 0.392 0.012 | 11 | 10.392 | +0.608 | 14.55 | 1.51 |
| Se1 | 1 | 0.243 0.464 0.271 | 6 | 4.127 | +1.873 | 14.50 | 1.51 |
| Se2 | 1 | 0.501 0.601 0.507 | 6 | 4.055 | +1.945 | 15.88 | 1.56 |
| Se3 | 1 | 0.700 0.118 0.201 | 6 | 4.089 | +1.911 | 14.12 | 1.50 |
| O1 | 1 | 0.585 0.409 0.835 | 6 | 7.556 | -1.556 | 16.61 | 1.58 |
| O2 | 1 | 0.502 0.078 0.904 | 6 | 7.649 | -1.649 | 17.07 | 1.60 |
| O3 | 1 | 0.451 0.202 0.521 | 6 | 7.436 | -1.436 | 13.83 | 1.49 |
| O4 | 1 | 0.075 0.349 0.541 | 6 | 7.587 | -1.587 | 15.51 | 1.55 |
| O5 | 1 | 0.351 0.329 0.699 | 6 | 7.667 | -1.667 | 15.86 | 1.56 |
| O6 | 1 | 0.272 0.018 0.689 | 6 | 7.661 | -1.661 | 15.19 | 1.54 |
| O7 | 1 | 0.010 0.570 0.295 | 6 | 7.169 | -1.169 | 14.64 | 1.52 |
| O8 | 1 | 0.243 0.227 0.303 | 6 | 7.138 | -1.138 | 12.60 | 1.44 |
| O9 | 1 | 0.916 0.561 0.718 | 6 | 7.529 | -1.529 | 14.91 | 1.53 |
| O10 | 1 | 0.895 0.626 0.924 | 6 | 7.500 | -1.500 | 14.74 | 1.52 |
| O11 | 1 | 0.212 0.501 0.120 | 6 | 7.130 | -1.130 | 13.21 | 1.47 |
| O12 | 1 | 0.226 0.385 0.894 | 6 | 7.637 | -1.637 | 14.33 | 1.51 |
| O13 | 1 | 0.290 0.720 0.415 | 6 | 7.117 | -1.117 | 14.15 | 1.50 |
| O14 | 1 | 0.672 0.554 0.409 | 6 | 7.147 | -1.147 | 13.17 | 1.46 |
| O15 | 1 | 0.422 0.761 0.976 | 6 | 7.496 | -1.496 | 15.08 | 1.53 |
| O16 | 1 | 0.290 0.003 0.095 | 6 | 7.444 | -1.444 | 13.94 | 1.49 |
| O17 | 1 | 0.557 0.791 0.531 | 6 | 7.149 | -1.149 | 14.19 | 1.50 |
| O18 | 1 | 0.684 0.844 0.101 | 6 | 7.469 | -1.469 | 13.88 | 1.49 |
| O19 | 1 | 0.938 0.052 0.800 | 6 | 7.518 | -1.518 | 17.13 | 1.60 |
| O20 | 1 | 0.160 0.731 0.780 | 6 | 7.652 | -1.652 | 15.90 | 1.56 |
| O21 | 1 | 0.854 0.147 0.088 | 6 | 7.121 | -1.121 | 14.30 | 1.51 |
| O22 | 1 | 0.660 0.335 0.226 | 6 | 7.145 | -1.145 | 13.24 | 1.47 |
| O23 | 1 | 0.963 0.975 0.585 | 6 | 7.487 | -1.487 | 15.47 | 1.55 |
| O24 | 1 | 0.863 0.989 0.320 | 6 | 7.185 | -1.185 | 15.78 | 1.56 |

For an error bar the charges were found again in r²SCAN with lighter settings: 500 eV, a 2×2×1 mesh, a grid of 90×96×144 points and no rVV10.

```
* Integrated atomic properties
# Integrable properties 1 to 4
# Id   cp   ncp   Name  Z   mult     Volume            Pop             Lap          electrons
  1    1    1      O    8   --   1.12100586E+02  9.53147225E+00 -2.60007260E+00  7.55318083E+00
  2    2    2      O    8   --   1.14814475E+02  9.64794169E+00  2.31377980E-01  7.64277405E+00
  3    3    3      O    8   --   9.33254264E+01  9.41585192E+00 -5.03100401E+00  7.43278079E+00
  4    4    4      O    8   --   1.04475197E+02  9.57460148E+00  9.37036571E-02  7.58232491E+00
  5    5    5      O    8   --   1.06785975E+02  9.61062725E+00  1.99891576E+00  7.66203894E+00
  6    6    6      O    8   --   1.02578908E+02  9.64300455E+00 -2.18001488E+00  7.65673128E+00
  7    7    7      O    8   --   9.88633013E+01  9.15143172E+00 -2.68095085E-02  7.16907197E+00
  8    8    8      O    8   --   8.48855330E+01  9.11687229E+00  5.69711002E-01  7.13621033E+00
  9    9    9      O    8   --   1.00347405E+02  9.48022210E+00 -5.44207880E-01  7.52459921E+00
  10   10   10     O    8   --   9.93298061E+01  9.53134790E+00 -9.93082444E-01  7.49580578E+00
  11   11   11     O    8   --   8.90568090E+01  9.18153114E+00  2.70637747E+00  7.12765684E+00
  12   12   12     O    8   --   9.66417606E+01  9.61799418E+00 -2.87171269E-01  7.63248426E+00
  13   13   13     O    8   --   9.57228792E+01  9.26397199E+00 -7.47737614E-01  7.11599028E+00
  14   14   14     O    8   --   8.89475838E+01  9.15746669E+00 -9.71629305E-02  7.14529984E+00
  15   15   15     O    8   --   1.01632337E+02  9.51546090E+00 -5.65016150E-02  7.49188803E+00
  16   16   16     O    8   --   9.40572773E+01  9.45216220E+00  8.47820032E-01  7.44047807E+00
  17   17   17     O    8   --   9.56105677E+01  9.13836770E+00  1.53610088E+00  7.14709519E+00
  18   18   18     O    8   --   9.34968636E+01  9.42206482E+00 -1.25213573E+00  7.46281579E+00
  19   19   19     O    8   --   1.15302767E+02  9.52650014E+00 -3.98500441E-01  7.51332102E+00
  20   20   20     O    8   --   1.07161535E+02  9.59535630E+00 -7.86919308E-01  7.64712319E+00
  21   21   21     O    8   --   9.64413527E+01  9.16126728E+00 -8.48900757E-01  7.11936560E+00
  22   22   22     O    8   --   8.91179120E+01  9.09122560E+00 -3.88249777E+00  7.14149004E+00
  23   23   23     O    8   --   1.04148458E+02  9.44361635E+00 -9.92806528E-01  7.48185765E+00
  24   24   24     O    8   --   1.06535105E+02  9.21288065E+00  1.70439532E+00  7.18432940E+00
  25   25   25     Si   14  --   2.05674426E+01  1.05371889E+01  1.19369828E+00  8.04353600E-01
  26   26   26     Si   14  --   1.98254769E+01  1.13782777E+01 -6.84050586E-01  7.91943934E-01
  27   27   27     Si   14  --   2.04166511E+01  1.06953381E+01  9.06660899E-01  7.81630746E-01
  28   28   28     Si   14  --   2.02976995E+01  1.23185877E+01  3.70837250E-01  8.10189817E-01
  29   29   29     Si   14  --   2.03761397E+01  1.05118600E+01  2.77256027E-01  8.09576373E-01
  30   30   30     Cu   29  --   1.20423253E+02  2.71030780E+01 -1.00808841E+00  1.04361108E+01
  31   31   31     Cu   29  --   1.08957806E+02  2.72862853E+01  7.31227937E-02  1.03370010E+01
  32   32   32     Cu   29  --   9.49752159E+01  2.69075120E+01  8.18508772E-01  1.03759215E+01
  33   33   33     Cu   29  --   9.11356724E+01  2.72920663E+01 -2.93146563E+00  1.02754296E+01
  34   34   34     Cu   29  --   9.08432354E+01  2.75568276E+01  7.57653369E-01  1.03454651E+01
  35   35   35     Cu   29  --   1.03776072E+02  2.72166402E+01 -9.79239714E-01  1.04036440E+01
  36   36   36     Cu   29  --   9.68188182E+01  2.74198777E+01  1.27226337E+00  1.03148133E+01
  37   37   37     Cu   29  --   9.84815222E+01  2.69512227E+01  3.06090949E-01  1.03953144E+01
  38   38   38     Se   34  --   9.78112810E+01  3.08486871E+01 -1.27151103E+00  4.12986260E+00
  39   39   39     Se   34  --   1.06857755E+02  3.52404284E+01  5.57454717E+00  4.05548647E+00
  40   40   40     Se   34  --   9.54807973E+01  3.31881519E+01  4.42412922E+00  4.09267444E+00
  41   41   41     Sr   38  --   1.20584487E+02  3.51520904E+01  1.54862916E+00  8.33771438E+00
  42   42   42     Sr   38  --   1.12037606E+02  3.50421980E+01 -1.20782180E+00  8.37116036E+00
  43   43   43     Sr   38  --   1.15924158E+02  3.49289587E+01  8.22058753E-01  8.32050395E+00
  44   44   44     Sr   38  --   1.23022239E+02  3.47652283E+01  7.73844344E-01  8.30449955E+00
------------------------------------------------------------------------------------------------
  Sum                            4.06999315E+03  7.37823744E+02 -3.82960330E-12  3.10000009E+02
```

critic2 took 4.3 s, reading the grids included, with 16 threads (AMD EPYC).

Then they were found with those settings in the hybrid HSE06.

```
       N       E                     dE             d eps       ncg     rms          rms(c)
DAV:   1    -0.352772222965E+03   -0.35277E+03   -0.47245E+00  2204   0.154E+01    0.805E+00
DAV:   2    -0.352772344939E+03   -0.12197E-03   -0.16561E+00  1736   0.113E+01    0.755E+00
DAV:   3    -0.352772822618E+03   -0.47768E-03   -0.33713E-01  2524   0.279E+00    0.801E+00
DAV:   4    -0.352769934725E+03    0.28879E-02   -0.39489E-02  1752   0.108E+00    0.647E+00
DAV:   5    -0.352764750913E+03    0.51838E-02   -0.13018E-02  1848   0.683E-01    0.517E+00
DAV:   6    -0.352762386705E+03    0.23642E-02   -0.35794E-03  1288   0.294E-01    0.396E+00
DAV:   7    -0.352761061944E+03    0.13248E-02   -0.13389E-03   940   0.181E-01    0.304E+00
DAV:   8    -0.352760354113E+03    0.70783E-03   -0.10029E-03   856   0.166E-01    0.231E+00
DAV:   9    -0.352759997901E+03    0.35621E-03   -0.89318E-04   856   0.147E-01    0.177E+00
DAV:  10    -0.352759832829E+03    0.16507E-03   -0.74176E-04   824   0.129E-01    0.135E+00
DAV:  11    -0.352759764917E+03    0.67912E-04   -0.62272E-04   812   0.112E-01    0.103E+00
DAV:  12    -0.352759745663E+03    0.19254E-04   -0.49257E-04   824   0.102E-01    0.794E-01
DAV:  13    -0.352759748280E+03   -0.26169E-05   -0.39466E-04   796   0.861E-02    0.613E-01
DAV:  14    -0.352759759594E+03   -0.11314E-04   -0.30214E-04   776   0.776E-02
   1 F= -.35275976E+03 E0= -.35275976E+03  d E =-.535960E-34
```

```
* Integrated atomic properties
# Integrable properties 1 to 4
# Id   cp   ncp   Name  Z   mult     Volume            Pop             Lap          electrons
  1    1    1      O    8   --   1.12657240E+02  9.53414067E+00 -2.38486389E+00  7.55539175E+00
  2    2    2      O    8   --   1.14913673E+02  9.64202427E+00  2.50391072E-01  7.63640904E+00
  3    3    3      O    8   --   9.39954328E+01  9.42276663E+00 -4.99372657E+00  7.43957231E+00
  4    4    4      O    8   --   1.04723664E+02  9.57604296E+00  6.49934971E-02  7.58347132E+00
  5    5    5      O    8   --   1.06912589E+02  9.60444497E+00  2.01441439E+00  7.65557661E+00
  6    6    6      O    8   --   1.02594448E+02  9.63623399E+00 -2.14638454E+00  7.64955339E+00
  7    7    7      O    8   --   9.94953948E+01  9.16538813E+00 -2.96270412E-02  7.18313515E+00
  8    8    8      O    8   --   8.57110069E+01  9.13127723E+00  7.07596139E-01  7.15053899E+00
  9    9    9      O    8   --   1.00619517E+02  9.48103854E+00 -6.28625255E-01  7.52479795E+00
  10   10   10     O    8   --   9.96666401E+01  9.53256513E+00 -9.47046798E-01  7.49663992E+00
  11   11   11     O    8   --   8.97757952E+01  9.19310682E+00  2.64868168E+00  7.13923792E+00
  12   12   12     O    8   --   9.69920949E+01  9.61208168E+00 -3.63850506E-01  7.62624232E+00
  13   13   13     O    8   --   9.65387620E+01  9.27975259E+00 -6.18914719E-01  7.13200753E+00
  14   14   14     O    8   --   8.96124382E+01  9.17082095E+00  6.62586545E-02  7.15872883E+00
  15   15   15     O    8   --   1.01917287E+02  9.51704880E+00 -1.32166576E-01  7.49310359E+00
  16   16   16     O    8   --   9.46157018E+01  9.45342372E+00  9.12795262E-01  7.44174405E+00
  17   17   17     O    8   --   9.63865911E+01  9.15084893E+00  2.34762557E+00  7.15962838E+00
  18   18   18     O    8   --   9.39534345E+01  9.42777652E+00 -1.39004283E+00  7.46845934E+00
  19   19   19     O    8   --   1.16015078E+02  9.52767139E+00 -3.75574392E-01  7.51389704E+00
  20   20   20     O    8   --   1.07105264E+02  9.58993172E+00 -8.23705583E-01  7.64095510E+00
  21   21   21     O    8   --   9.72831368E+01  9.17411358E+00 -8.83653265E-01  7.13228669E+00
  22   22   22     O    8   --   9.00708993E+01  9.10784345E+00 -3.70636789E+00  7.15817646E+00
  23   23   23     O    8   --   1.04645328E+02  9.44646488E+00 -8.84875143E-01  7.48439415E+00
  24   24   24     O    8   --   1.07456433E+02  9.22917123E+00  1.48239776E+00  7.20099223E+00
  25   25   25     Si   14  --   2.07876552E+01  1.05536379E+01  1.17920280E+00  8.20186982E-01
  26   26   26     Si   14  --   2.00690676E+01  1.13954171E+01 -6.87700572E-01  8.08456637E-01
  27   27   27     Si   14  --   2.06514979E+01  1.07119961E+01  8.93469583E-01  7.97620176E-01
  28   28   28     Si   14  --   2.05271400E+01  1.23351756E+01  3.35701559E-01  8.26077902E-01
  29   29   29     Si   14  --   2.06100962E+01  1.05290398E+01  3.12267778E-01  8.26162882E-01
  30   30   30     Cu   29  --   1.18381879E+02  2.70917400E+01 -8.16111014E-01  1.04252308E+01
  31   31   31     Cu   29  --   1.07444787E+02  2.72910335E+01  1.38659012E-01  1.03414034E+01
  32   32   32     Cu   29  --   9.38492574E+01  2.69081845E+01  7.30101775E-01  1.03768290E+01
  33   33   33     Cu   29  --   9.03763673E+01  2.73113956E+01 -3.01646512E+00  1.02954491E+01
  34   34   34     Cu   29  --   9.00187168E+01  2.75629080E+01  7.85016809E-01  1.03521355E+01
  35   35   35     Cu   29  --   1.02311912E+02  2.72053586E+01 -8.69479622E-01  1.03931272E+01
  36   36   36     Cu   29  --   9.56848777E+01  2.74314196E+01  9.71727151E-01  1.03269589E+01
  37   37   37     Cu   29  --   9.71223621E+01  2.69413097E+01  3.03302180E-01  1.03860602E+01
  38   38   38     Se   34  --   9.67434576E+01  3.07883419E+01 -1.28539405E+00  4.07040505E+00
  39   39   39     Se   34  --   1.05504862E+02  3.51829932E+01  4.62607673E+00  3.99930450E+00
  40   40   40     Se   34  --   9.48391242E+01  3.31359740E+01  4.31304117E+00  4.04159060E+00
  41   41   41     Sr   38  --   1.20633776E+02  3.51396477E+01  1.58701248E+00  8.32502666E+00
  42   42   42     Sr   38  --   1.12004916E+02  3.50287452E+01 -1.16828815E+00  8.35850586E+00
  43   43   43     Sr   38  --   1.15816112E+02  3.49185649E+01  6.79819869E-01  8.31065925E+00
  44   44   44     Sr   38  --   1.22957436E+02  3.47545232E+01  8.02310608E-01  8.29387849E+00
------------------------------------------------------------------------------------------------
  Sum                            4.06999315E+03  7.37823385E+02  3.44413387E-12  3.10000009E+02
```

The error bar is the root of the sum of the squares of the two changes in each element's mean. It covers the settings and the choice between these two functionals, and not the choice of how to divide space.

| Element | First run (e) | Lighter settings (e) | HSE06 (e) | ± |
| --- | --- | --- | --- | --- |
| Sr | +1.666 | +1.667 | +1.678 | 0.011 |
| Si | +3.213 | +3.200 | +3.184 | 0.020 |
| Cu | +0.641 | +0.640 | +0.638 | 0.003 |
| Se | +1.910 | +1.907 | +1.963 | 0.056 |
| O | -1.399 | -1.396 | -1.401 | 0.006 |

Hirshfeld's rule divides space otherwise. It shares the density at each point among the atoms in proportion to their free, neutral densities, and usually gives smaller charges. Here it was applied to the smooth valence density of the first run.

```
* Integrated atomic properties
# Integrable properties 1 to 4
# Id   cp   ncp   Name  Z   mult     Volume            Pop             Lap          electrons
  1    1    1      O    8   --   6.07165294E+01  8.40042797E+00 -2.56419784E+00  6.37407166E+00
  2    2    2      O    8   --   5.79422040E+01  8.25401683E+00 -3.11365547E+00  6.23204877E+00
  3    3    3      O    8   --   5.53220678E+01  8.37670641E+00 -2.28250835E+00  6.31357061E+00
  4    4    4      O    8   --   5.87909688E+01  8.44180572E+00 -2.68941884E+00  6.38358692E+00
  5    5    5      O    8   --   5.58293427E+01  8.29368740E+00 -3.08094277E+00  6.25265243E+00
  6    6    6      O    8   --   5.44298197E+01  8.27507386E+00 -3.15861241E+00  6.24332134E+00
  7    7    7      O    8   --   6.11415283E+01  8.29748712E+00 -2.28467072E+00  6.26680976E+00
  8    8    8      O    8   --   5.54328499E+01  8.26762633E+00 -2.10689966E+00  6.27512720E+00
  9    9    9      O    8   --   5.69080265E+01  8.34833072E+00 -2.59395444E+00  6.32644002E+00
  10   10   10     O    8   --   5.64973820E+01  8.33062726E+00 -2.57829425E+00  6.31541075E+00
  11   11   11     O    8   --   5.78972864E+01  8.29994369E+00 -2.10278265E+00  6.25746829E+00
  12   12   12     O    8   --   5.28987902E+01  8.26666635E+00 -3.03777147E+00  6.23809728E+00
  13   13   13     O    8   --   5.97223430E+01  8.24716288E+00 -2.09610023E+00  6.24419182E+00
  14   14   14     O    8   --   5.64689006E+01  8.23896441E+00 -2.18976593E+00  6.24077137E+00
  15   15   15     O    8   --   5.74071050E+01  8.32666284E+00 -2.53260688E+00  6.32250519E+00
  16   16   16     O    8   --   5.41353718E+01  8.30458649E+00 -2.39729646E+00  6.29368289E+00
  17   17   17     O    8   --   5.92102775E+01  8.27456613E+00 -2.18241862E+00  6.24826468E+00
  18   18   18     O    8   --   5.52556100E+01  8.35307853E+00 -2.47118086E+00  6.32620038E+00
  19   19   19     O    8   --   6.11927006E+01  8.36320802E+00 -2.47839264E+00  6.33091327E+00
  20   20   20     O    8   --   5.50797112E+01  8.23700931E+00 -3.17315944E+00  6.22430243E+00
  21   21   21     O    8   --   6.07035153E+01  8.28186959E+00 -2.05584528E+00  6.26013236E+00
  22   22   22     O    8   --   5.77813006E+01  8.30334574E+00 -2.08491293E+00  6.27762714E+00
  23   23   23     O    8   --   5.72077610E+01  8.39026597E+00 -2.55913402E+00  6.30565855E+00
  24   24   24     O    8   --   6.48855054E+01  8.29588525E+00 -2.26511764E+00  6.28819471E+00
  25   25   25     Si   14  --   1.10589091E+02  1.34438488E+01  5.57346447E+00  3.59846154E+00
  26   26   26     Si   14  --   1.08357250E+02  1.34790957E+01  5.68645688E+00  3.63465927E+00
  27   27   27     Si   14  --   1.19400882E+02  1.34166169E+01  5.73760319E+00  3.58355196E+00
  28   28   28     Si   14  --   1.03274161E+02  1.34952375E+01  5.64017822E+00  3.62377638E+00
  29   29   29     Si   14  --   1.07268345E+02  1.33932825E+01  5.74531787E+00  3.65246424E+00
  30   30   30     Cu   29  --   1.19195684E+02  2.77179609E+01  1.90119574E-01  1.07147235E+01
  31   31   31     Cu   29  --   1.20003850E+02  2.99374169E+01  5.84651042E-01  1.07225510E+01
  32   32   32     Cu   29  --   1.07928286E+02  2.80030560E+01  6.35093904E-01  1.07660383E+01
  33   33   33     Cu   29  --   1.10302135E+02  2.84011695E+01  1.02278909E+00  1.07530824E+01
  34   34   34     Cu   29  --   1.05690151E+02  2.74556589E+01  6.75001510E-01  1.07498245E+01
  35   35   35     Cu   29  --   1.15051327E+02  2.87445108E+01  6.73219602E-01  1.07643961E+01
  36   36   36     Cu   29  --   1.10427609E+02  3.29485375E+01  7.85738483E-01  1.07518703E+01
  37   37   37     Cu   29  --   1.10508045E+02  3.20968874E+01  5.50436311E-01  1.07481593E+01
  38   38   38     Se   34  --   1.31262312E+02  3.28428441E+01  2.99374878E+00  5.54525767E+00
  39   39   39     Se   34  --   1.40596551E+02  3.41444101E+01  2.87030860E+00  5.47456812E+00
  40   40   40     Se   34  --   1.31640206E+02  3.33476544E+01  3.02569708E+00  5.54606575E+00
  41   41   41     Sr   38  --   2.10438979E+02  3.62819967E+01  4.22583557E+00  9.59477798E+00
  42   42   42     Sr   38  --   1.99158629E+02  3.65208712E+01  4.58184378E+00  9.70497609E+00
  43   43   43     Sr   38  --   2.06615665E+02  3.60816795E+01  4.50487529E+00  9.64584819E+00
  44   44   44     Sr   38  --   2.19427092E+02  3.61007332E+01  4.37726055E+00  9.58389890E+00
------------------------------------------------------------------------------------------------
  Sum                            4.06999315E+03  7.47322473E+02 -3.63170827E-10  3.10000002E+02
```

critic2 took 30.4 s, reading the grids included, with 16 threads (Intel(R) Xeon(R) Processor).

| Element | Valence | Mean N | Hirshfeld charge (e) | Bader charge (e) |
| --- | --- | --- | --- | --- |
| Sr | 10 | 9.632 | +0.368 | +1.666 |
| Si | 4 | 3.619 | +0.381 | +3.213 |
| Cu | 11 | 10.746 | +0.254 | +0.641 |
| Se | 6 | 5.522 | +0.478 | +1.910 |
| O | 6 | 6.285 | -0.285 | -1.399 |

The nominal charges are oxidation states that were assumed with the composition, and not calculated, so they need not be this structure's. Against them the mean Bader charges are Sr +1.67 for +2 (83%), Si +3.21 for +4 (80%), Cu +0.64 for +1 (64%), Se +1.91 for +4 (48%) and O -1.40 for -2 (70%).

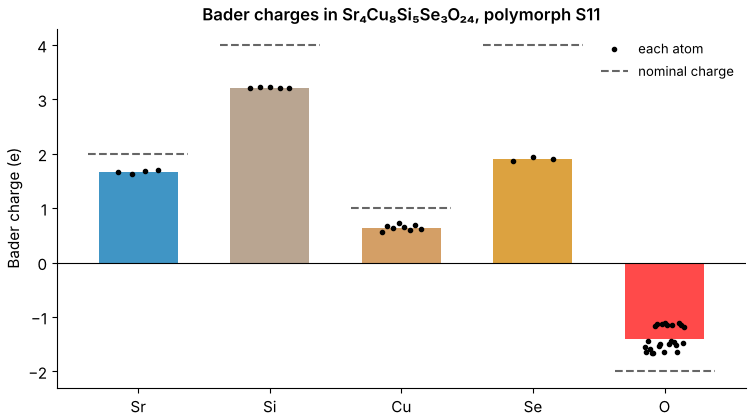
The Bader charge of each atom (dots) and each element's mean (bars), with the assumed nominal charges (dashed).

Neighbours are pairs with no third atom in the sphere that they span, and within 1.2 times either atom's nearest distance, with each distance scaled by the two covalent radii. A contact with under a fifth of the density of the densest one between the same elements is left out, as is one whose line dips twice. Along each pair's straight line the density of all electrons was interpolated, and its least value found. That lies close to the bond critical point of an unbent bond. It is low where closed shells touch, and higher where electrons are shared. Its place divides the distance into two radii.

| Pair | Distance (Å) | In the cell | Least density (e/Å³) | First radius (Å) | Second radius (Å) |
| --- | --- | --- | --- | --- | --- |
| Se3–O24 | 1.699 | 1 | 1.441 | 0.82 | 0.88 |
| Se1–O7 | 1.702 | 1 | 1.429 | 0.82 | 0.89 |
| Se2–O13 | 1.714 | 1 | 1.398 | 0.82 | 0.89 |
| Se2–O14 | 1.722 | 1 | 1.369 | 0.83 | 0.90 |
| Se1–O11 | 1.727 | 1 | 1.375 | 0.83 | 0.90 |
| Se3–O21 | 1.732 | 1 | 1.353 | 0.83 | 0.90 |
| Se2–O17 | 1.735 | 1 | 1.347 | 0.83 | 0.90 |
| Se3–O22 | 1.746 | 1 | 1.313 | 0.84 | 0.91 |
| Se1–O8 | 1.776 | 1 | 1.228 | 0.85 | 0.92 |
| Si2–O4 | 1.580 | 1 | 1.222 | 0.66 | 0.92 |
| Si3–O1 | 1.581 | 1 | 1.221 | 0.66 | 0.92 |
| Si1–O19 | 1.604 | 1 | 1.156 | 0.67 | 0.93 |
| Si4–O9 | 1.616 | 1 | 1.122 | 0.68 | 0.94 |
| Si2–O3 | 1.621 | 1 | 1.092 | 0.66 | 0.96 |
| Si2–O5 | 1.621 | 1 | 1.047 | 0.68 | 0.94 |
| Si5–O18 | 1.623 | 1 | 1.101 | 0.67 | 0.96 |
| Si3–O5 | 1.624 | 1 | 1.041 | 0.68 | 0.94 |
| Si3–O2 | 1.625 | 1 | 1.043 | 0.68 | 0.94 |
| Si5–O15 | 1.625 | 1 | 1.100 | 0.67 | 0.96 |
| Si4–O10 | 1.628 | 1 | 1.093 | 0.67 | 0.96 |
| Si1–O23 | 1.630 | 1 | 1.078 | 0.67 | 0.96 |
| Si5–O2 | 1.639 | 1 | 1.002 | 0.67 | 0.97 |
| Si4–O12 | 1.642 | 1 | 1.019 | 0.67 | 0.97 |
| Si1–O20 | 1.648 | 1 | 1.001 | 0.68 | 0.97 |
| Si1–O6 | 1.651 | 1 | 0.995 | 0.68 | 0.97 |
| Si5–O16 | 1.652 | 1 | 1.018 | 0.68 | 0.97 |
| Si4–O20 | 1.654 | 1 | 0.979 | 0.68 | 0.98 |
| Si3–O12 | 1.656 | 1 | 0.979 | 0.68 | 0.98 |
| Si2–O6 | 1.665 | 1 | 0.952 | 0.68 | 0.98 |
| Cu1–O3 | 1.780 | 1 | 0.931 | 0.87 | 0.91 |
| Cu1–O23 | 1.815 | 1 | 0.855 | 0.89 | 0.93 |
| Cu5–O18 | 1.845 | 1 | 0.793 | 0.90 | 0.94 |
| Cu3–O22 | 1.860 | 1 | 0.756 | 0.91 | 0.95 |
| Cu5–O14 | 1.869 | 1 | 0.729 | 0.92 | 0.95 |
| Cu3–O15 | 1.871 | 1 | 0.744 | 0.92 | 0.95 |
| Cu8–O21 | 1.878 | 1 | 0.717 | 0.92 | 0.96 |
| Cu2–O19 | 1.890 | 1 | 0.701 | 0.93 | 0.96 |
| Cu7–O8 | 1.892 | 1 | 0.694 | 0.93 | 0.96 |
| Cu6–O16 | 1.904 | 1 | 0.683 | 0.93 | 0.97 |
| Cu8–O10 | 1.905 | 1 | 0.680 | 0.93 | 0.97 |
| Cu6–O13 | 1.915 | 1 | 0.656 | 0.94 | 0.98 |
| Cu7–O17 | 1.928 | 1 | 0.644 | 0.94 | 0.98 |
| Cu4–O16 | 1.933 | 1 | 0.631 | 0.95 | 0.99 |
| Cu2–O9 | 1.940 | 1 | 0.621 | 0.95 | 0.99 |
| Cu4–O11 | 1.955 | 1 | 0.604 | 0.96 | 1.00 |
| Cu7–O3 | 2.134 | 1 | 0.401 | 1.05 | 1.09 |
| Cu2–O1 | 2.254 | 1 | 0.305 | 1.10 | 1.15 |
| Cu4–O12 | 2.289 | 1 | 0.277 | 1.12 | 1.17 |
| Cu4–Cu8 | 2.574 | 1 | 0.236 | 1.29 | 1.29 |
| Cu3–Cu8 | 2.590 | 1 | 0.235 | 1.29 | 1.29 |
| Cu5–Cu6 | 2.596 | 1 | 0.245 | 1.30 | 1.30 |
| Cu6–Cu7 | 2.697 | 1 | 0.198 | 1.32 | 1.38 |
| Cu3–Cu5 | 2.774 | 1 | 0.164 | 1.39 | 1.39 |
| Sr1–O1 | 2.357 | 1 | 0.333 | 1.23 | 1.13 |
| Sr2–O4 | 2.435 | 1 | 0.282 | 1.27 | 1.17 |
| Sr3–O4 | 2.441 | 1 | 0.276 | 1.27 | 1.17 |
| Sr2–O8 | 2.491 | 1 | 0.251 | 1.30 | 1.20 |
| Sr1–O15 | 2.499 | 1 | 0.244 | 1.30 | 1.20 |
| Sr4–O18 | 2.522 | 1 | 0.225 | 1.31 | 1.21 |
| Sr4–O19 | 2.535 | 1 | 0.223 | 1.32 | 1.22 |
| Sr2–O22 | 2.536 | 1 | 0.221 | 1.32 | 1.22 |
| Sr3–O24 | 2.537 | 1 | 0.207 | 1.32 | 1.22 |
| Sr2–O14 | 2.562 | 1 | 0.196 | 1.33 | 1.23 |
| Sr1–O6 | 2.581 | 1 | 0.195 | 1.34 | 1.24 |
| Sr3–O9 | 2.598 | 1 | 0.190 | 1.35 | 1.25 |
| Sr2–O24 | 2.605 | 1 | 0.193 | 1.35 | 1.25 |
| Sr4–O21 | 2.609 | 1 | 0.183 | 1.36 | 1.25 |
| Sr4–O10 | 2.617 | 1 | 0.184 | 1.36 | 1.26 |
| Sr2–O7 | 2.626 | 1 | 0.185 | 1.37 | 1.26 |
| Sr2–O23 | 2.630 | 1 | 0.181 | 1.37 | 1.26 |
| Sr1–O10 | 2.647 | 1 | 0.180 | 1.38 | 1.27 |
| Sr3–O13 | 2.651 | 1 | 0.164 | 1.38 | 1.27 |
| Sr4–O11 | 2.656 | 1 | 0.168 | 1.38 | 1.27 |
| Sr1–O9 | 2.728 | 1 | 0.151 | 1.39 | 1.34 |
| Sr3–O7 | 2.740 | 1 | 0.137 | 1.42 | 1.32 |
| Sr3–O23 | 2.761 | 1 | 0.131 | 1.44 | 1.33 |
| Sr3–O17 | 2.774 | 1 | 0.131 | 1.44 | 1.33 |
| Sr3–O14 | 2.799 | 1 | 0.123 | 1.43 | 1.37 |
| Sr4–O16 | 2.888 | 1 | 0.102 | 1.47 | 1.42 |
| Sr1–O20 | 2.900 | 1 | 0.091 | 1.51 | 1.39 |
| Sr1–O17 | 2.921 | 1 | 0.093 | 1.49 | 1.43 |
| Sr4–O15 | 2.936 | 1 | 0.093 | 1.50 | 1.44 |
| Sr2–Cu1 | 2.942 | 1 | 0.126 | 1.50 | 1.44 |
| Sr1–Cu1 | 3.512 | 1 | 0.043 | 1.72 | 1.79 |

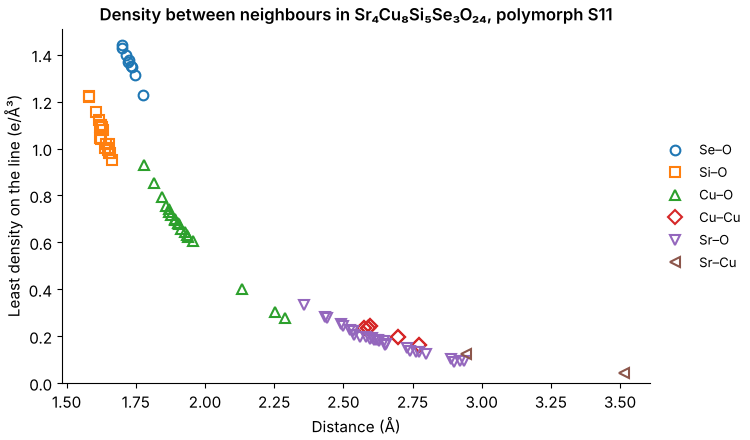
The least electron density on the straight line between each pair of neighbours, against their distance.

This is the density in e/Å³ along the densest contact of each pair of elements, against the share of the way from the first atom to the second.

| Share | Se–O, 1.70 Å | Si–O, 1.58 Å | Cu–O, 1.78 Å | Cu–Cu, 2.60 Å | Sr–O, 2.36 Å | Sr–Cu, 2.94 Å |
| --- | --- | --- | --- | --- | --- | --- |
| 0.15 | 76.5 | 37.8 | 43.1 | 19.7 | 22.5 | 7.86 |
| 0.20 | 33 | 16.1 | 24.9 | 6.84 | 6.05 | 3.36 |
| 0.25 | 12.6 | 6.55 | 12 | 2.5 | 3.28 | 1.94 |
| 0.30 | 5.05 | 2.85 | 5.49 | 1.08 | 2.1 | 1.03 |
| 0.35 | 2.53 | 1.58 | 2.62 | 0.569 | 1.27 | 0.512 |
| 0.40 | 1.71 | 1.24 | 1.45 | 0.356 | 0.746 | 0.262 |
| 0.45 | 1.47 | 1.26 | 1.02 | 0.27 | 0.46 | 0.157 |
| 0.50 | 1.46 | 1.46 | 0.935 | 0.245 | 0.343 | 0.126 |
| 0.55 | 1.59 | 1.78 | 1.07 | 0.263 | 0.35 | 0.142 |
| 0.60 | 1.87 | 2.24 | 1.39 | 0.342 | 0.466 | 0.195 |
| 0.65 | 2.32 | 2.87 | 1.91 | 0.549 | 0.722 | 0.313 |
| 0.70 | 3 | 3.72 | 2.71 | 1.06 | 1.21 | 0.595 |
| 0.75 | 3.93 | 4.8 | 3.84 | 2.48 | 2.07 | 1.37 |
| 0.80 | 5.07 | 6.08 | 5.29 | 6.86 | 3.5 | 3.94 |
| 0.85 | 6.88 | 8.51 | 7.24 | 19.8 | 5.59 | 13.2 |

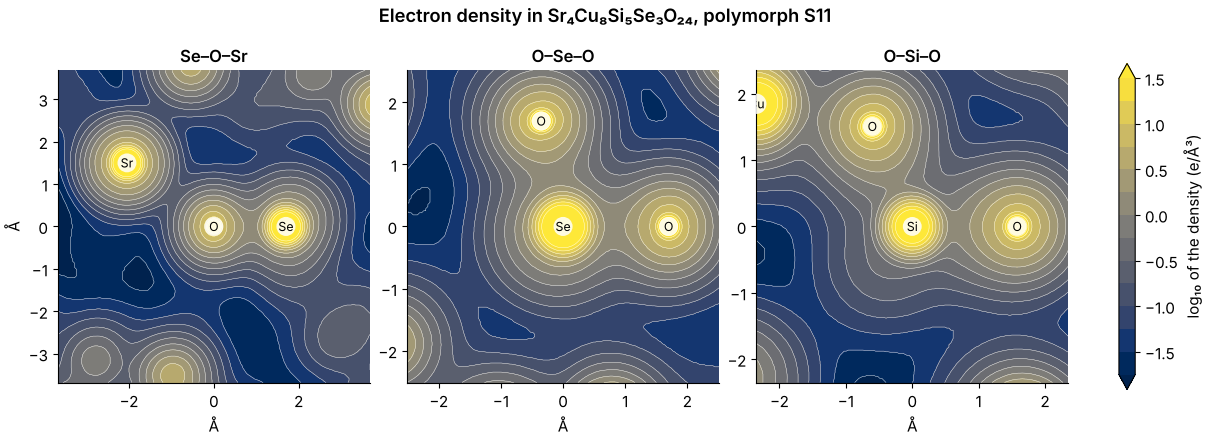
The density of all electrons in planes through Se–O–Sr, O–Se–O and O–Si–O, with contours a quarter of a decade apart. Atoms within 0.35 Å of a plane are labelled.

The electron localisation function, ELF, is near 1 where electrons pair, 0.5 in a uniform gas, and near 0 between closed shells. It was found from the smooth valence orbitals on a grid of 48×48×72 points, so it is only qualitative near a nucleus, and means nothing inside the cores. These are its values along the same lines.

| Share | Se–O | Si–O | Cu–O | Cu–Cu | Sr–O | Sr–Cu |
| --- | --- | --- | --- | --- | --- | --- |
| 0.25 | 0.62 | 0.37 | 0.02 | 0.23 | 0.87 | 0.89 |
| 0.30 | 0.67 | 0.55 | 0.05 | 0.27 | 0.87 | 0.84 |
| 0.35 | 0.71 | 0.69 | 0.09 | 0.26 | 0.81 | 0.67 |
| 0.40 | 0.74 | 0.77 | 0.13 | 0.25 | 0.59 | 0.30 |
| 0.45 | 0.75 | 0.81 | 0.17 | 0.24 | 0.25 | 0.09 |
| 0.50 | 0.76 | 0.84 | 0.30 | 0.22 | 0.10 | 0.06 |
| 0.55 | 0.77 | 0.85 | 0.54 | 0.21 | 0.17 | 0.11 |
| 0.60 | 0.78 | 0.85 | 0.74 | 0.21 | 0.40 | 0.18 |
| 0.65 | 0.78 | 0.83 | 0.83 | 0.22 | 0.71 | 0.21 |
| 0.70 | 0.74 | 0.79 | 0.83 | 0.25 | 0.84 | 0.23 |
| 0.75 | 0.67 | 0.72 | 0.79 | 0.21 | 0.86 | 0.25 |

| Pair | Mean ELF where the density is least |
| --- | --- |
| Se–O | 0.75 |
| Si–O | 0.80 |
| Cu–O | 0.18 |
| Cu–Cu | 0.19 |
| Sr–O | 0.06 |
| Sr–Cu | 0.05 |

Only the outer shell of Si counts in this ELF, which raises it beside that element even where a bond is ionic. A high value there doesn't show covalent bonding.

Its maxima above 0.6 that lie over 0.45 Å from every nucleus mark bonding pairs, lone pairs, or the closed outer shell of an anion or a cation. One this close to a heavy atom can lie inside its core. In a void with almost no density the function is unreliable. Those over 0.5 Å beyond the nearest atom's covalent radius aren't listed. This is the highest beside each site.

| Nearest site | ELF | Fractional position | Distance (Å) | Next nearest | Its distance (Å) |
| --- | --- | --- | --- | --- | --- |
| Se2 | 0.98 | 0.500 0.521 0.569 | 0.82 | O17 | 2.18 |
| Se3 | 0.98 | 0.604 0.083 0.194 | 0.82 | O24 | 2.19 |
| Se1 | 0.98 | 0.333 0.479 0.306 | 0.82 | O7 | 2.21 |
| Sr4 | 0.90 | 0.917 0.917 0.986 | 0.70 | O19 | 2.18 |
| Sr1 | 0.90 | 0.625 0.667 0.833 | 0.67 | O1 | 2.10 |
| Sr3 | 0.90 | 0.042 0.646 0.528 | 0.72 | O4 | 2.22 |
| Sr2 | 0.89 | 0.000 0.167 0.417 | 0.73 | O23 | 2.19 |
| O17 | 0.89 | 0.542 0.792 0.583 | 0.63 | Se2 | 2.03 |
| O21 | 0.89 | 0.833 0.104 0.056 | 0.61 | Se3 | 1.97 |
| O13 | 0.89 | 0.250 0.667 0.417 | 0.56 | Se2 | 1.95 |
| O14 | 0.88 | 0.729 0.479 0.431 | 0.59 | Se2 | 2.00 |
| O7 | 0.88 | 0.021 0.604 0.333 | 0.60 | Se1 | 1.93 |
| O22 | 0.88 | 0.604 0.333 0.264 | 0.60 | Se3 | 1.98 |
| O11 | 0.88 | 0.167 0.583 0.097 | 0.61 | Se1 | 2.00 |
| O8 | 0.88 | 0.167 0.229 0.319 | 0.58 | Sr2 | 1.91 |
| O10 | 0.88 | 0.917 0.667 0.958 | 0.63 | Si4 | 2.01 |
| O24 | 0.88 | 0.854 0.917 0.347 | 0.58 | Sr3 | 2.03 |
| O9 | 0.88 | 0.938 0.583 0.667 | 0.61 | Sr3 | 2.00 |
| O20 | 0.88 | 0.250 0.708 0.792 | 0.62 | Si1 | 1.96 |
| O6 | 0.88 | 0.354 0.958 0.708 | 0.63 | Sr1 | 1.97 |
| O16 | 0.88 | 0.208 0.000 0.083 | 0.61 | Si5 | 2.03 |
| O3 | 0.87 | 0.458 0.271 0.486 | 0.59 | Si2 | 1.96 |
| O15 | 0.87 | 0.333 0.771 0.972 | 0.62 | Si5 | 1.95 |
| O23 | 0.87 | 0.979 0.917 0.556 | 0.63 | Cu1 | 2.08 |
| O18 | 0.87 | 0.771 0.833 0.083 | 0.64 | Sr4 | 1.89 |
| O19 | 0.87 | 0.875 0.021 0.819 | 0.59 | Si1 | 1.95 |
| O2 | 0.87 | 0.583 0.042 0.889 | 0.62 | Si5 | 1.89 |
| O12 | 0.87 | 0.312 0.354 0.875 | 0.66 | Si3 | 1.01 |
| O5 | 0.87 | 0.375 0.396 0.667 | 0.62 | Si2 | 1.88 |
| O1 | 0.86 | 0.604 0.458 0.861 | 0.60 | Sr1 | 1.98 |
| O4 | 0.86 | 0.042 0.333 0.500 | 0.59 | Sr2 | 1.85 |

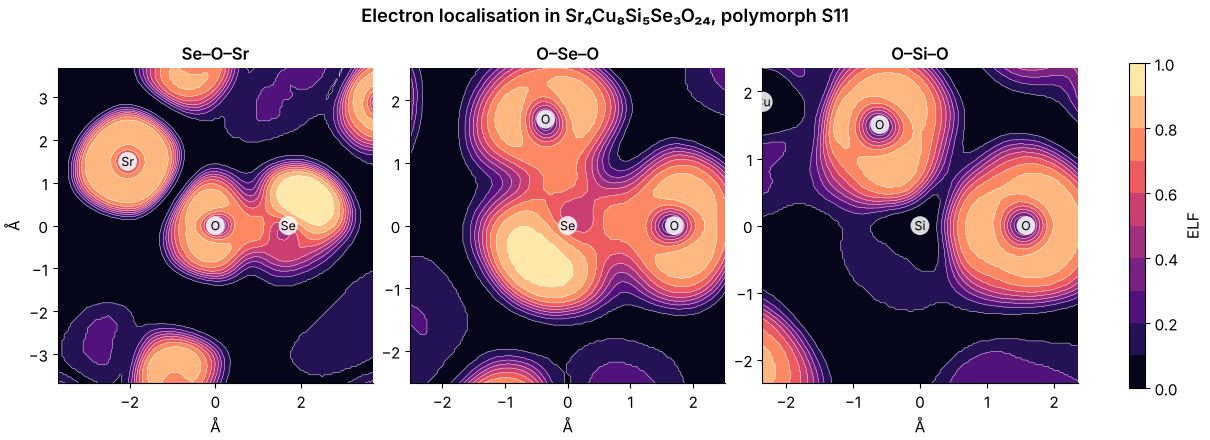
The electron localisation function of the valence electrons in planes through Se–O–Sr, O–Se–O and O–Si–O. Atoms within 0.35 Å of a plane are labelled, and values inside their cores mean nothing. Any specks or ragged edges where the density is low are numerical noise.

VASP averages an electron's electrostatic energy in the smooth density over a small sphere round each nucleus. Between atoms of one element, a lower energy tends to bind the core electrons more tightly. It isn't a core level, which also feels exchange and correlation, and the true shape of the atom's own shells inside its sphere. So calculated core levels can split by more or less. These are VASP's values in eV, with the atoms in order of atomic number.

```
 average (electrostatic) potential at core
       1-119.2489       2-120.7823       3-120.2917       4-119.1201       5-120.6357
       6-121.0348       7-120.3174       8-120.8384       9-119.8967      10-120.0994
      11-120.5975      12-120.8785      13-121.3424      14-121.3606      15-119.9250
      16-120.6415      17-121.1784      18-119.9918      19-119.9335      20-120.9874
      21-120.6412      22-120.8020      23-120.5161      24-120.3849      25 -88.5182
      26 -88.1025      27 -88.2999      28 -88.4131      29 -88.2216      30 -60.1362
      31 -58.6864      32 -59.5132      33 -58.9619      34 -59.7718      35 -59.8397
      36 -59.5864      37 -59.5348      38 -61.4384      39 -62.0241      40 -61.5318
      41 -60.7991      42 -60.4170      43 -60.6939      44 -60.8688
```

| Site | Energy at the core (eV) | Below the element's mean (eV) | Madelung potential of the Bader charges (V) | Of the nominal charges (V) |
| --- | --- | --- | --- | --- |
| Sr1 | -60.799 | +0.10 | -15.10 | -19.02 |
| Sr2 | -60.417 | -0.28 | -16.30 | -21.88 |
| Sr3 | -60.694 | 0.00 | -16.41 | -21.53 |
| Sr4 | -60.869 | +0.17 | -16.33 | -21.61 |
| Si1 | -88.518 | +0.21 | -36.59 | -46.61 |
| Si2 | -88.103 | -0.21 | -37.11 | -45.80 |
| Si3 | -88.300 | -0.01 | -37.90 | -46.41 |
| Si4 | -88.413 | +0.10 | -36.85 | -46.98 |
| Si5 | -88.222 | -0.09 | -36.81 | -47.26 |
| Cu1 | -60.136 | +0.63 | -8.26 | -13.24 |
| Cu2 | -58.686 | -0.82 | -9.54 | -13.41 |
| Cu3 | -59.513 | +0.01 | -8.96 | -13.29 |
| Cu4 | -58.962 | -0.54 | -10.93 | -15.42 |
| Cu5 | -59.772 | +0.27 | -9.67 | -14.62 |
| Cu6 | -59.840 | +0.34 | -8.04 | -12.63 |
| Cu7 | -59.586 | +0.08 | -9.86 | -14.42 |
| Cu8 | -59.535 | +0.03 | -9.56 | -15.25 |
| Se1 | -61.438 | -0.23 | -21.85 | -41.81 |
| Se2 | -62.024 | +0.36 | -21.08 | -39.74 |
| Se3 | -61.532 | -0.13 | -21.97 | -41.63 |
| O1 | -119.249 | -1.23 | +20.06 | +25.89 |
| O2 | -120.782 | +0.31 | +25.85 | +31.29 |
| O3 | -120.292 | -0.19 | +19.12 | +27.26 |
| O4 | -119.120 | -1.36 | +21.17 | +26.23 |
| O5 | -120.636 | +0.16 | +27.47 | +34.72 |
| O6 | -121.035 | +0.56 | +26.42 | +31.82 |
| O7 | -120.317 | -0.16 | +11.01 | +20.53 |
| O8 | -120.838 | +0.36 | +12.24 | +23.25 |
| O9 | -119.897 | -0.58 | +20.51 | +26.04 |
| O10 | -120.099 | -0.38 | +19.27 | +23.99 |
| O11 | -120.597 | +0.12 | +11.42 | +22.08 |
| O12 | -120.879 | +0.40 | +25.41 | +31.07 |
| O13 | -121.342 | +0.87 | +13.05 | +25.23 |
| O14 | -121.361 | +0.88 | +13.08 | +24.28 |
| O15 | -119.925 | -0.55 | +19.28 | +24.36 |
| O16 | -120.641 | +0.16 | +19.17 | +25.43 |
| O17 | -121.178 | +0.70 | +13.06 | +23.91 |
| O18 | -119.992 | -0.49 | +19.38 | +25.66 |
| O19 | -119.933 | -0.54 | +20.40 | +25.77 |
| O20 | -120.987 | +0.51 | +25.76 | +30.77 |
| O21 | -120.641 | +0.16 | +11.17 | +21.66 |
| O22 | -120.802 | +0.33 | +12.76 | +24.71 |
| O23 | -120.516 | +0.04 | +20.06 | +25.63 |
| O24 | -120.385 | -0.09 | +11.95 | +21.43 |

The Madelung potentials are Ewald sums over point charges at the other nuclei. A higher one binds electrons more tightly, but it leaves out the atom's own charge and the shapes of its neighbours, so it need not follow small shifts. Their energy, E = ½ Σ qV, is -17.21 eV per atom with the Bader charges and -33.54 with the nominal ones.

## Thermal expansion and heat capacity of polymorph S11

The phonons here are calculated in the learned interatomic potential that was used for the structure search.

A harmonic crystal doesn't expand. A real one does because its frequencies change with strain, so that straining it can lower the phonons' free energy at the cost of some elastic energy. Two routes are taken. The first expands to first order about the static structure, which gives every direction. The second finds the least of the free energy over several volumes, which also gives the bulk modulus against temperature, but it keeps the static shape of the cell at each volume. Neither includes the change of frequency that the phonons' own amplitudes bring.

### Polymorph S11

The structure (P1, 44 atoms) was taken from DFT and relaxed again in the learned potential, since phonons need a structure at rest in the forces that are used. Its volume went from 13.707 to 13.994 Å³ per atom, a change of 2.1%, and the furthest that an atom moved within the cell was 0.128 Å. The conventional cell is then a = 7.221, b = 7.814 and c = 11.956 Å, with α = 72.6°, β = 89.9° and γ = 73.9°.

The force constants come from moving each of the 44 atoms of the primitive cell by ±0.02 Å along three axes, in a supercell of 2904 atoms whose shortest repeat is 36.1 Å. On a mesh of 8×8×6 wave vectors, which avoids Γ, the frequencies reach 34.31 THz and average 11.56 THz. The lowest is 0.23 THz, so none is imaginary.

The mesh's modes are spread as follows, per atom of the crystal. Each mode is divided among the elements by their shares of its kinetic energy.

| Frequency (THz) | All | O | Si | Cu | Se | Sr |
| --- | --- | --- | --- | --- | --- | --- |
| 0.00 to 1.14 | 0.0276 | 0.0065 | 0.0019 | 0.0097 | 0.0040 | 0.0055 |
| 1.14 to 2.29 | 0.2597 | 0.0559 | 0.0094 | 0.1190 | 0.0334 | 0.0420 |
| 2.29 to 3.43 | 0.3499 | 0.0592 | 0.0095 | 0.1666 | 0.0311 | 0.0835 |
| 3.43 to 4.58 | 0.2955 | 0.0773 | 0.0114 | 0.1010 | 0.0311 | 0.0746 |
| 4.58 to 5.72 | 0.2345 | 0.1105 | 0.0157 | 0.0503 | 0.0214 | 0.0366 |
| 5.72 to 6.86 | 0.1501 | 0.0888 | 0.0150 | 0.0172 | 0.0107 | 0.0184 |
| 6.86 to 8.01 | 0.1093 | 0.0724 | 0.0089 | 0.0108 | 0.0120 | 0.0051 |
| 8.01 to 9.15 | 0.1186 | 0.0827 | 0.0120 | 0.0146 | 0.0071 | 0.0022 |
| 9.15 to 10.29 | 0.1140 | 0.0803 | 0.0150 | 0.0138 | 0.0032 | 0.0017 |
| 10.29 to 11.44 | 0.0749 | 0.0557 | 0.0119 | 0.0034 | 0.0031 | 0.0008 |
| 11.44 to 12.58 | 0.1222 | 0.0969 | 0.0102 | 0.0057 | 0.0086 | 0.0008 |
| 12.58 to 13.73 | 0.1219 | 0.0987 | 0.0164 | 0.0045 | 0.0019 | 0.0005 |
| 13.73 to 14.87 | 0.0924 | 0.0713 | 0.0161 | 0.0037 | 0.0009 | 0.0004 |
| 14.87 to 16.01 | 0.1121 | 0.0922 | 0.0082 | 0.0068 | 0.0047 | 0.0002 |
| 16.01 to 17.16 | 0.0676 | 0.0554 | 0.0068 | 0.0040 | 0.0013 | 0.0001 |
| 17.16 to 18.30 | 0.0679 | 0.0514 | 0.0082 | 0.0075 | 0.0008 | 0.0001 |
| 18.30 to 19.44 | 0.0423 | 0.0286 | 0.0096 | 0.0040 | 0.0001 | 0.0000 |
| 19.44 to 20.59 | 0.0062 | 0.0037 | 0.0021 | 0.0003 | 0.0001 | 0.0000 |
| 20.59 to 21.73 | 0.0939 | 0.0665 | 0.0186 | 0.0012 | 0.0076 | 0.0001 |
| 21.73 to 22.88 | 0.0866 | 0.0627 | 0.0135 | 0.0004 | 0.0101 | 0.0000 |
| 22.88 to 24.02 | 0.0438 | 0.0277 | 0.0121 | 0.0001 | 0.0038 | 0.0000 |
| 24.02 to 25.16 | 0.0682 | 0.0600 | 0.0007 | 0.0002 | 0.0072 | 0.0000 |
| 25.16 to 26.31 | 0.0211 | 0.0157 | 0.0053 | 0.0001 | 0.0000 | 0.0000 |
| 26.31 to 27.45 | 0.0421 | 0.0278 | 0.0142 | 0.0001 | 0.0000 | 0.0000 |
| 27.45 to 28.59 | 0.0649 | 0.0412 | 0.0235 | 0.0001 | 0.0001 | 0.0000 |
| 28.59 to 29.74 | 0.0537 | 0.0356 | 0.0180 | 0.0002 | 0.0000 | 0.0000 |
| 29.74 to 30.88 | 0.0472 | 0.0321 | 0.0151 | 0.0000 | 0.0000 | 0.0000 |
| 30.88 to 32.03 | 0.0549 | 0.0373 | 0.0175 | 0.0000 | 0.0000 | 0.0000 |
| 32.03 to 33.17 | 0.0339 | 0.0244 | 0.0094 | 0.0000 | 0.0000 | 0.0000 |
| 33.17 to 34.31 | 0.0231 | 0.0181 | 0.0050 | 0.0000 | 0.0000 | 0.0000 |

#### Heat capacity and entropy

With x = hν/kT, a mode adds k·x²eˣ/(eˣ − 1)² to the heat capacity, k[x/(eˣ − 1) − ln(1 − e⁻ˣ)] to the entropy, and hν/2 + kT ln(1 − e⁻ˣ) to the free energy. These are averaged over the mesh, and given per atom. The mean square frequency is 216.24 THz², which corresponds to a Debye temperature of (h/k)·√(5⟨ν²⟩/3) = 911 K.

| T (K) | Free energy (meV) | Energy (meV) | Entropy (k) | Cv (k) | Cv (J/(g K)) |
| --- | --- | --- | --- | --- | --- |
| 0 | 71.70 | 71.70 | 0.0000 | 0.0000 | 0.0000 |
| 30 | 71.63 | 71.91 | 0.1108 | 0.2648 | 0.0598 |
| 40 | 71.49 | 72.21 | 0.2097 | 0.4303 | 0.0972 |
| 50 | 71.26 | 72.65 | 0.3227 | 0.5852 | 0.1321 |
| 75 | 70.24 | 74.27 | 0.6235 | 0.9051 | 0.2044 |
| 100 | 68.58 | 76.50 | 0.9191 | 1.1523 | 0.2602 |
| 125 | 66.30 | 79.21 | 1.1986 | 1.3551 | 0.3060 |
| 150 | 63.43 | 82.32 | 1.4614 | 1.5282 | 0.3451 |
| 200 | 56.08 | 89.54 | 1.9415 | 1.8115 | 0.4090 |
| 250 | 46.77 | 97.84 | 2.3705 | 2.0331 | 0.4591 |
| 300 | 35.71 | 106.99 | 2.7573 | 2.2077 | 0.4985 |
| 350 | 23.06 | 116.81 | 3.1084 | 2.3454 | 0.5296 |
| 400 | 8.97 | 127.16 | 3.4289 | 2.4540 | 0.5541 |
| 450 | −6.45 | 137.93 | 3.7231 | 2.5402 | 0.5736 |
| 500 | −23.08 | 149.02 | 3.9945 | 2.6090 | 0.5891 |
| 600 | −59.65 | 171.97 | 4.4797 | 2.7095 | 0.6118 |
| 700 | −100.11 | 195.63 | 4.9027 | 2.7772 | 0.6271 |
| 800 | −144.00 | 219.78 | 5.2768 | 2.8244 | 0.6377 |
| 900 | −190.94 | 244.27 | 5.6116 | 2.8583 | 0.6454 |
| 1000 | −240.63 | 269.01 | 5.9141 | 2.8835 | 0.6511 |

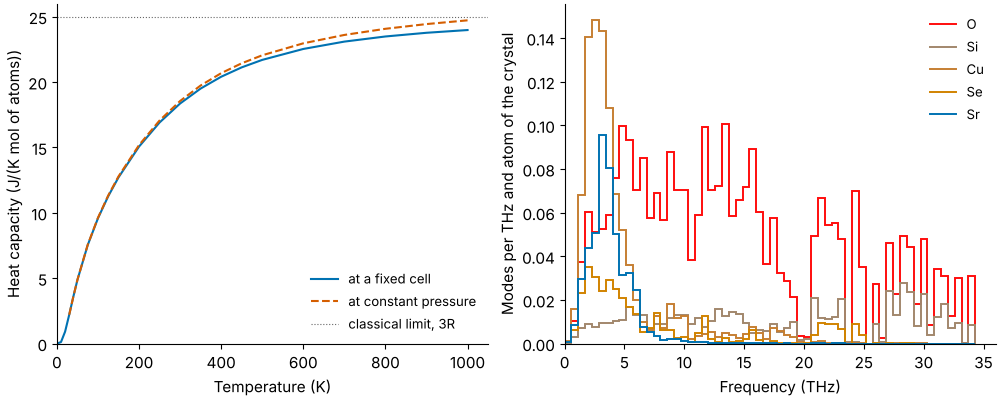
The lattice's heat capacity in S11 (left), and the density of the phonons from which it comes, divided among the elements by their shares of each mode's kinetic energy (right).

#### Stiffness

The cell was strained by ±0.6% in each of the six Voigt directions, with shears as engineering strains, and its atoms were relaxed each time. x, y and z are the Cartesian axes in which the conventional cell's unit vectors are a = (1.000, 0.000, 0.000), b = (0.278, 0.961, 0.000), c = (0.002, 0.311, 0.950). Stresses are in GPa, and positive in tension.

| Strain | xx | yy | zz | yz | xz | xy | Energy (meV/atom) | Largest shift (Å) |
| --- | --- | --- | --- | --- | --- | --- | --- | --- |
| +xx | 0.359 | 0.167 | 0.211 | −0.068 | −0.024 | −0.034 | 0.098 | 0.029 |
| −xx | −0.386 | −0.175 | −0.220 | 0.067 | 0.029 | 0.037 | 0.103 | 0.028 |
| +yy | 0.169 | 0.621 | 0.267 | −0.077 | −0.012 | −0.015 | 0.166 | 0.019 |
| −yy | −0.175 | −0.635 | −0.279 | 0.076 | 0.012 | 0.015 | 0.168 | 0.019 |
| +zz | 0.206 | 0.266 | 0.452 | −0.057 | −0.001 | −0.018 | 0.122 | 0.025 |
| −zz | −0.224 | −0.278 | −0.478 | 0.055 | 0.003 | 0.019 | 0.127 | 0.024 |
| +yz | −0.069 | −0.077 | −0.054 | 0.160 | −0.013 | 0.007 | 0.045 | 0.018 |
| −yz | 0.067 | 0.076 | 0.057 | −0.169 | 0.012 | −0.003 | 0.047 | 0.017 |
| +xz | −0.027 | −0.012 | −0.002 | −0.013 | 0.125 | −0.015 | 0.036 | 0.014 |
| −xz | 0.026 | 0.011 | 0.001 | 0.013 | −0.125 | 0.016 | 0.036 | 0.015 |
| +xy | −0.036 | −0.016 | −0.018 | 0.004 | −0.015 | 0.119 | 0.034 | 0.014 |
| −xy | 0.035 | 0.015 | 0.018 | −0.006 | 0.016 | −0.118 | 0.034 | 0.014 |

Each column of the stiffness is the difference between two such stresses over 0.012. So C₁₁ = (0.359 − (−0.386))/0.012 = 62.1 GPa. Making the matrix symmetric and giving it the relaxed structure's symmetry changes no entry by more than 0.1 GPa.

| C (GPa) | xx | yy | zz | yz | xz | xy |
| --- | --- | --- | --- | --- | --- | --- |
| xx | 62.1 | 28.6 | 35.8 | −11.3 | −4.4 | −5.9 |
| yy | 28.6 | 104.7 | 45.4 | −12.7 | −2.0 | −2.5 |
| zz | 35.8 | 45.4 | 77.5 | −9.3 | −0.3 | −3.0 |
| yz | −11.3 | −12.7 | −9.3 | 27.4 | −2.1 | 0.8 |
| xz | −4.4 | −2.0 | −0.3 | −2.1 | 20.9 | −2.6 |
| xy | −5.9 | −2.5 | −3.0 | 0.8 | −2.6 | 19.8 |

Its least eigenvalue is 15.4 GPa, so it resists every strain. Its inverse is the compliance S, and one over the sum of S's upper left nine entries is the static bulk modulus under even pressure, 42.2 GPa.

#### Grüneisen parameters

The force constants were calculated again in each of the twelve strained cells. A mode with eigenvector e and angular frequency ω then has γᵢ = −⟨e|∂D/∂εᵢ|e⟩/(2ω²) = −∂ln ω/∂εᵢ, where D is the dynamical matrix, and its volume parameter is the mean of γ along x, y and z. The optical modes at Γ are these. Modes within 0.005 THz share their mean. No separate long-range electric term is added to the phonons, so the splitting of longitudinal from transverse optical modes is missing at Γ and rough near it.

| Mode | THz | Mostly | γ xx | γ yy | γ zz | γ volume |
| --- | --- | --- | --- | --- | --- | --- |
| 4 | 1.44 | Cu 48% | 0.67 | −0.43 | 1.54 | 0.59 |
| 5 | 1.57 | Cu 45% | 3.25 | 2.08 | 2.74 | 2.69 |
| 6 | 1.72 | Cu 44% | 0.82 | 0.18 | 2.24 | 1.08 |
| 7 | 1.82 | Cu 56% | 1.66 | 0.16 | 0.21 | 0.67 |
| 8 | 1.90 | Cu 46% | 2.50 | 1.24 | −0.79 | 0.98 |
| 9 | 2.00 | Cu 40% | 1.18 | 0.42 | 1.32 | 0.98 |
| 10 | 2.05 | Cu 55% | 1.04 | 1.27 | 1.32 | 1.21 |
| 11 | 2.14 | Cu 55% | 0.85 | −0.46 | 0.93 | 0.44 |
| 12 | 2.18 | Cu 47% | 1.70 | 1.16 | 0.65 | 1.17 |
| 13 | 2.32 | Cu 58% | 0.63 | 0.39 | 1.74 | 0.92 |
| 14 | 2.37 | Cu 43% | 0.90 | 0.29 | 1.02 | 0.74 |
| 15 | 2.43 | Cu 59% | 0.56 | 0.86 | 1.17 | 0.86 |
| 16 | 2.49 | Cu 64% | 0.72 | 0.41 | 0.82 | 0.65 |
| 17 | 2.65 | Cu 39% | 1.20 | 0.65 | 1.66 | 1.17 |
| 18 | 2.68 | Cu 48% | −0.04 | 0.25 | 0.31 | 0.17 |
| 19 | 2.78 | Cu 44% | 1.28 | 0.26 | 0.56 | 0.70 |
| 20 | 2.85 | Cu 46% | 0.73 | 1.02 | 1.21 | 0.99 |
| 21 | 2.92 | Cu 36% | 0.58 | −0.63 | −0.11 | −0.05 |
| 22 | 3.01 | Cu 55% | 0.53 | 0.96 | 0.68 | 0.73 |
| 23 | 3.04 | Cu 73% | 0.25 | 0.03 | 0.42 | 0.23 |
| 24 | 3.10 | Cu 42% | 2.20 | 1.21 | 1.42 | 1.61 |
| 25 | 3.21 | Cu 52% | 2.39 | 1.72 | 0.28 | 1.46 |
| 26 | 3.26 | Sr 45% | 1.87 | 2.43 | 1.47 | 1.92 |
| 27 | 3.27 | Sr 45% | 0.48 | 2.50 | 1.48 | 1.48 |
| 28 | 3.33 | Cu 46% | 0.86 | 0.96 | 0.74 | 0.85 |
| 29 | 3.44 | Sr 49% | 2.21 | 1.13 | 0.90 | 1.41 |
| 30 | 3.50 | Cu 46% | 0.50 | 0.32 | 0.57 | 0.47 |
| 31 | 3.70 | Cu 51% | 0.48 | 0.76 | 0.94 | 0.73 |
| 32 | 3.74 | O 34% | 1.37 | 1.14 | 0.46 | 0.99 |
| 33 | 3.83 | Cu 40% | 1.55 | 0.77 | 1.32 | 1.21 |
| 34 | 3.86 | Sr 38% | 0.43 | 0.33 | 0.57 | 0.45 |
| 35 | 3.91 | Cu 32% | 0.82 | 1.58 | 1.31 | 1.23 |
| 36 | 3.95 | Sr 31% | 2.29 | 2.32 | 1.36 | 1.99 |
| 37 | 4.05 | O 32% | 2.07 | 0.70 | 1.01 | 1.26 |
| 38 | 4.17 | Cu 35% | 1.41 | 1.49 | 0.96 | 1.29 |
| 39 | 4.28 | Cu 38% | 1.40 | 1.22 | 0.61 | 1.08 |
| 40 | 4.36 | O 53% | 1.13 | 1.26 | 1.09 | 1.16 |
| 41 | 4.43 | O 48% | 1.23 | 0.72 | 1.55 | 1.17 |
| 42 | 4.59 | O 44% | 1.20 | 1.11 | 0.70 | 1.00 |
| 43 | 4.68 | O 44% | 1.01 | 1.14 | 0.72 | 0.96 |
| 44 | 4.84 | O 42% | 0.88 | 1.54 | 0.47 | 0.96 |
| 45 | 4.93 | O 51% | 0.56 | 0.72 | 1.01 | 0.77 |
| 46 | 5.02 | O 38% | 1.76 | 0.49 | 0.74 | 1.00 |
| 47 | 5.10 | O 54% | 1.01 | 1.23 | 1.00 | 1.08 |
| 48 | 5.24 | O 49% | 0.39 | 0.60 | 1.28 | 0.76 |
| 49 | 5.47 | O 41% | 1.12 | 1.09 | 0.64 | 0.95 |
| 50 | 5.56 | O 51% | 0.80 | 0.73 | 0.49 | 0.67 |
| 51 | 5.64 | O 44% | 1.16 | 1.29 | 0.27 | 0.90 |
| 52 | 5.73 | O 53% | 0.46 | 0.88 | 1.29 | 0.88 |
| 53 | 5.86 | O 54% | 0.97 | 0.82 | 0.62 | 0.80 |
| 54 | 5.93 | O 46% | 0.61 | 1.27 | 0.87 | 0.92 |
| 55 | 6.25 | O 63% | 0.98 | 0.88 | 1.55 | 1.14 |
| 56 | 6.32 | O 71% | 0.54 | 0.71 | 0.78 | 0.68 |
| 57 | 6.51 | O 68% | 0.60 | 0.97 | 0.91 | 0.83 |
| 58 | 6.72 | O 67% | 1.00 | 1.55 | 1.36 | 1.30 |
| 59 | 7.04 | O 65% | 0.12 | 1.18 | 0.37 | 0.56 |
| 60 | 7.32 | O 73% | 0.87 | 0.85 | 0.44 | 0.72 |
| 61 | 7.51 | O 69% | 0.61 | 1.11 | 0.55 | 0.76 |
| 62 | 7.70 | O 57% | 0.56 | 0.70 | 0.65 | 0.64 |
| 63 | 8.00 | O 73% | 0.39 | 0.56 | 0.54 | 0.50 |
| 64 | 8.16 | O 66% | 0.47 | 0.22 | 0.63 | 0.44 |
| 65 | 8.40 | O 79% | 0.50 | 1.02 | 0.74 | 0.75 |
| 66 | 8.81 | O 72% | 0.07 | 1.16 | 0.36 | 0.53 |
| 67 | 8.90 | O 72% | 0.30 | 0.90 | 0.32 | 0.51 |
| 68 | 9.01 | O 59% | 0.37 | 0.66 | 0.54 | 0.52 |
| 69 | 9.39 | O 70% | 0.14 | 1.08 | 0.35 | 0.53 |
| 70 | 9.62 | O 72% | −0.30 | 0.90 | 0.20 | 0.27 |
| 71 | 9.90 | O 67% | 0.32 | 0.66 | 0.11 | 0.36 |
| 72 | 10.02 | O 72% | 0.09 | 0.99 | 0.54 | 0.54 |
| 73 | 10.14 | O 68% | 0.41 | 0.53 | 0.23 | 0.39 |
| 74 | 10.63 | O 75% | 0.14 | 0.63 | 0.41 | 0.39 |
| 75 | 10.80 | O 65% | 0.23 | 0.55 | 0.09 | 0.29 |
| 76 | 10.97 | O 79% | 0.13 | 0.21 | 0.35 | 0.23 |
| 77 | 11.45 | O 74% | 0.27 | 0.38 | 0.26 | 0.30 |
| 78 | 11.60 | O 81% | 0.05 | 0.35 | 0.32 | 0.24 |
| 79 | 11.75 | O 77% | 0.03 | 0.48 | 0.50 | 0.34 |
| 80 | 11.93 | O 80% | 0.09 | 0.25 | 0.37 | 0.23 |
| 81 | 12.05 | O 82% | 0.35 | −0.21 | 0.96 | 0.37 |
| 82 | 12.46 | O 81% | −0.05 | 0.31 | 0.42 | 0.22 |
| 83 | 12.80 | O 79% | 0.31 | 0.44 | 0.36 | 0.37 |
| 84 | 12.89 | O 79% | 0.13 | 0.08 | 0.15 | 0.12 |
| 85 | 13.27 | O 80% | −0.21 | 0.95 | 0.38 | 0.37 |
| 86 | 13.34 | O 89% | 0.41 | 0.61 | 0.52 | 0.51 |
| 87 | 13.65 | O 85% | 0.11 | 0.88 | 0.04 | 0.34 |
| 88 | 13.84 | O 74% | 0.33 | 0.69 | 0.46 | 0.49 |
| 89 | 13.92 | O 74% | −0.06 | 0.35 | 0.55 | 0.28 |
| 90 | 14.35 | O 73% | 0.17 | 0.36 | 0.24 | 0.26 |
| 91 | 14.64 | O 86% | 0.01 | 0.54 | 0.76 | 0.44 |
| 92 | 14.85 | O 76% | −0.02 | 0.66 | 0.32 | 0.32 |
| 93 | 15.35 | O 84% | −0.26 | 1.09 | 0.29 | 0.37 |
| 94 | 15.58 | O 85% | 0.20 | 0.38 | 0.45 | 0.35 |
| 95 | 15.69 | O 79% | 0.14 | 0.77 | 0.57 | 0.49 |
| 96 | 15.82 | O 81% | 0.23 | 0.57 | 0.52 | 0.44 |
| 97 | 16.14 | O 84% | −0.11 | 0.19 | 0.41 | 0.16 |
| 98 | 16.52 | O 84% | −0.14 | 0.05 | 0.35 | 0.09 |
| 99 | 16.80 | O 85% | 0.61 | 0.45 | 0.37 | 0.48 |
| 100 | 17.36 | O 75% | 0.17 | 0.48 | 0.22 | 0.29 |
| 101 | 17.51 | O 73% | 0.09 | 0.84 | 0.68 | 0.54 |
| 102 | 17.97 | O 74% | 0.32 | 0.39 | 0.96 | 0.55 |
| 103 | 18.79 | O 69% | 0.31 | 0.40 | 0.24 | 0.32 |
| 104 | 19.19 | O 63% | 0.28 | 0.47 | 0.25 | 0.34 |
| 105 | 20.75 | O 53% | 0.31 | 0.57 | 0.33 | 0.40 |
| 106 | 20.96 | O 74% | 0.18 | 0.23 | −0.01 | 0.13 |
| 107 | 21.19 | O 74% | 0.29 | 0.39 | 0.12 | 0.27 |
| 108 | 21.53 | O 83% | 0.00 | 0.37 | 0.25 | 0.21 |
| 109 | 21.66 | O 74% | −0.10 | 0.14 | −0.07 | −0.01 |
| 110 | 22.12 | O 65% | 0.22 | 0.34 | 0.20 | 0.25 |
| 111 | 22.21 | O 76% | 0.27 | 0.28 | 0.33 | 0.29 |
| 112 | 22.64 | O 76% | 0.27 | 0.23 | 0.27 | 0.26 |
| 113 | 22.83 | O 82% | 0.41 | 0.23 | 0.16 | 0.27 |
| 114 | 23.40 | Si 55% | 0.25 | 0.47 | 0.47 | 0.40 |
| 115 | 24.14 | O 88% | 0.25 | 0.29 | −0.08 | 0.15 |
| 116 | 24.41 | O 87% | 0.01 | 0.50 | 0.38 | 0.30 |
| 117 | 24.63 | O 88% | 0.40 | 0.27 | 0.21 | 0.29 |
| 118 | 26.22 | O 76% | 0.19 | 0.13 | 0.06 | 0.13 |
| 119 | 26.95 | O 69% | 0.20 | 0.28 | 0.34 | 0.27 |
| 120 | 27.27 | O 61% | 0.14 | 0.12 | 0.22 | 0.16 |
| 121 | 27.65 | O 64% | 0.15 | 0.32 | 0.33 | 0.27 |
| 122 | 28.15 | O 68% | 0.09 | 0.29 | 0.34 | 0.24 |
| 123 | 28.56 | O 58% | 0.44 | 0.48 | 0.41 | 0.45 |
| 124 | 29.05 | O 60% | 0.40 | 0.25 | 0.24 | 0.30 |
| 125 | 29.34 | O 71% | −0.18 | 0.28 | 0.17 | 0.09 |
| 126 | 29.85 | O 77% | 0.12 | 0.17 | 0.09 | 0.13 |
| 127 | 30.06 | O 60% | 0.27 | 0.23 | 0.20 | 0.24 |
| 128 | 30.85 | O 78% | −0.22 | 0.40 | 0.38 | 0.19 |
| 129 | 31.35 | O 64% | 0.05 | 0.38 | 0.36 | 0.27 |
| 130 | 31.79 | O 60% | 0.18 | 0.40 | 0.35 | 0.31 |
| 131 | 32.73 | O 78% | 0.22 | −0.16 | 0.48 | 0.18 |
| 132 | 34.00 | O 80% | 0.14 | −0.20 | 0.05 | 0.00 |

Over the whole mesh, with the branches numbered by frequency at each wave vector:

| Branch | Range (THz) | Mean γ | Its standard deviation | Heat capacity at 300 K (k) | Mostly |
| --- | --- | --- | --- | --- | --- |
| 1 | 0.23 to 1.30 | 1.13 | 1.11 | 0.998 | Cu 37% |
| 2 | 0.33 to 1.44 | 1.11 | 0.70 | 0.997 | Cu 37% |
| 3 | 0.43 to 1.50 | 1.66 | 0.87 | 0.996 | Cu 39% |
| 4 | 1.17 to 1.63 | 1.38 | 0.68 | 0.995 | Cu 40% |
| 5 | 1.41 to 1.76 | 1.79 | 0.68 | 0.994 | Cu 43% |
| 6 | 1.64 to 1.84 | 1.43 | 0.59 | 0.994 | Cu 45% |
| 7 | 1.75 to 1.91 | 1.49 | 0.62 | 0.993 | Cu 48% |
| 8 | 1.82 to 1.99 | 1.25 | 0.52 | 0.992 | Cu 47% |
| 9 | 1.92 to 2.06 | 1.10 | 0.48 | 0.992 | Cu 48% |
| 10 | 2.00 to 2.13 | 1.05 | 0.36 | 0.991 | Cu 49% |
| 11 | 2.08 to 2.21 | 0.83 | 0.36 | 0.990 | Cu 49% |
| 12 | 2.15 to 2.26 | 0.89 | 0.27 | 0.990 | Cu 50% |
| 13 | 2.21 to 2.33 | 0.94 | 0.27 | 0.989 | Cu 52% |
| 14 | 2.30 to 2.42 | 0.81 | 0.30 | 0.988 | Cu 53% |
| 15 | 2.37 to 2.49 | 0.79 | 0.26 | 0.988 | Cu 56% |
| 16 | 2.43 to 2.56 | 0.82 | 0.22 | 0.987 | Cu 56% |
| 17 | 2.49 to 2.66 | 0.73 | 0.22 | 0.986 | Cu 53% |
| 18 | 2.58 to 2.74 | 0.65 | 0.21 | 0.985 | Cu 49% |
| 19 | 2.65 to 2.84 | 0.83 | 0.23 | 0.984 | Cu 46% |
| 20 | 2.71 to 2.91 | 0.85 | 0.25 | 0.983 | Cu 45% |
| 21 | 2.80 to 2.98 | 0.86 | 0.23 | 0.982 | Cu 46% |
| 22 | 2.91 to 3.07 | 0.93 | 0.25 | 0.981 | Cu 46% |
| 23 | 3.00 to 3.11 | 0.81 | 0.28 | 0.980 | Cu 48% |
| 24 | 3.06 to 3.19 | 0.93 | 0.26 | 0.980 | Cu 48% |
| 25 | 3.12 to 3.25 | 0.93 | 0.26 | 0.979 | Cu 47% |
| 26 | 3.18 to 3.32 | 0.98 | 0.26 | 0.978 | Cu 40% |
| 27 | 3.26 to 3.38 | 1.06 | 0.31 | 0.977 | Cu 39% |
| 28 | 3.33 to 3.47 | 1.09 | 0.28 | 0.976 | Cu 39% |
| 29 | 3.40 to 3.53 | 1.08 | 0.30 | 0.975 | Cu 37% |
| 30 | 3.47 to 3.64 | 0.97 | 0.25 | 0.974 | Cu 38% |
| 31 | 3.57 to 3.72 | 1.01 | 0.24 | 0.972 | Cu 37% |
| 32 | 3.66 to 3.80 | 1.01 | 0.22 | 0.971 | Cu 40% |
| 33 | 3.73 to 3.86 | 1.02 | 0.21 | 0.970 | Cu 37% |
| 34 | 3.81 to 3.93 | 0.99 | 0.21 | 0.969 | Cu 39% |
| 35 | 3.88 to 4.01 | 0.94 | 0.22 | 0.967 | Cu 37% |
| 36 | 3.95 to 4.08 | 1.10 | 0.24 | 0.966 | Cu 36% |
| 37 | 4.03 to 4.16 | 1.22 | 0.23 | 0.965 | Cu 35% |
| 38 | 4.11 to 4.28 | 1.37 | 0.23 | 0.963 | Cu 35% |
| 39 | 4.21 to 4.36 | 1.24 | 0.22 | 0.962 | O 31% |
| 40 | 4.30 to 4.48 | 0.99 | 0.28 | 0.960 | O 43% |
| 41 | 4.42 to 4.57 | 1.05 | 0.21 | 0.958 | O 47% |
| 42 | 4.56 to 4.70 | 1.00 | 0.16 | 0.956 | O 45% |
| 43 | 4.64 to 4.82 | 0.98 | 0.16 | 0.954 | O 47% |
| 44 | 4.76 to 4.93 | 0.89 | 0.09 | 0.952 | O 47% |
| 45 | 4.86 to 5.03 | 1.03 | 0.16 | 0.949 | O 48% |
| 46 | 4.99 to 5.13 | 1.00 | 0.15 | 0.947 | O 46% |
| 47 | 5.07 to 5.25 | 0.92 | 0.15 | 0.945 | O 46% |
| 48 | 5.19 to 5.36 | 0.85 | 0.16 | 0.943 | O 46% |
| 49 | 5.29 to 5.48 | 0.91 | 0.11 | 0.940 | O 46% |
| 50 | 5.37 to 5.60 | 0.79 | 0.11 | 0.938 | O 48% |
| 51 | 5.49 to 5.70 | 0.80 | 0.10 | 0.936 | O 51% |
| 52 | 5.62 to 5.83 | 0.80 | 0.09 | 0.933 | O 48% |
| 53 | 5.81 to 6.00 | 0.81 | 0.07 | 0.929 | O 45% |
| 54 | 5.89 to 6.16 | 0.79 | 0.10 | 0.926 | O 46% |
| 55 | 6.11 to 6.35 | 0.86 | 0.13 | 0.921 | O 61% |
| 56 | 6.28 to 6.52 | 0.89 | 0.17 | 0.917 | O 68% |
| 57 | 6.50 to 6.74 | 1.22 | 0.31 | 0.912 | O 74% |
| 58 | 6.66 to 6.89 | 0.91 | 0.28 | 0.908 | O 69% |
| 59 | 6.91 to 7.20 | 0.70 | 0.13 | 0.900 | O 71% |
| 60 | 7.16 to 7.47 | 0.70 | 0.07 | 0.893 | O 68% |
| 61 | 7.40 to 7.61 | 0.66 | 0.08 | 0.888 | O 64% |
| 62 | 7.52 to 7.81 | 0.61 | 0.06 | 0.884 | O 63% |
| 63 | 7.81 to 8.16 | 0.52 | 0.05 | 0.875 | O 65% |
| 64 | 8.06 to 8.31 | 0.51 | 0.06 | 0.868 | O 69% |
| 65 | 8.29 to 8.73 | 0.57 | 0.12 | 0.860 | O 73% |
| 66 | 8.65 to 8.95 | 0.51 | 0.05 | 0.850 | O 71% |
| 67 | 8.88 to 9.08 | 0.59 | 0.06 | 0.845 | O 71% |
| 68 | 8.96 to 9.20 | 0.57 | 0.04 | 0.841 | O 66% |
| 69 | 9.04 to 9.46 | 0.48 | 0.06 | 0.833 | O 69% |
| 70 | 9.39 to 9.66 | 0.45 | 0.10 | 0.827 | O 70% |
| 71 | 9.57 to 9.98 | 0.46 | 0.07 | 0.820 | O 73% |
| 72 | 9.73 to 10.11 | 0.44 | 0.07 | 0.813 | O 71% |
| 73 | 10.03 to 10.26 | 0.35 | 0.09 | 0.806 | O 69% |
| 74 | 10.44 to 10.63 | 0.45 | 0.04 | 0.794 | O 77% |
| 75 | 10.67 to 11.15 | 0.31 | 0.06 | 0.779 | O 71% |
| 76 | 11.00 to 11.37 | 0.30 | 0.04 | 0.769 | O 74% |
| 77 | 11.37 to 11.52 | 0.29 | 0.03 | 0.761 | O 76% |
| 78 | 11.54 to 11.79 | 0.32 | 0.03 | 0.755 | O 80% |
| 79 | 11.73 to 11.92 | 0.35 | 0.05 | 0.748 | O 80% |
| 80 | 11.92 to 12.11 | 0.32 | 0.07 | 0.742 | O 81% |
| 81 | 12.02 to 12.29 | 0.26 | 0.06 | 0.736 | O 79% |
| 82 | 12.44 to 12.67 | 0.18 | 0.03 | 0.722 | O 78% |
| 83 | 12.75 to 12.91 | 0.31 | 0.06 | 0.712 | O 79% |
| 84 | 12.87 to 13.02 | 0.13 | 0.04 | 0.708 | O 77% |
| 85 | 13.16 to 13.41 | 0.43 | 0.07 | 0.694 | O 84% |
| 86 | 13.34 to 13.51 | 0.43 | 0.07 | 0.690 | O 85% |
| 87 | 13.52 to 13.70 | 0.37 | 0.05 | 0.683 | O 82% |
| 88 | 13.70 to 13.91 | 0.42 | 0.04 | 0.677 | O 76% |
| 89 | 13.88 to 14.22 | 0.34 | 0.04 | 0.666 | O 75% |
| 90 | 14.30 to 14.50 | 0.32 | 0.05 | 0.655 | O 78% |
| 91 | 14.60 to 14.76 | 0.43 | 0.04 | 0.644 | O 79% |
| 92 | 14.80 to 15.07 | 0.34 | 0.04 | 0.634 | O 79% |
| 93 | 15.23 to 15.41 | 0.40 | 0.04 | 0.620 | O 83% |
| 94 | 15.38 to 15.59 | 0.34 | 0.01 | 0.615 | O 84% |
| 95 | 15.64 to 15.84 | 0.41 | 0.04 | 0.604 | O 83% |
| 96 | 15.78 to 16.01 | 0.40 | 0.03 | 0.599 | O 82% |
| 97 | 15.99 to 16.30 | 0.23 | 0.04 | 0.591 | O 81% |
| 98 | 16.36 to 16.64 | 0.19 | 0.05 | 0.577 | O 83% |
| 99 | 16.72 to 16.90 | 0.34 | 0.08 | 0.565 | O 82% |
| 100 | 17.13 to 17.49 | 0.42 | 0.04 | 0.547 | O 77% |
| 101 | 17.50 to 17.91 | 0.47 | 0.03 | 0.537 | O 76% |
| 102 | 17.98 to 18.13 | 0.53 | 0.03 | 0.521 | O 74% |
| 103 | 18.41 to 18.81 | 0.34 | 0.03 | 0.499 | O 72% |
| 104 | 19.20 to 19.50 | 0.29 | 0.02 | 0.475 | O 62% |
| 105 | 20.49 to 20.86 | 0.43 | 0.03 | 0.430 | O 57% |
| 106 | 20.95 to 21.10 | 0.18 | 0.08 | 0.420 | O 74% |
| 107 | 21.16 to 21.41 | 0.21 | 0.04 | 0.412 | O 68% |
| 108 | 21.50 to 21.62 | 0.13 | 0.05 | 0.403 | O 81% |
| 109 | 21.65 to 21.94 | 0.06 | 0.05 | 0.396 | O 78% |
| 110 | 21.97 to 22.28 | 0.29 | 0.05 | 0.386 | O 68% |
| 111 | 22.22 to 22.59 | 0.31 | 0.05 | 0.377 | O 70% |
| 112 | 22.47 to 22.78 | 0.28 | 0.04 | 0.370 | O 75% |
| 113 | 22.82 to 23.22 | 0.31 | 0.04 | 0.359 | O 67% |
| 114 | 23.15 to 23.49 | 0.31 | 0.07 | 0.351 | O 60% |
| 115 | 24.13 to 24.23 | 0.16 | 0.01 | 0.326 | O 87% |
| 116 | 24.38 to 24.53 | 0.29 | 0.00 | 0.319 | O 88% |
| 117 | 24.61 to 24.70 | 0.29 | 0.01 | 0.313 | O 89% |
| 118 | 26.22 to 26.41 | 0.13 | 0.01 | 0.272 | O 75% |
| 119 | 26.88 to 26.98 | 0.27 | 0.01 | 0.257 | O 69% |
| 120 | 27.28 to 27.55 | 0.18 | 0.01 | 0.246 | O 62% |
| 121 | 27.69 to 28.16 | 0.25 | 0.01 | 0.234 | O 63% |
| 122 | 28.17 to 28.51 | 0.27 | 0.05 | 0.225 | O 67% |
| 123 | 28.54 to 28.80 | 0.39 | 0.05 | 0.220 | O 60% |
| 124 | 28.98 to 29.21 | 0.23 | 0.06 | 0.211 | O 67% |
| 125 | 29.07 to 29.45 | 0.19 | 0.06 | 0.207 | O 68% |
| 126 | 29.80 to 30.02 | 0.15 | 0.02 | 0.194 | O 70% |
| 127 | 30.07 to 30.46 | 0.20 | 0.01 | 0.188 | O 65% |
| 128 | 30.86 to 31.05 | 0.19 | 0.01 | 0.176 | O 76% |
| 129 | 31.35 to 31.86 | 0.27 | 0.03 | 0.165 | O 63% |
| 130 | 31.78 to 32.15 | 0.27 | 0.04 | 0.158 | O 63% |
| 131 | 32.66 to 33.26 | 0.18 | 0.01 | 0.146 | O 76% |
| 132 | 34.01 to 34.31 | 0.01 | 0.01 | 0.128 | O 78% |

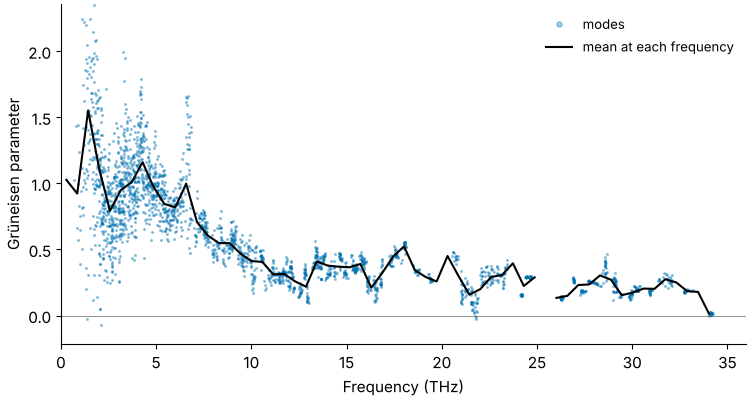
The volume Grüneisen parameters of 2,500 modes of S11 picked at random from the mesh, of which 24 lie outside the plot. A positive one softens as the crystal swells. Modes with a negative one hold 0.4% of the heat capacity at 300 K.

#### Expansion to first order

Warming at a fixed cell builds up a thermal pressure, positive in compression, whose slope with temperature is Σ c·γᵢ/V over the modes, where c is a mode's heat capacity. Letting the cell yield turns that into α = S·Σ c·γ/V. At 300 K, Cv = 2.2077 k per atom and V = 13.994 Å³ per atom, so Cv/V = 2.1781 MPa/K.

| Direction | γ, weighted by heat capacity | Thermal pressure's slope (MPa/K) | α (10⁻⁶/K) |
| --- | --- | --- | --- |
| xx | 0.777 | 1.692 | 23.54 |
| yy | 0.746 | 1.625 | 9.39 |
| zz | 0.718 | 1.564 | 6.90 |
| yz | 0.141 | 0.308 | 28.05 |
| xz | −0.052 | −0.113 | 2.53 |
| xy | −0.143 | −0.311 | −7.21 |

The first three add up to a volume coefficient of 39.8×10⁻⁶/K, and the shears are engineering strains. The tensor's principal values are −6.3, 21.1, 25.1×10⁻⁶/K. Zero-point motion alone swells the static cell by 0.59% in volume. The heat capacity at constant pressure adds T·V·α·C·α, which is 0.0233 k per atom at 300 K.

| T (K) | γ = αBV/Cv | α along a (10⁻⁶/K) | along b | along c | α volume | Volume over the static one (%) | Cp (J/(K mol of atoms)) |
| --- | --- | --- | --- | --- | --- | --- | --- |
| 30 | 1.458 | 6.95 | 0.41 | 4.69 | 9.04 | 0.595 | 2.203 |
| 40 | 1.356 | 10.34 | 1.05 | 6.56 | 13.65 | 0.606 | 3.582 |
| 50 | 1.289 | 13.15 | 1.76 | 8.05 | 17.66 | 0.622 | 4.874 |
| 75 | 1.177 | 17.86 | 3.40 | 10.56 | 24.93 | 0.676 | 7.548 |
| 100 | 1.092 | 20.37 | 4.67 | 12.05 | 29.44 | 0.744 | 9.620 |
| 125 | 1.021 | 21.72 | 5.65 | 13.00 | 32.38 | 0.822 | 11.325 |
| 150 | 0.962 | 22.47 | 6.39 | 13.67 | 34.42 | 0.906 | 12.782 |
| 200 | 0.874 | 23.15 | 7.44 | 14.55 | 37.07 | 1.085 | 15.176 |
| 250 | 0.814 | 23.42 | 8.11 | 15.08 | 38.71 | 1.275 | 17.058 |
| 300 | 0.771 | 23.53 | 8.55 | 15.44 | 39.83 | 1.471 | 18.550 |
| 350 | 0.740 | 23.60 | 8.86 | 15.70 | 40.62 | 1.672 | 19.734 |
| 400 | 0.718 | 23.63 | 9.08 | 15.89 | 41.21 | 1.877 | 20.677 |
| 450 | 0.701 | 23.65 | 9.25 | 16.04 | 41.66 | 2.084 | 21.433 |
| 500 | 0.688 | 23.67 | 9.37 | 16.15 | 42.01 | 2.294 | 22.045 |
| 600 | 0.670 | 23.68 | 9.54 | 16.32 | 42.49 | 2.716 | 22.959 |
| 700 | 0.659 | 23.69 | 9.65 | 16.43 | 42.81 | 3.143 | 23.600 |
| 800 | 0.651 | 23.70 | 9.72 | 16.50 | 43.03 | 3.572 | 24.071 |
| 900 | 0.646 | 23.70 | 9.77 | 16.56 | 43.19 | 4.003 | 24.431 |
| 1000 | 0.642 | 23.70 | 9.80 | 16.60 | 43.30 | 4.436 | 24.718 |

Under 30 K the mesh is too coarse for the few modes that count.

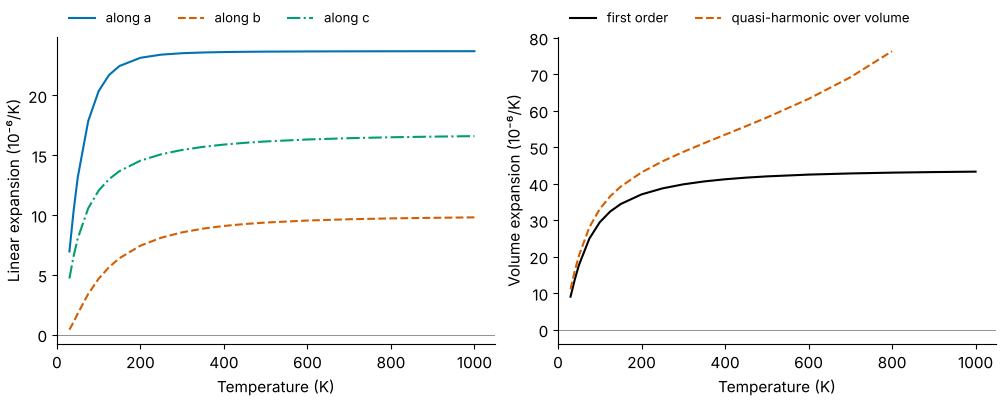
The coefficients of thermal expansion of S11, along the conventional cell's axes to first order (left) and of its volume (right). The quasi-harmonic curve ends where its least free energy leaves the volumes in the fit, or at 1,000 K.

#### The quasi-harmonic approximation over volume

At each of these volumes the cell's shape and the atoms were relaxed in the static potential, and the phonons were calculated again. Energies are in meV per atom, the static one being measured from the static minimum.

| Change (%) | Volume (Å³/atom) | Static energy | Static pressure (GPa) | Lowest mode (THz) | Mean (THz) | Phonons' free energy at 0 K | 300 K | 600 K | 900 K | In the fit |
| --- | --- | --- | --- | --- | --- | --- | --- | --- | --- | --- |
| −3.5 | 13.504 | 2.48 | 1.702 | 0.25 | 11.693 | 72.54 | 37.63 | −56.14 | −185.78 | yes |
| −2.0 | 13.714 | 0.78 | 0.916 | 0.25 | 11.632 | 72.16 | 36.81 | −57.63 | −187.98 | yes |
| −1.0 | 13.854 | 0.19 | 0.440 | 0.24 | 11.595 | 71.93 | 36.28 | −58.59 | −189.38 | yes |
| 0.0 | 13.994 | 0.00 | 0.000 | 0.24 | 11.559 | 71.70 | 35.71 | −59.65 | −190.95 | yes |
| 1.0 | 14.134 | 0.18 | −0.404 | 0.23 | 11.525 | 71.50 | 35.19 | −60.61 | −192.36 | yes |
| 2.0 | 14.274 | 0.70 | −0.771 | 0.22 | 11.492 | 71.29 | 34.60 | −61.71 | −193.99 | yes |
| 3.5 | 14.484 | 2.03 | −1.247 | 0.21 | 11.451 | 71.03 | 33.79 | −63.25 | −196.27 | yes |
| 5.0 | 14.694 | 3.92 | −1.629 | 0.17 | 11.416 | 70.82 | 32.98 | −64.79 | −198.56 | yes |
| 7.0 | 14.974 | 7.04 | −1.838 | 0.04i | 11.395 | 70.69 | 31.92 | −66.92 | −201.76 | no |
| 9.5 | 15.324 | 9.58 | −1.276 | 0.13 | 11.491 | 71.29 | 32.93 | −65.22 | −199.31 | no |

Modes that are imaginary or under 0.1 THz are left out of the sums, and take their entropy with them. So the fit uses the longest run of volumes round the static one in which a real lowest mode keeps a third of its frequency, the share that is left out changes by under 0.05%, the cell relaxed, and the results lie on smooth curves.

The static energy is fitted by a third-order Birch–Murnaghan curve, which gives the calculated pressures within 0.03 GPa, and the phonons' free energy by a parabola, which misses it at 300 K by at most 0.021 meV per atom. Their sum F is least at the equilibrium volume. There B = V·∂²F/∂V², α = (∂s/∂V)/B with s the entropy, and Cp = Cv + T·V·B·α².

| T (K) | Volume (Å³/atom) | B (GPa) | α volume (10⁻⁶/K) | The same to first order | Cp (J/(K mol of atoms)) |
| --- | --- | --- | --- | --- | --- |
| 0 | 14.0741 | 41.4 | 0.0 | 0.0 | 0.000 |
| 50 | 14.0800 | 41.0 | 20.3 | 17.7 | 4.913 |
| 75 | 14.0886 | 40.6 | 28.0 | 24.9 | 7.586 |
| 100 | 14.0996 | 40.1 | 33.1 | 29.4 | 9.655 |
| 125 | 14.1118 | 39.7 | 36.6 | 32.4 | 11.359 |
| 150 | 14.1252 | 39.2 | 39.2 | 34.4 | 12.816 |
| 200 | 14.1544 | 38.3 | 43.1 | 37.1 | 15.214 |
| 250 | 14.1862 | 37.3 | 46.1 | 38.7 | 17.104 |
| 300 | 14.2198 | 36.3 | 48.7 | 39.8 | 18.607 |
| 350 | 14.2552 | 35.4 | 51.1 | 40.6 | 19.807 |
| 400 | 14.2926 | 34.4 | 53.4 | 41.2 | 20.769 |
| 450 | 14.3316 | 33.3 | 55.7 | 41.7 | 21.549 |
| 500 | 14.3726 | 32.3 | 58.1 | 42.0 | 22.190 |
| 600 | 14.4598 | 30.2 | 63.2 | 42.5 | 23.182 |
| 700 | 14.5558 | 28.0 | 69.2 | 42.8 | 23.933 |
| 800 | 14.6620 | 25.7 | 76.3 | 43.0 | 24.559 |

By 900 K the least free energy has left the volumes in the fit, and no value is given.

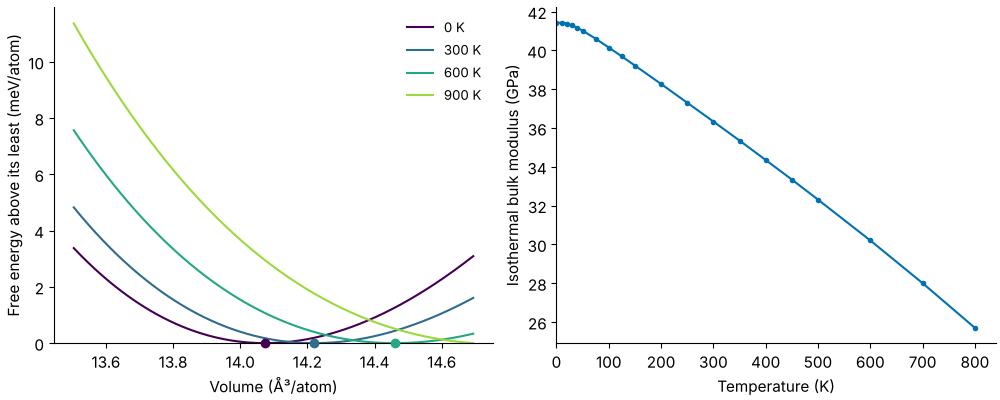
The fitted quasi-harmonic free energy of S11 against volume, each curve measured from its own lowest value, with a dot on each minimum that lies inside the range (left). The bulk modulus is the curvature at the minimum (right).

#### Error bars

The first-order calculation was repeated with a supercell of 1232 atoms, a mesh of 6×6×4 and strains of ±1.0%. Its lowest mode is 0.22 THz. At 300 K the two runs give the following.

| Run | α along a (10⁻⁶/K) | along b | along c | α volume | γ = αBV/Cv | Static B (GPa) | Cp (J/(K mol of atoms)) | Entropy (J/(K mol of atoms)) |
| --- | --- | --- | --- | --- | --- | --- | --- | --- |
| Main | 23.53 | 8.55 | 15.44 | 39.83 | 0.77 | 42.16 | 18.55 | 22.93 |
| Repeated | 24.06 | 9.47 | 14.18 | 39.99 | 0.77 | 42.14 | 18.55 | 22.93 |

The fit over volume was repeated without an outer volume.

| Fit | B (GPa) | α volume (10⁻⁶/K) |
| --- | --- | --- |
| All volumes | 36.33 | 48.72 |
| Without the smallest | 36.48 | 48.51 |
| Without the largest | 36.58 | 48.72 |

The potential was tested against r²SCAN+rVV10 in a cell of 44 atoms of S11, at rest and with every atom moved at random by about 0.06 Å along each axis, one way and then the opposite way. The part of the forces that changes sign is harmonic, and the part that keeps its sign is anharmonic.

| Part | DFT's rms force (eV/Å) | The potential's over DFT's, by least squares | Rms miss |
| --- | --- | --- | --- |
| Harmonic | 1.6205 | 1.01 | 3% |
| Anharmonic | 0.3749 | 1.01 | 4% |

Scaling each set of constants to match DFT gives a further row. The expansion goes as the cubic constants over the square of the harmonic ones, γ as their plain ratio, B as the harmonic ones, and the entropy as −1.5R times their logarithm.

| Value | Source | Arithmetic | Change |
| --- | --- | --- | --- |
| Volume expansion, first order (10⁻⁶/K) | supercell, mesh and strain | 39.99 − 39.83 | 0.16 |
| Volume expansion, first order (10⁻⁶/K) | the two theories | 48.72 − 39.83 | 8.89 |
| Volume expansion, first order (10⁻⁶/K) | the potential against DFT | 39.83 × (1.01²/1.01 − 1) | 0.40 |
| Volume expansion, quasi-harmonic over volume (10⁻⁶/K) | the two theories | 39.83 − 48.72 | −8.89 |
| Volume expansion, quasi-harmonic over volume (10⁻⁶/K) | the fit's range | 48.51 − 48.72 | −0.21 |
| Volume expansion, quasi-harmonic over volume (10⁻⁶/K) | the potential against DFT | 48.72 × (1.01²/1.01 − 1) | 0.49 |
| Grüneisen parameter, αBV/Cv | supercell, mesh and strain | 0.77 − 0.77 | 0.00 |
| Grüneisen parameter, αBV/Cv | the two theories | 8.89 × 0.0194, which is BV/Cv in 10⁶ K | 0.17 |
| Grüneisen parameter, αBV/Cv | the potential against DFT | 0.77 × (1.01/1.01 − 1) | 0.00 |
| Cp (J/(K mol of atoms)) | supercell, mesh and strain | 18.55 − 18.55 | 0.00 |
| Cp (J/(K mol of atoms)) | the expansion's bar | 2 × 8.90/52.46 × 0.19, which is Cp − Cv; 52.46 is the sum of the principal expansions without their signs | 0.06 |
| Vibrational entropy (J/(K mol of atoms)) | supercell, mesh and strain | 22.93 − 22.93 | 0.00 |
| Vibrational entropy (J/(K mol of atoms)) | the potential against DFT | 1.5R × ln 1.01 | 0.12 |
| Static bulk modulus (GPa) | supercell, mesh and strain | 42.14 − 42.16 | −0.02 |
| Static bulk modulus (GPa) | the potential against DFT | 42.16 × (1/1.01 − 1) | −0.42 |
| Bulk modulus, quasi-harmonic over volume (GPa) | the fit's range | 36.58 − 36.33 | 0.25 |
| Bulk modulus, quasi-harmonic over volume (GPa) | the potential against DFT | 36.33 × (1/1.01 − 1) | −0.36 |

A value's bar is the root of the sum of the squares of its changes, and at least one in the last place that is printed.

### The polymorph's values

| At 300 K | Value | Error bar | The bar covers |
| --- | --- | --- | --- |
| Volume expansion, first order (10⁻⁶/K) | 39.8 | ±8.9 | supercell, mesh and strain; the two theories; the potential against DFT |
| Volume expansion, quasi-harmonic over volume (10⁻⁶/K) | 48.7 | ±8.9 | the two theories; the fit's range; the potential against DFT |
| Grüneisen parameter, αBV/Cv | 0.77 | ±0.17 | supercell, mesh and strain; the two theories; the potential against DFT |
| Cp (J/(K mol of atoms)) | 18.55 | ±0.06 | supercell, mesh and strain; the expansion's bar |
| Vibrational entropy (J/(K mol of atoms)) | 22.93 | ±0.12 | supercell, mesh and strain; the potential against DFT |
| Static bulk modulus (GPa) | 42.2 | ±0.4 | supercell, mesh and strain; the potential against DFT |
| Bulk modulus, quasi-harmonic over volume (GPa) | 36.3 | ±0.4 | the fit's range; the potential against DFT |
| Cp (J/(g K)) | 0.504 | ±0.002 | supercell, mesh and strain; the expansion's bar |
| Debye temperature of the hot limit, from the mean square frequency (K) | 911 | not calculated | nothing |

The linear expansion of S11 at 300 K, to first order and in 10⁻⁶/K, is:

| Run | Along a | Along b | Along c | Least principal value | Middle | Greatest |
| --- | --- | --- | --- | --- | --- | --- |
| Main | 23.5 | 8.6 | 15.4 | −6.3 | 21.1 | 25.1 |
| Repeated with other settings | 24.1 | 9.5 | 14.2 | −5.6 | 20.9 | 24.7 |

No bar covers anharmonicity beyond the quasi-harmonic level or the functional's error. The test against DFT enters only as overall ratios of the forces in a fixed cell, and strains nothing, so the potential's error can be far over these bars, most of all in the bulk modulus. No separate long-range electric term is added to the phonons, so the splitting of longitudinal from transverse optical modes is missing at Γ and rough near it. Values above room temperature assume that the phase survives.

## Thermal conductivity of the lattice of polymorph S11

The phonons here are calculated in the learned interatomic potential that was used for the structure search.

Phonons carry heat in two ways. Each mode travels as a particle until it is scattered, which gives κ = Σ c·v·v·τ/V from its heat capacity c, group velocity v and lifetime τ. Where branches lie closer together than their widths, heat also passes between them like a wave. That second part, the coherence, comes from the terms of the Green–Kubo formula that join two different branches at one wave vector, each weighted by a Lorentzian of their difference in frequency with the sum of their widths. It is negligible in simple crystals, but its share grows with temperature, and it can dominate in large or soft cells. Both need the modes' widths, and so the cubic part of the energy.

### Polymorph S11

The structure (44 atoms in the primitive cell) is at rest in the potential, and its harmonic constants come from a supercell of 2904 atoms.

#### How anharmonic it is

Six supercells were drawn at each temperature from the harmonic phonons' own distribution of displacements, with zero-point motion and without modes under 0.3 THz. The measure is the rms of the force that the harmonic constants miss, over the rms of the whole force. The test's supercell is smaller than the phonons', and has harmonic constants of its own. Perturbation theory is taken here to be rough where that passes 0.4.

| T (K) | All atoms | O | Si | Cu | Se | Sr |
| --- | --- | --- | --- | --- | --- | --- |
| 100 | 0.182 | 0.182 | 0.176 | 0.198 | 0.189 | 0.198 |
| 300 | 0.228 | 0.232 | 0.199 | 0.304 | 0.226 | 0.293 |
| 600 | 0.323 | 0.340 | 0.252 | 0.382 | 0.316 | 0.395 |

#### Third-order force constants

Each atom of the primitive cell was moved by ±0.03 Å along each axis, together with each atom within 5.33 Å of it, in a supercell of 176 atoms. That took 72,864 supercells. From the force F on a third atom, Φ = −[F(+,+) − F(+,−) − F(−,+) + F(−,−)]/(4h²), where h is the step. The constants were kept for the 44,576 ordered sets of three atoms, the first in the primitive cell, that all lie within that range of one another. They should not depend on the order of the three, and averaging over the orders changed them by 0.28%. They should also sum to zero over any one atom, since moving the whole crystal costs nothing. The cut-off breaks that rule slightly, and restoring it changed them by 0.40%.

#### Widths

A mode decays into two others, or merges with one, at a rate given by the golden rule, and its width is that rate over 2π. The sum runs over a mesh of 90 wave vectors, of which 46 are distinct, with tetrahedra for the conservation of energy. Natural isotopes add a width that doesn't depend on temperature. Widths here are full widths in THz, and a lifetime is τ = 1/(2π × width). These are the optical modes at Γ. The rule fails for a mode that is wider than its frequency, and overstates the isotopes' width in a flat branch. No separate long-range electric term is added to the phonons, so the splitting of longitudinal from transverse optical modes is missing at Γ and rough near it.

| Mode | THz | Width at 100 K | 300 K | 600 K | From isotopes | Lifetime at 300 K (ps) |
| --- | --- | --- | --- | --- | --- | --- |
| 4 | 1.44 | 0.0148 | 0.0535 | 0.1095 | 0.0001 | 2.97 |
| 5 | 1.57 | 0.0304 | 0.1060 | 0.2161 | 0.0001 | 1.50 |
| 6 | 1.72 | 0.0133 | 0.0482 | 0.0990 | 0.0003 | 3.28 |
| 7 | 1.82 | 0.0155 | 0.0548 | 0.1121 | 0.0003 | 2.88 |
| 8 | 1.90 | 0.0214 | 0.0768 | 0.1570 | 0.0004 | 2.06 |
| 9 | 2.00 | 0.0146 | 0.0538 | 0.1106 | 0.0006 | 2.93 |
| 10 | 2.05 | 0.0175 | 0.0633 | 0.1303 | 0.0002 | 2.50 |
| 11 | 2.14 | 0.0165 | 0.0589 | 0.1208 | 0.0009 | 2.66 |
| 12 | 2.18 | 0.0205 | 0.0743 | 0.1526 | 0.0002 | 2.14 |
| 13 | 2.32 | 0.0153 | 0.0555 | 0.1139 | 0.0001 | 2.86 |
| 14 | 2.37 | 0.0242 | 0.0871 | 0.1786 | 0.0003 | 1.82 |
| 15 | 2.43 | 0.0291 | 0.1023 | 0.2094 | 0.0014 | 1.54 |
| 16 | 2.49 | 0.0162 | 0.0584 | 0.1199 | 0.0014 | 2.66 |
| 17 | 2.65 | 0.0233 | 0.0831 | 0.1702 | 0.0006 | 1.90 |
| 18 | 2.68 | 0.0170 | 0.0622 | 0.1283 | 0.0006 | 2.53 |
| 19 | 2.78 | 0.0257 | 0.0859 | 0.1746 | 0.0007 | 1.84 |
| 20 | 2.85 | 0.0175 | 0.0612 | 0.1254 | 0.0012 | 2.55 |
| 21 | 2.92 | 0.0266 | 0.0905 | 0.1845 | 0.0005 | 1.75 |
| 22 | 3.01 | 0.0181 | 0.0634 | 0.1297 | 0.0009 | 2.48 |
| 23 | 3.04 | 0.0191 | 0.0655 | 0.1336 | 0.0022 | 2.35 |
| 24 | 3.10 | 0.0346 | 0.1215 | 0.2487 | 0.0007 | 1.30 |
| 25 | 3.21 | 0.0338 | 0.1139 | 0.2321 | 0.0015 | 1.38 |
| 26 | 3.26 | 0.0482 | 0.1578 | 0.3198 | 0.0011 | 1.00 |
| 27 | 3.27 | 0.0287 | 0.1013 | 0.2072 | 0.0012 | 1.55 |
| 28 | 3.33 | 0.0335 | 0.1125 | 0.2286 | 0.0019 | 1.39 |
| 29 | 3.44 | 0.0322 | 0.1129 | 0.2309 | 0.0007 | 1.40 |
| 30 | 3.50 | 0.0283 | 0.0973 | 0.1990 | 0.0004 | 1.63 |
| 31 | 3.70 | 0.0342 | 0.1126 | 0.2288 | 0.0015 | 1.40 |
| 32 | 3.74 | 0.0501 | 0.1659 | 0.3374 | 0.0008 | 0.955 |
| 33 | 3.83 | 0.0489 | 0.1549 | 0.3135 | 0.0011 | 1.02 |
| 34 | 3.86 | 0.0286 | 0.0994 | 0.2035 | 0.0016 | 1.58 |
| 35 | 3.91 | 0.0405 | 0.1338 | 0.2724 | 0.0007 | 1.18 |
| 36 | 3.95 | 0.0713 | 0.2321 | 0.4712 | 0.0011 | 0.683 |
| 37 | 4.05 | 0.0763 | 0.2362 | 0.4769 | 0.0005 | 0.672 |
| 38 | 4.17 | 0.0346 | 0.1147 | 0.2337 | 0.0023 | 1.36 |
| 39 | 4.28 | 0.0441 | 0.1493 | 0.3057 | 0.0021 | 1.05 |
| 40 | 4.36 | 0.0617 | 0.1947 | 0.3948 | 0.0001 | 0.817 |
| 41 | 4.43 | 0.0753 | 0.2403 | 0.4881 | 0.0004 | 0.661 |
| 42 | 4.59 | 0.0552 | 0.1882 | 0.3864 | 0.0004 | 0.844 |
| 43 | 4.68 | 0.0620 | 0.1929 | 0.3903 | 0.0015 | 0.819 |
| 44 | 4.84 | 0.0599 | 0.2046 | 0.4192 | 0.0008 | 0.775 |
| 45 | 4.93 | 0.0566 | 0.1808 | 0.3677 | 0.0006 | 0.877 |
| 46 | 5.02 | 0.0601 | 0.1889 | 0.3840 | 0.0011 | 0.838 |
| 47 | 5.10 | 0.0594 | 0.1922 | 0.3917 | 0.0000 | 0.828 |
| 48 | 5.24 | 0.0570 | 0.1983 | 0.4106 | 0.0012 | 0.798 |
| 49 | 5.47 | 0.0667 | 0.2162 | 0.4418 | 0.0003 | 0.735 |
| 50 | 5.56 | 0.0713 | 0.2241 | 0.4560 | 0.0012 | 0.706 |
| 51 | 5.64 | 0.0649 | 0.2099 | 0.4280 | 0.0011 | 0.754 |
| 52 | 5.73 | 0.0711 | 0.2331 | 0.4781 | 0.0010 | 0.680 |
| 53 | 5.86 | 0.0638 | 0.2067 | 0.4238 | 0.0010 | 0.766 |
| 54 | 5.93 | 0.0702 | 0.2371 | 0.4896 | 0.0034 | 0.662 |
| 55 | 6.25 | 0.0883 | 0.2767 | 0.5659 | 0.0014 | 0.572 |
| 56 | 6.32 | 0.0728 | 0.2327 | 0.4759 | 0.0002 | 0.683 |
| 57 | 6.51 | 0.0665 | 0.2111 | 0.4313 | 0.0000 | 0.754 |
| 58 | 6.72 | 0.0998 | 0.3042 | 0.6186 | 0.0023 | 0.519 |
| 59 | 7.04 | 0.0840 | 0.2814 | 0.5833 | 0.0009 | 0.564 |
| 60 | 7.32 | 0.0733 | 0.2393 | 0.4951 | 0.0022 | 0.659 |
| 61 | 7.51 | 0.0924 | 0.3156 | 0.6624 | 0.0061 | 0.495 |
| 62 | 7.70 | 0.0743 | 0.2596 | 0.5450 | 0.0016 | 0.609 |
| 63 | 8.00 | 0.0880 | 0.2886 | 0.6009 | 0.0006 | 0.550 |
| 64 | 8.16 | 0.0812 | 0.2773 | 0.5914 | 0.0031 | 0.568 |
| 65 | 8.40 | 0.0960 | 0.2878 | 0.5895 | 0.0014 | 0.550 |
| 66 | 8.81 | 0.1118 | 0.3030 | 0.6087 | 0.0023 | 0.521 |
| 67 | 8.90 | 0.1125 | 0.3119 | 0.6291 | 0.0009 | 0.509 |
| 68 | 9.01 | 0.1055 | 0.3194 | 0.6550 | 0.0027 | 0.494 |
| 69 | 9.39 | 0.1229 | 0.3531 | 0.7197 | 0.0016 | 0.449 |
| 70 | 9.62 | 0.0733 | 0.2198 | 0.4535 | 0.0022 | 0.717 |
| 71 | 9.90 | 0.1078 | 0.3044 | 0.6173 | 0.0019 | 0.520 |
| 72 | 10.02 | 0.0889 | 0.2782 | 0.5741 | 0.0020 | 0.568 |
| 73 | 10.14 | 0.1049 | 0.3020 | 0.6173 | 0.0029 | 0.522 |
| 74 | 10.63 | 0.0842 | 0.2441 | 0.4998 | 0.0000 | 0.652 |
| 75 | 10.80 | 0.0877 | 0.2626 | 0.5458 | 0.0020 | 0.601 |
| 76 | 10.97 | 0.0918 | 0.2798 | 0.5810 | 0.0007 | 0.567 |
| 77 | 11.45 | 0.0706 | 0.2197 | 0.4496 | 0.0259 | 0.648 |
| 78 | 11.60 | 0.0926 | 0.2426 | 0.4873 | 0.0058 | 0.641 |
| 79 | 11.75 | 0.0845 | 0.2310 | 0.4653 | 0.0011 | 0.686 |
| 80 | 11.93 | 0.0914 | 0.2375 | 0.4799 | 0.0005 | 0.669 |
| 81 | 12.05 | 0.1149 | 0.4434 | 1.0238 | 0.0091 | 0.352 |
| 82 | 12.46 | 0.1171 | 0.3166 | 0.6446 | 0.0005 | 0.502 |
| 83 | 12.80 | 0.1197 | 0.3082 | 0.6197 | 0.0089 | 0.502 |
| 84 | 12.89 | 0.0887 | 0.2395 | 0.4857 | 0.0028 | 0.657 |
| 85 | 13.27 | 0.1654 | 0.4911 | 1.0126 | 0.0043 | 0.321 |
| 86 | 13.34 | 0.1557 | 0.4433 | 0.9224 | 0.0074 | 0.353 |
| 87 | 13.65 | 0.1560 | 0.3948 | 0.7893 | 0.0086 | 0.395 |
| 88 | 13.84 | 0.0975 | 0.2555 | 0.5110 | 0.0065 | 0.607 |
| 89 | 13.92 | 0.0969 | 0.2488 | 0.5012 | 0.0021 | 0.634 |
| 90 | 14.35 | 0.0901 | 0.2437 | 0.4982 | 0.0079 | 0.633 |
| 91 | 14.64 | 0.1490 | 0.3574 | 0.7142 | 0.0085 | 0.435 |
| 92 | 14.85 | 0.1151 | 0.2714 | 0.5428 | 0.0012 | 0.584 |
| 93 | 15.35 | 0.2594 | 0.6342 | 1.2735 | 0.0139 | 0.246 |
| 94 | 15.58 | 0.1737 | 0.3849 | 0.7518 | 0.0000 | 0.413 |
| 95 | 15.69 | 0.1871 | 0.4491 | 0.9008 | 0.0039 | 0.351 |
| 96 | 15.82 | 0.1535 | 0.3552 | 0.7051 | 0.0059 | 0.441 |
| 97 | 16.14 | 0.1380 | 0.3433 | 0.7016 | 0.0078 | 0.453 |
| 98 | 16.52 | 0.1653 | 0.3723 | 0.7344 | 0.0164 | 0.410 |
| 99 | 16.80 | 0.1024 | 0.2381 | 0.4747 | 0.0089 | 0.644 |
| 100 | 17.36 | 0.1459 | 0.3349 | 0.6640 | 0.0058 | 0.467 |
| 101 | 17.51 | 0.1141 | 0.2448 | 0.4746 | 0.0084 | 0.629 |
| 102 | 17.97 | 0.1132 | 0.2334 | 0.4474 | 0.0000 | 0.682 |
| 103 | 18.79 | 0.1528 | 0.3059 | 0.5893 | 0.0374 | 0.463 |
| 104 | 19.19 | 0.2055 | 0.4051 | 0.7777 | 0.0000 | 0.393 |
| 105 | 20.75 | 0.1079 | 0.2131 | 0.4096 | 0.0231 | 0.674 |
| 106 | 20.96 | 0.1667 | 0.3041 | 0.5626 | 0.0000 | 0.523 |
| 107 | 21.19 | 0.1198 | 0.2238 | 0.4202 | 0.0091 | 0.684 |
| 108 | 21.53 | 0.0895 | 0.1684 | 0.3126 | 0.1354 | 0.524 |
| 109 | 21.66 | 0.3368 | 0.5227 | 0.9224 | 0.0008 | 0.304 |
| 110 | 22.12 | 0.1250 | 0.2145 | 0.3937 | 0.0206 | 0.677 |
| 111 | 22.21 | 0.1400 | 0.2467 | 0.4515 | 0.0089 | 0.623 |
| 112 | 22.64 | 0.1284 | 0.2242 | 0.4088 | 0.0228 | 0.644 |
| 113 | 22.83 | 0.1581 | 0.2716 | 0.4911 | 0.0000 | 0.586 |
| 114 | 23.40 | 0.1223 | 0.2168 | 0.4001 | 0.0468 | 0.604 |
| 115 | 24.14 | 0.2214 | 0.3213 | 0.5498 | 0.1333 | 0.350 |
| 116 | 24.41 | 0.0520 | 0.0995 | 0.1830 | 0.1227 | 0.716 |
| 117 | 24.63 | 0.2427 | 0.3661 | 0.6325 | 0.1511 | 0.308 |
| 118 | 26.22 | 0.2634 | 0.4944 | 0.9124 | 0.0000 | 0.322 |
| 119 | 26.95 | 0.2264 | 0.3506 | 0.6126 | 0.0944 | 0.358 |
| 120 | 27.27 | 0.1453 | 0.3289 | 0.6296 | 0.0000 | 0.484 |
| 121 | 27.65 | 0.1217 | 0.2036 | 0.3642 | 0.0000 | 0.782 |
| 122 | 28.15 | 0.0959 | 0.1900 | 0.3567 | 0.0037 | 0.822 |
| 123 | 28.56 | 0.1483 | 0.2825 | 0.5162 | 0.1637 | 0.357 |
| 124 | 29.05 | 0.2257 | 0.3237 | 0.5449 | 0.0993 | 0.376 |
| 125 | 29.34 | 0.1435 | 0.2151 | 0.3681 | 0.0507 | 0.599 |
| 126 | 29.85 | 0.0736 | 0.1559 | 0.2940 | 0.0378 | 0.822 |
| 127 | 30.06 | 0.1935 | 0.2636 | 0.4326 | 0.0000 | 0.604 |
| 128 | 30.85 | 0.1225 | 0.2268 | 0.4081 | 0.0000 | 0.702 |
| 129 | 31.35 | 0.1014 | 0.1607 | 0.2770 | 0.0101 | 0.932 |
| 130 | 31.79 | 0.0961 | 0.1438 | 0.2425 | 0.0438 | 0.849 |
| 131 | 32.73 | 0.0797 | 0.1562 | 0.2871 | 0.1132 | 0.591 |
| 132 | 34.00 | 0.0901 | 0.1591 | 0.2803 | 0.0000 | 1.00 |

Over the whole mesh at 300 K, with the branches numbered by frequency and the means weighted by heat capacity:

| Branch | Mean THz | Heat capacity (kJ/(m³ K)) | Mean speed (km/s) | Mean width (THz) | Particle conductivity (mW/(m K)) |
| --- | --- | --- | --- | --- | --- |
| 1 | 1.00 | 22.1 | 1.141 | 0.0405 | 106.0 |
| 2 | 1.14 | 22.1 | 1.184 | 0.0392 | 110.7 |
| 3 | 1.32 | 22.1 | 0.852 | 0.0489 | 38.8 |
| 4 | 1.49 | 22.3 | 0.580 | 0.0564 | 13.2 |
| 5 | 1.62 | 22.3 | 0.583 | 0.0689 | 10.3 |
| 6 | 1.73 | 22.3 | 0.477 | 0.0664 | 5.2 |
| 7 | 1.82 | 22.3 | 0.395 | 0.0739 | 3.3 |
| 8 | 1.91 | 22.2 | 0.321 | 0.0689 | 2.1 |
| 9 | 2.00 | 22.2 | 0.366 | 0.0691 | 2.8 |
| 10 | 2.08 | 22.2 | 0.324 | 0.0675 | 2.5 |
| 11 | 2.14 | 22.2 | 0.341 | 0.0633 | 2.7 |
| 12 | 2.21 | 22.2 | 0.311 | 0.0679 | 2.0 |
| 13 | 2.28 | 22.2 | 0.309 | 0.0685 | 2.1 |
| 14 | 2.35 | 22.2 | 0.306 | 0.0675 | 2.0 |
| 15 | 2.43 | 22.1 | 0.292 | 0.0717 | 1.7 |
| 16 | 2.49 | 22.1 | 0.340 | 0.0718 | 2.4 |
| 17 | 2.57 | 22.1 | 0.350 | 0.0734 | 2.5 |
| 18 | 2.66 | 22.1 | 0.307 | 0.0729 | 1.8 |
| 19 | 2.74 | 22.1 | 0.324 | 0.0804 | 2.0 |
| 20 | 2.83 | 22.0 | 0.328 | 0.0810 | 1.8 |
| 21 | 2.90 | 22.0 | 0.347 | 0.0837 | 2.1 |
| 22 | 3.00 | 22.0 | 0.287 | 0.0907 | 1.3 |
| 23 | 3.06 | 22.0 | 0.230 | 0.0899 | 0.9 |
| 24 | 3.12 | 22.0 | 0.224 | 0.0933 | 0.8 |
| 25 | 3.19 | 21.9 | 0.260 | 0.0956 | 1.0 |
| 26 | 3.26 | 21.9 | 0.296 | 0.1058 | 1.3 |
| 27 | 3.33 | 21.9 | 0.282 | 0.1084 | 1.1 |
| 28 | 3.39 | 21.9 | 0.276 | 0.1112 | 0.9 |
| 29 | 3.47 | 21.9 | 0.318 | 0.1149 | 1.3 |
| 30 | 3.55 | 21.8 | 0.345 | 0.1206 | 1.4 |
| 31 | 3.65 | 21.8 | 0.343 | 0.1248 | 1.4 |
| 32 | 3.72 | 21.8 | 0.319 | 0.1201 | 1.2 |
| 33 | 3.80 | 21.7 | 0.285 | 0.1288 | 0.9 |
| 34 | 3.87 | 21.7 | 0.255 | 0.1266 | 0.7 |
| 35 | 3.94 | 21.7 | 0.247 | 0.1304 | 0.7 |
| 36 | 4.02 | 21.7 | 0.272 | 0.1445 | 0.7 |
| 37 | 4.10 | 21.6 | 0.301 | 0.1472 | 0.9 |
| 38 | 4.19 | 21.6 | 0.296 | 0.1509 | 0.8 |
| 39 | 4.28 | 21.6 | 0.315 | 0.1638 | 0.8 |
| 40 | 4.40 | 21.5 | 0.322 | 0.1763 | 0.9 |
| 41 | 4.50 | 21.5 | 0.304 | 0.2011 | 0.7 |
| 42 | 4.61 | 21.4 | 0.281 | 0.1956 | 0.6 |
| 43 | 4.71 | 21.4 | 0.325 | 0.1996 | 0.8 |
| 44 | 4.83 | 21.3 | 0.308 | 0.2011 | 0.7 |
| 45 | 4.96 | 21.3 | 0.349 | 0.2091 | 0.8 |
| 46 | 5.05 | 21.2 | 0.338 | 0.1990 | 0.8 |
| 47 | 5.15 | 21.2 | 0.308 | 0.1972 | 0.7 |
| 48 | 5.27 | 21.1 | 0.386 | 0.1910 | 1.1 |
| 49 | 5.39 | 21.1 | 0.372 | 0.1965 | 1.0 |
| 50 | 5.51 | 21.0 | 0.351 | 0.2065 | 0.8 |
| 51 | 5.60 | 21.0 | 0.314 | 0.2015 | 0.6 |
| 52 | 5.73 | 20.9 | 0.377 | 0.2181 | 0.9 |
| 53 | 5.90 | 20.8 | 0.329 | 0.2220 | 0.6 |
| 54 | 6.04 | 20.8 | 0.400 | 0.2206 | 1.1 |
| 55 | 6.23 | 20.7 | 0.419 | 0.2332 | 1.0 |
| 56 | 6.39 | 20.6 | 0.473 | 0.2453 | 1.3 |
| 57 | 6.61 | 20.4 | 0.423 | 0.3028 | 0.8 |
| 58 | 6.76 | 20.4 | 0.390 | 0.2829 | 0.8 |
| 59 | 7.08 | 20.2 | 0.472 | 0.2798 | 1.1 |
| 60 | 7.31 | 20.0 | 0.465 | 0.2910 | 1.0 |
| 61 | 7.51 | 19.9 | 0.301 | 0.2858 | 0.4 |
| 62 | 7.64 | 19.8 | 0.381 | 0.2739 | 0.8 |
| 63 | 7.96 | 19.6 | 0.443 | 0.2808 | 0.9 |
| 64 | 8.21 | 19.5 | 0.391 | 0.3088 | 0.7 |
| 65 | 8.48 | 19.3 | 0.581 | 0.2800 | 1.4 |
| 66 | 8.81 | 19.1 | 0.407 | 0.2658 | 0.8 |
| 67 | 8.97 | 18.9 | 0.329 | 0.3085 | 0.5 |
| 68 | 9.08 | 18.9 | 0.357 | 0.3126 | 0.7 |
| 69 | 9.33 | 18.7 | 0.521 | 0.2960 | 1.4 |
| 70 | 9.54 | 18.5 | 0.523 | 0.2782 | 1.3 |
| 71 | 9.73 | 18.4 | 0.561 | 0.2890 | 1.3 |
| 72 | 9.94 | 18.2 | 0.504 | 0.2977 | 1.0 |
| 73 | 10.16 | 18.1 | 0.385 | 0.2684 | 0.6 |
| 74 | 10.53 | 17.8 | 0.302 | 0.2799 | 0.3 |
| 75 | 10.94 | 17.5 | 0.607 | 0.2629 | 1.7 |
| 76 | 11.25 | 17.2 | 0.493 | 0.2686 | 1.1 |
| 77 | 11.46 | 17.1 | 0.238 | 0.2552 | 0.2 |
| 78 | 11.64 | 16.9 | 0.320 | 0.2731 | 0.4 |
| 79 | 11.83 | 16.8 | 0.287 | 0.2652 | 0.3 |
| 80 | 12.02 | 16.6 | 0.296 | 0.3304 | 0.3 |
| 81 | 12.16 | 16.5 | 0.351 | 0.2993 | 0.5 |
| 82 | 12.56 | 16.2 | 0.355 | 0.3468 | 0.4 |
| 83 | 12.82 | 16.0 | 0.245 | 0.2740 | 0.2 |
| 84 | 12.94 | 15.9 | 0.203 | 0.2486 | 0.2 |
| 85 | 13.31 | 15.6 | 0.302 | 0.4739 | 0.2 |
| 86 | 13.43 | 15.5 | 0.253 | 0.4392 | 0.2 |
| 87 | 13.62 | 15.3 | 0.379 | 0.4004 | 0.3 |
| 88 | 13.80 | 15.2 | 0.300 | 0.2944 | 0.3 |
| 89 | 14.07 | 14.9 | 0.457 | 0.3290 | 0.6 |
| 90 | 14.37 | 14.7 | 0.278 | 0.2866 | 0.3 |
| 91 | 14.67 | 14.4 | 0.261 | 0.2996 | 0.2 |
| 92 | 14.94 | 14.2 | 0.372 | 0.3275 | 0.4 |
| 93 | 15.32 | 13.9 | 0.233 | 0.5467 | 0.1 |
| 94 | 15.46 | 13.8 | 0.239 | 0.4398 | 0.1 |
| 95 | 15.75 | 13.6 | 0.297 | 0.3655 | 0.2 |
| 96 | 15.90 | 13.4 | 0.343 | 0.3679 | 0.3 |
| 97 | 16.12 | 13.2 | 0.435 | 0.3278 | 0.5 |
| 98 | 16.50 | 12.9 | 0.410 | 0.3453 | 0.4 |
| 99 | 16.82 | 12.7 | 0.229 | 0.3076 | 0.1 |
| 100 | 17.32 | 12.3 | 0.427 | 0.3652 | 0.4 |
| 101 | 17.61 | 12.0 | 0.500 | 0.3057 | 0.8 |
| 102 | 18.05 | 11.7 | 0.223 | 0.3133 | 0.1 |
| 103 | 18.66 | 11.2 | 0.545 | 0.3376 | 0.7 |
| 104 | 19.37 | 10.7 | 0.368 | 0.3816 | 0.2 |
| 105 | 20.72 | 9.6 | 0.483 | 0.2479 | 0.6 |
| 106 | 21.04 | 9.4 | 0.245 | 0.3376 | 0.1 |
| 107 | 21.29 | 9.2 | 0.329 | 0.2602 | 0.2 |
| 108 | 21.56 | 9.0 | 0.191 | 0.3573 | 0.1 |
| 109 | 21.78 | 8.9 | 0.408 | 0.2790 | 0.4 |
| 110 | 22.13 | 8.6 | 0.375 | 0.2645 | 0.3 |
| 111 | 22.40 | 8.5 | 0.532 | 0.2733 | 0.6 |
| 112 | 22.63 | 8.3 | 0.442 | 0.2789 | 0.4 |
| 113 | 23.01 | 8.1 | 0.694 | 0.2660 | 0.9 |
| 114 | 23.30 | 7.9 | 0.434 | 0.2855 | 0.4 |
| 115 | 24.18 | 7.3 | 0.139 | 0.6089 | 0.0 |
| 116 | 24.44 | 7.2 | 0.183 | 0.2793 | 0.1 |
| 117 | 24.65 | 7.0 | 0.101 | 0.5548 | 0.0 |
| 118 | 26.26 | 6.1 | 0.168 | 0.7954 | 0.0 |
| 119 | 26.92 | 5.8 | 0.128 | 0.4081 | 0.0 |
| 120 | 27.38 | 5.5 | 0.360 | 0.5254 | 0.1 |
| 121 | 27.92 | 5.3 | 0.597 | 0.2361 | 0.6 |
| 122 | 28.36 | 5.0 | 0.469 | 0.2215 | 0.3 |
| 123 | 28.60 | 4.9 | 0.363 | 0.4275 | 0.2 |
| 124 | 29.04 | 4.7 | 0.271 | 0.3330 | 0.1 |
| 125 | 29.24 | 4.7 | 0.482 | 0.2561 | 0.3 |
| 126 | 29.92 | 4.4 | 0.330 | 0.2504 | 0.1 |
| 127 | 30.24 | 4.2 | 0.528 | 0.3159 | 0.3 |
| 128 | 30.93 | 4.0 | 0.224 | 0.4015 | 0.0 |
| 129 | 31.59 | 3.7 | 0.670 | 0.2032 | 0.6 |
| 130 | 32.01 | 3.6 | 0.476 | 0.2539 | 0.3 |
| 131 | 32.82 | 3.3 | 0.584 | 0.2733 | 0.4 |
| 132 | 34.13 | 2.9 | 0.447 | 0.3396 | 0.2 |

The heat capacity comes to 2.18 MJ/(m³ K), and the last column to 0.385 W/(m K). The mean mode moves at 0.38 km/s and has a width of 0.21 THz, against a mean spacing between branches of 34.31/132 = 0.26 THz. Weighted by the particle conductivity, the median speed is 1.70 km/s, the median lifetime 5.6 ps and the median mean free path 9.9 nm.

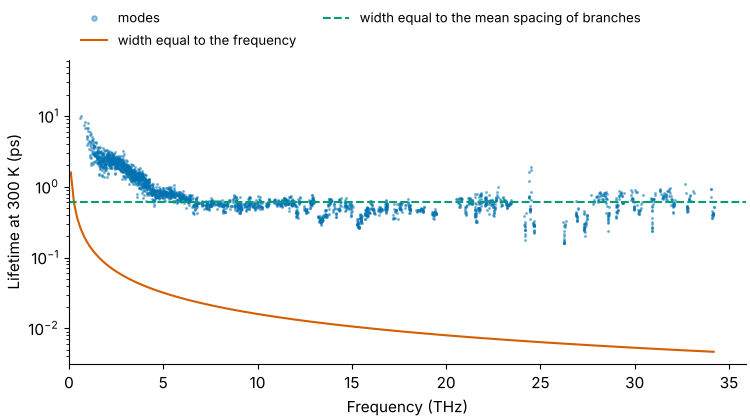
The lifetimes at 300 K of 2,500 modes of S11, picked at random from the mesh's distinct wave vectors. Modes below the dashed line overlap their neighbours, as do some above it where branches crowd. Below the solid line a mode would hardly oscillate, and none of those drawn lies there.

#### The conductivity

Conductivities are in W/(m K). x, y and z are the Cartesian axes in which the conventional cell's unit vectors are a = (1.000, 0.000, 0.000), b = (0.278, 0.961, 0.000), c = (0.002, 0.311, 0.950).

| T (K) | xx | yy | zz | yz | xz | xy | Mean as particles | Mean between branches | Mean in total | Width ÷ frequency, capped at 100%, mean by heat capacity |
| --- | --- | --- | --- | --- | --- | --- | --- | --- | --- | --- |
| 50 | 2.980 | 3.502 | 2.504 | −0.291 | 0.027 | −0.532 | 2.955 | 0.040 | 2.995 | 0.4% |
| 100 | 1.274 | 1.568 | 1.147 | −0.148 | −0.001 | −0.185 | 1.187 | 0.142 | 1.330 | 1.0% |
| 150 | 0.929 | 1.177 | 0.873 | −0.122 | −0.005 | −0.106 | 0.764 | 0.229 | 0.993 | 1.6% |
| 200 | 0.796 | 1.034 | 0.776 | −0.115 | −0.008 | −0.070 | 0.570 | 0.298 | 0.869 | 2.1% |
| 300 | 0.698 | 0.935 | 0.719 | −0.116 | −0.013 | −0.037 | 0.385 | 0.399 | 0.784 | 3.0% |
| 400 | 0.666 | 0.905 | 0.712 | −0.121 | −0.016 | −0.021 | 0.294 | 0.467 | 0.761 | 3.9% |
| 500 | 0.654 | 0.895 | 0.718 | −0.125 | −0.019 | −0.012 | 0.239 | 0.517 | 0.756 | 4.8% |
| 600 | 0.649 | 0.892 | 0.728 | −0.129 | −0.020 | −0.007 | 0.201 | 0.555 | 0.756 | 5.7% |
| 750 | 0.648 | 0.893 | 0.744 | −0.132 | −0.022 | −0.003 | 0.163 | 0.599 | 0.762 | 7.0% |
| 900 | 0.651 | 0.896 | 0.760 | −0.135 | −0.023 | 0.000 | 0.137 | 0.633 | 0.769 | 8.3% |

At 300 K the principal values are 0.652, 0.711 and 0.988, and the terms between branches give 51% of the mean. From 300 to 600 K the mean goes as T to the power −0.05, where particles with a classical heat capacity would give −1. The value at 50 K hangs on few modes, and is the least sure.

With the heat capacity C, the mean conductivity gives the diffusivity κ/C, which sets how fast a change of temperature spreads, and the effusivity √(κC), which sets how much heat a surface takes up.

| T (K) | κ (W/(m K)) | C (MJ/(m³ K)) | Diffusivity (mm²/s) | Effusivity (W √s/(m² K)) |
| --- | --- | --- | --- | --- |
| 100 | 1.33 | 1.14 | 1.17 | 1230 |
| 300 | 0.784 | 2.18 | 0.360 | 1310 |
| 600 | 0.756 | 2.67 | 0.283 | 1420 |

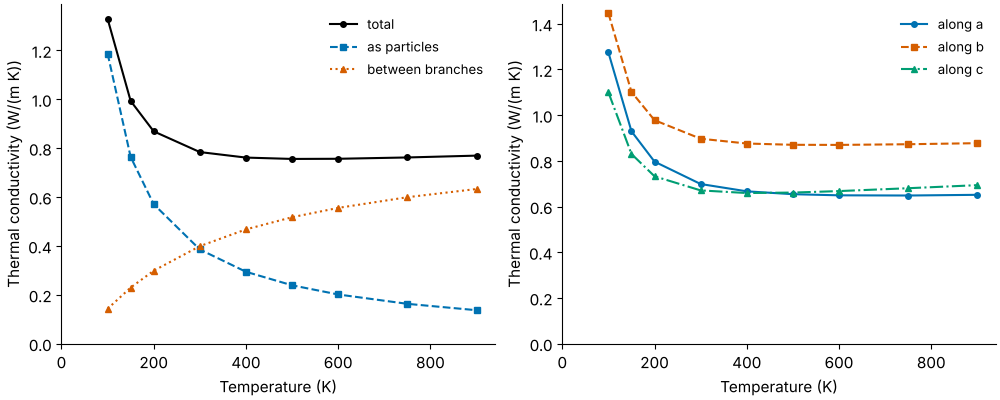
The lattice's thermal conductivity of S11, from the first run (on a mesh, with Lorentzian lines), as the mean over directions with its two parts (left), and in total along the conventional cell's axes (right).

#### Which phonons carry it

| Frequency (THz) | Particle conductivity at 300 K (mW/(m K)) |
| --- | --- |
| 0.00 to 1.71 | 280.7 |
| 1.71 to 3.43 | 44.2 |
| 3.43 to 5.14 | 16.2 |
| 5.14 to 6.86 | 10.4 |
| 6.86 to 8.57 | 5.9 |
| 8.57 to 10.29 | 8.0 |
| 10.29 to 12.00 | 4.2 |
| 12.00 to 13.72 | 2.2 |
| 13.72 to 15.43 | 1.9 |
| 15.43 to 17.14 | 1.6 |
| 17.14 to 18.86 | 2.0 |
| 18.86 to 20.57 | 0.3 |
| 20.57 to 22.29 | 1.7 |
| 22.29 to 24.00 | 2.2 |
| 24.00 to 25.72 | 0.1 |
| 25.72 to 27.43 | 0.1 |
| 27.43 to 29.15 | 1.2 |
| 29.15 to 30.86 | 0.7 |
| 30.86 to 32.57 | 0.9 |
| 32.57 to 34.29 | 0.6 |

| Mean free path up to (nm) | Share of the particle conductivity |
| --- | --- |
| 0.12 | 0.4% |
| 0.24 | 3.0% |
| 0.48 | 11.6% |
| 0.96 | 21.3% |
| 1.9 | 29.3% |
| 3.9 | 34.4% |
| 7.7 | 44.2% |
| 15 | 61.4% |
| 31 | 86.4% |

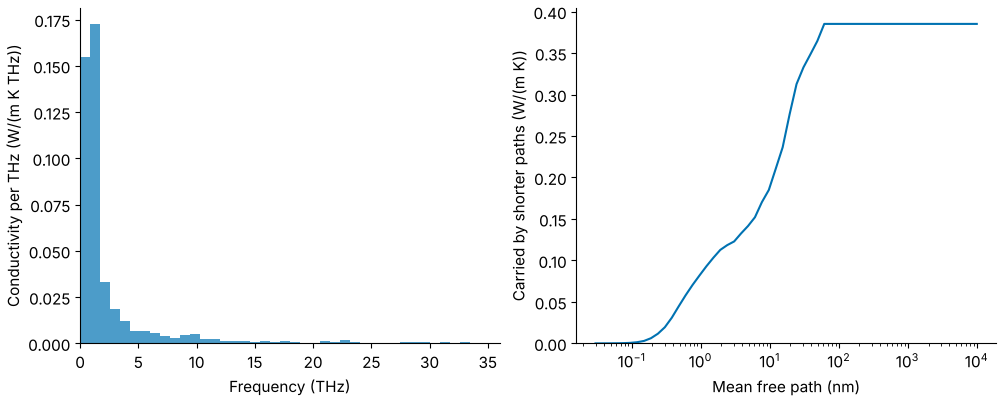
Which phonons of S11 carry the particle part of the conductivity at 300 K, by frequency (left) and accumulated over mean free path (right). Half of it comes from under 1.0 THz, and half from paths shorter than 9.9 nm.

Walls a distance L apart add a rate of about v/L to each mode. This is the mean conductivity with them, taking the terms between branches as unchanged, beside that of an isotopically pure crystal.

| T (K) | Large crystal | L = 10 nm | L = 30 nm | L = 100 nm | L = 1,000 nm | No isotopes |
| --- | --- | --- | --- | --- | --- | --- |
| 100 | 1.33 | 0.507 | 0.716 | 0.973 | 1.27 | 1.34 |
| 300 | 0.784 | 0.615 | 0.683 | 0.740 | 0.778 | 0.786 |
| 600 | 0.756 | 0.695 | 0.725 | 0.744 | 0.755 | 0.758 |

#### Convergence

At 300 K, as means over directions in W/(m K):

| Run | Wave vectors | Range of the constants (Å) | As particles | Between branches | Total |
| --- | --- | --- | --- | --- | --- |
| Main | 90 | 5.33 | 0.385 | 0.399 | 0.784 |
| Coarser mesh | 48 | 5.33 | 0.341 | 0.401 | 0.741 |
| Coarser mesh and shorter range | 48 | 4.36 | 0.317 | 0.403 | 0.720 |

The bar below also uses the test against r²SCAN+rVV10 that was made for the thermal expansion, in which the potential's harmonic forces were 1.01 times DFT's, and its anharmonic ones 1.01 times.

The runs' differences give an error bar on the mean at 300 K. Where the finer mesh gives more, what a mesh misses is taken to go as its spacing. The particle part goes as the harmonic constants to the power 3.5, over the square of the cubic ones, and the coherence roughly as the root of the harmonic ones. Scaling each set to match DFT's forces gives the last two rows.

| Source | Arithmetic | Change (W/(m K)) |
| --- | --- | --- |
| Mesh, carried on to an endless one | (0.784 − 0.741)/(∛(90/48) − 1) | 0.184 |
| Range of the constants | 0.720 − 0.741 | −0.021 |
| The potential against DFT, in the particle part | 0.385 × (1.01²/1.01^3.5 − 1) | −0.006 |
| The potential against DFT, in the coherence | 0.399 × (1/√1.01 − 1) | −0.002 |

The root of the sum of their squares is 0.185 W/(m K).

A finite mesh misses the longest sound waves, and relaxation times treat collisions that keep the crystal momentum as if they resisted the flow. Both tend to make the value too low, and leaving out four-phonon scattering and defects makes it too high.

### The polymorph's values

At 300 K the mean is 0.78 ± 0.19 W/(m K). That bar is the mean's alone, and covers the mesh and the range of the third-order constants, and the potential's difference from DFT. It doesn't cover the harmonic supercell's size, four-phonon scattering, the shift of frequencies with temperature or defects, which may matter more.

At 300 K S11 conducts 0.698, 0.897 and 0.671 W/(m K) along its conventional axes a, b and c. Half of its particle part comes from mean free paths under 9.9 nm, and grains of 30 nm would bring the mean down to 0.683 W/(m K).

No separate long-range electric term is added to the phonons, so the splitting of longitudinal from transverse optical modes is missing at Γ and rough near it. The values are for a perfect crystal, and assume that the phase survives at each temperature.



## Powder patterns and thermal motion of polymorph S11

DFT here is VASP in r²SCAN+rVV10.

The phonons here are calculated in the learned interatomic potential that was used for the structure search.

A powder pattern is how a laboratory would recognise the phase. The lines' places follow from the cell by Bragg's law, λ = 2d sin θ, and their strengths from the structure factor F = Σ f·exp(−2π² g·U·g)·exp(2πi g·r), summed over the atoms. Here g is the reciprocal vector of length 1/d, r an atom's place, U its tensor of mean square displacements, and f its scattering strength. For X-rays f starts at the atomic number and falls with sin θ/λ, and for neutrons it's a fixed length, which doesn't grow with the atomic number. Both come from standard tables for neutral, natural atoms. The wavelength is set to λ = 1.5406 Å (copper Kα₁) throughout.

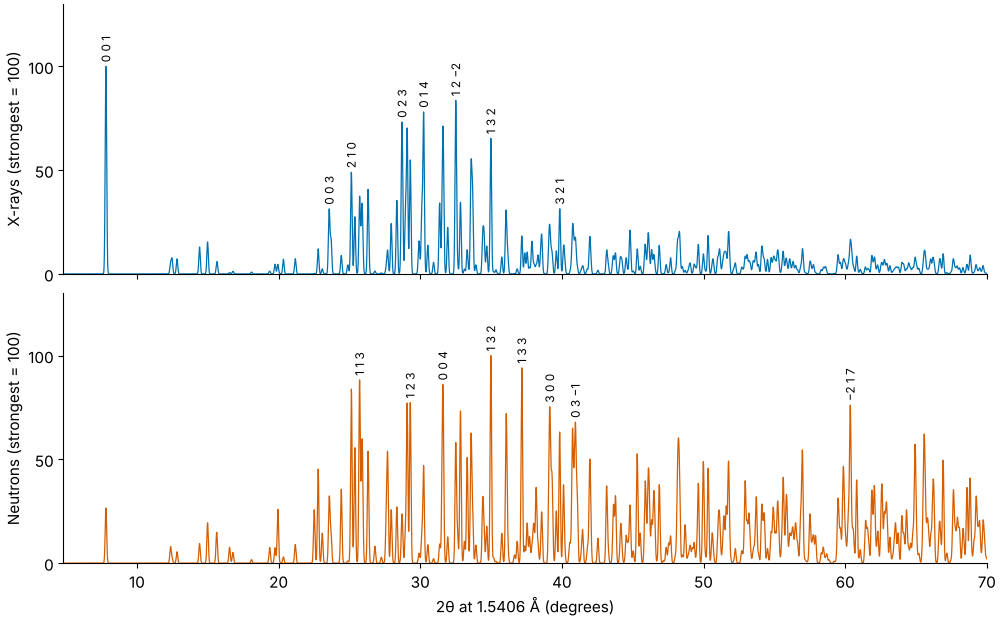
The calculated powder pattern of S11, for X-rays (top) and neutrons (bottom). Lines are given a full width of 0.12°, and some strong peaks are labelled, in the conventional cell of S11, by the reflection that adds the most at their top.

### Polymorph S11

DFT's static cell, in P1, has a = 7.163, b = 7.790 and c = 11.801 Å, with α = 73.5°, β = 90.0° and γ = 73.6°. The thermal strain comes from the learned potential's phonons in twelve strained cells. To first order it is the elastic compliance times Σ E·γ/V, where E is a mode's energy with its zero-point part, γ its Grüneisen tensor and V the volume. At 300 K that gives 0.71%, 0.35% and 0.56% along a, b and c. The cell then has a = 7.214, b = 7.817 and c = 11.866 Å, with α = 73.1°, β = 90.0° and γ = 73.7°, which is 1.5% larger in volume. The fractional coordinates are left as DFT's.

#### Thermal motion

An atom of mass m has U = Σ E·e·e*/(m·ω²), averaged over the mesh's wave vectors and summed over the branches, where E is a mode's energy with its zero-point part and e the atom's part of its eigenvector. These come from the learned potential's harmonic phonons, on a mesh of 8×8×6. A finite mesh misses a little of the longest waves' motion. At 300 K the distinct sites have the following, in Å², with B = 8π²U for the mean.

| Element and Wyckoff letter | x | y | z | Least U | Middle | Greatest | Mean U | B |
| --- | --- | --- | --- | --- | --- | --- | --- | --- |
| O a | 0.5853 | 0.4092 | 0.8350 | 0.0079 | 0.0129 | 0.0251 | 0.0153 | 1.21 |
| O a | 0.5020 | 0.0780 | 0.9039 | 0.0063 | 0.0120 | 0.0242 | 0.0142 | 1.12 |
| O a | 0.4512 | 0.2020 | 0.5214 | 0.0088 | 0.0139 | 0.0197 | 0.0142 | 1.12 |
| O a | 0.0750 | 0.3488 | 0.5407 | 0.0069 | 0.0113 | 0.0203 | 0.0129 | 1.02 |
| O a | 0.3505 | 0.3293 | 0.6993 | 0.0082 | 0.0113 | 0.0217 | 0.0137 | 1.08 |
| O a | 0.2724 | 0.0180 | 0.6888 | 0.0066 | 0.0088 | 0.0186 | 0.0113 | 0.89 |
| O a | 0.0101 | 0.5703 | 0.2947 | 0.0102 | 0.0167 | 0.0221 | 0.0163 | 1.29 |
| O a | 0.2434 | 0.2272 | 0.3026 | 0.0096 | 0.0147 | 0.0180 | 0.0141 | 1.11 |
| O a | 0.9163 | 0.5614 | 0.7179 | 0.0089 | 0.0100 | 0.0132 | 0.0107 | 0.85 |
| O a | 0.8954 | 0.6255 | 0.9240 | 0.0076 | 0.0109 | 0.0142 | 0.0109 | 0.86 |
| O a | 0.2117 | 0.5009 | 0.1202 | 0.0098 | 0.0183 | 0.0236 | 0.0172 | 1.36 |
| O a | 0.2264 | 0.3848 | 0.8937 | 0.0065 | 0.0088 | 0.0167 | 0.0107 | 0.84 |
| O a | 0.2901 | 0.7200 | 0.4153 | 0.0094 | 0.0139 | 0.0212 | 0.0148 | 1.17 |
| O a | 0.6724 | 0.5536 | 0.4091 | 0.0093 | 0.0112 | 0.0252 | 0.0152 | 1.20 |
| O a | 0.4219 | 0.7609 | 0.9762 | 0.0086 | 0.0119 | 0.0190 | 0.0132 | 1.04 |
| O a | 0.2900 | 0.0031 | 0.0949 | 0.0082 | 0.0124 | 0.0244 | 0.0150 | 1.19 |
| O a | 0.5573 | 0.7910 | 0.5313 | 0.0112 | 0.0117 | 0.0282 | 0.0170 | 1.35 |
| O a | 0.6845 | 0.8445 | 0.1013 | 0.0089 | 0.0124 | 0.0157 | 0.0123 | 0.97 |
| O a | 0.9378 | 0.0520 | 0.7999 | 0.0087 | 0.0122 | 0.0214 | 0.0141 | 1.11 |
| O a | 0.1603 | 0.7312 | 0.7804 | 0.0059 | 0.0103 | 0.0189 | 0.0117 | 0.92 |
| O a | 0.8539 | 0.1470 | 0.0878 | 0.0111 | 0.0126 | 0.0269 | 0.0168 | 1.33 |
| O a | 0.6600 | 0.3348 | 0.2264 | 0.0088 | 0.0124 | 0.0262 | 0.0158 | 1.25 |
| O a | 0.9631 | 0.9747 | 0.5848 | 0.0090 | 0.0132 | 0.0150 | 0.0124 | 0.98 |
| O a | 0.8626 | 0.9887 | 0.3204 | 0.0077 | 0.0162 | 0.0423 | 0.0221 | 1.74 |
| Si a | 0.0696 | 0.9569 | 0.7114 | 0.0061 | 0.0078 | 0.0101 | 0.0080 | 0.63 |
| Si a | 0.2804 | 0.2301 | 0.6105 | 0.0062 | 0.0076 | 0.0088 | 0.0076 | 0.60 |
| Si a | 0.4290 | 0.3012 | 0.8344 | 0.0061 | 0.0078 | 0.0087 | 0.0075 | 0.59 |
| Si a | 0.0449 | 0.5711 | 0.8272 | 0.0057 | 0.0073 | 0.0085 | 0.0072 | 0.57 |
| Si a | 0.4754 | 0.9196 | 0.0231 | 0.0066 | 0.0082 | 0.0097 | 0.0082 | 0.65 |
| Cu a | 0.7002 | 0.0788 | 0.5726 | 0.0093 | 0.0149 | 0.0173 | 0.0139 | 1.09 |
| Cu a | 0.8786 | 0.3147 | 0.7663 | 0.0087 | 0.0172 | 0.0273 | 0.0178 | 1.40 |
| Cu a | 0.5387 | 0.5375 | 0.0959 | 0.0085 | 0.0145 | 0.0210 | 0.0147 | 1.16 |
| Cu a | 0.2204 | 0.2621 | 0.0940 | 0.0122 | 0.0178 | 0.0264 | 0.0188 | 1.48 |
| Cu a | 0.6708 | 0.6944 | 0.2515 | 0.0095 | 0.0159 | 0.0176 | 0.0144 | 1.13 |
| Cu a | 0.3085 | 0.8753 | 0.2600 | 0.0117 | 0.0167 | 0.0189 | 0.0158 | 1.25 |
| Cu a | 0.4247 | 0.0269 | 0.4161 | 0.0094 | 0.0174 | 0.0214 | 0.0161 | 1.27 |
| Cu a | 0.8591 | 0.3924 | 0.0115 | 0.0090 | 0.0142 | 0.0241 | 0.0158 | 1.24 |
| Se a | 0.2431 | 0.4642 | 0.2712 | 0.0098 | 0.0106 | 0.0112 | 0.0105 | 0.83 |
| Se a | 0.5007 | 0.6015 | 0.5067 | 0.0082 | 0.0100 | 0.0118 | 0.0100 | 0.79 |
| Se a | 0.7004 | 0.1178 | 0.2006 | 0.0084 | 0.0104 | 0.0135 | 0.0107 | 0.85 |
| Sr a | 0.5656 | 0.7292 | 0.7875 | 0.0085 | 0.0119 | 0.0130 | 0.0111 | 0.88 |
| Sr a | 0.9247 | 0.2569 | 0.3914 | 0.0087 | 0.0101 | 0.0127 | 0.0105 | 0.83 |
| Sr a | 0.9501 | 0.6894 | 0.4926 | 0.0072 | 0.0103 | 0.0123 | 0.0099 | 0.78 |
| Sr a | 0.0051 | 0.8544 | 0.0155 | 0.0107 | 0.0130 | 0.0138 | 0.0125 | 0.99 |

| T (K) | Mean U of O | Mean U of Si | Mean U of Cu | Mean U of Se | Mean U of Sr |
| --- | --- | --- | --- | --- | --- |
| 0 | 0.0039 | 0.0019 | 0.0027 | 0.0017 | 0.0019 |
| 100 | 0.0062 | 0.0033 | 0.0058 | 0.0038 | 0.0041 |
| 200 | 0.0100 | 0.0054 | 0.0108 | 0.0071 | 0.0075 |
| 300 | 0.0143 | 0.0077 | 0.0159 | 0.0104 | 0.0110 |
| 400 | 0.0186 | 0.0100 | 0.0211 | 0.0138 | 0.0146 |
| 600 | 0.0274 | 0.0148 | 0.0315 | 0.0206 | 0.0218 |
| 900 | 0.0407 | 0.0220 | 0.0471 | 0.0308 | 0.0326 |

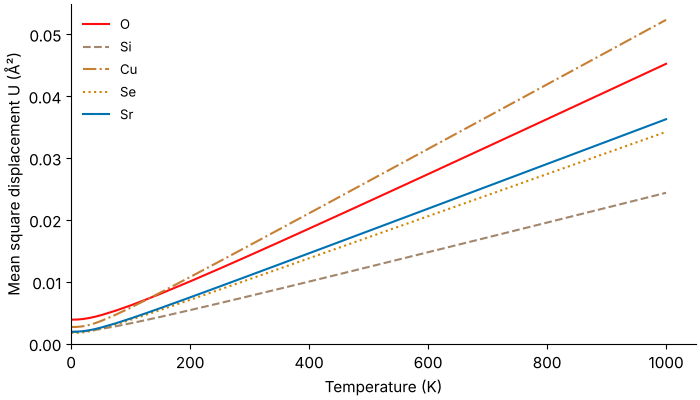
The harmonic mean square displacement along one direction in S11, averaged over directions and over each element's atoms. What remains at 0 K is zero-point motion.

#### The strongest X-ray line, worked through

For 0 0 1, d = 11.3098 Å, so 2θ = 7.81° and sin θ/λ = 0.0442 per Å. Each element's sum is over its atoms in the calculated cell of 44, and holds their phases and thermal factors.

| Element | f (electrons) | Sum, real part | Imaginary part |
| --- | --- | --- | --- |
| O | 7.84 | 0.430 | −1.321 |
| Si | 13.55 | 0.952 | −3.209 |
| Cu | 28.57 | 0.917 | 2.258 |
| Se | 33.43 | −0.825 | 1.898 |
| Sr | 37.05 | −0.546 | −0.198 |

Adding f times each sum gives |F| = 67.0 electrons. The line's strength is |F|² times the number of equivalent reflections, 2, times the Lorentz and polarisation factor (1 + cos²2θ)/(sin²θ·cos θ) = 428.2. Neutrons have the same form without the factor 1 + cos²2θ.

#### Lines

From 2θ = 3.1° to 70°, 488 distinct reflections reach 1% of the strongest for X-rays or for neutrons. These are the 150 strongest. Reflections that overlap are listed apart.

| h k l | d (Å) | 2θ (°) | Equivalents | X-ray F (electrons) | X-ray strength (strongest = 100) | Neutron F (fm) | Neutron strength (strongest = 100) |
| --- | --- | --- | --- | --- | --- | --- | --- |
| 0 0 1 | 11.3098 | 7.81 | 2 | 67.0 | 100.0 | 10.7 | 27.4 |
| 1 1 0 | 5.9068 | 14.99 | 2 | 50.9 | 15.4 | 17.4 | 20.1 |
| 1 0 1 | 5.6655 | 15.63 | 2 | 22.3 | 2.7 | 15.3 | 14.3 |
| −1 1 1 | 4.4469 | 19.95 | 2 | 37.2 | 4.6 | 26.6 | 26.8 |
| −1 1 2 | 3.9456 | 22.52 | 2 | 9.4 | 0.2 | 29.8 | 26.6 |
| 0 1 −2 | 3.8982 | 22.79 | 2 | 69.3 | 12.1 | 40.0 | 46.8 |
| 0 1 3 | 3.8498 | 23.08 | 2 | 31.8 | 2.5 | 22.9 | 14.9 |
| 0 0 3 | 3.7699 | 23.58 | 2 | 74.0 | 12.8 | 22.2 | 13.5 |
| 0 2 1 | 3.7501 | 23.71 | 2 | 82.6 | 15.8 | 22.8 | 14.1 |
| 1 2 0 | 3.6413 | 24.43 | 2 | 63.9 | 8.9 | 37.9 | 36.7 |
| 2 1 0 | 3.5393 | 25.14 | 2 | 147.5 | 44.6 | 58.4 | 82.6 |
| 1 2 2 | 3.5060 | 25.38 | 2 | 117.1 | 27.5 | 49.2 | 57.4 |
| 1 1 3 | 3.4612 | 25.72 | 2 | 136.3 | 36.3 | 62.3 | 89.8 |
| 1 0 −3 | 3.4403 | 25.88 | 2 | 88.1 | 15.0 | 34.7 | 27.5 |
| 2 1 1 | 3.4348 | 25.92 | 2 | 99.5 | 19.0 | 40.1 | 36.6 |
| 2 0 −1 | 3.3834 | 26.32 | 2 | 148.0 | 40.8 | 50.1 | 55.7 |
| 1 2 −1 | 3.2291 | 27.60 | 2 | 41.9 | 2.9 | 32.1 | 20.8 |
| 2 0 1 | 3.2181 | 27.70 | 2 | 81.1 | 11.0 | 50.6 | 51.6 |
| 1 0 3 | 3.1895 | 27.95 | 2 | 121.8 | 24.3 | 36.7 | 26.6 |
| 0 2 −1 | 3.1458 | 28.35 | 2 | 149.4 | 35.5 | 38.1 | 28.0 |
| 1 −1 2 | 3.1101 | 28.68 | 2 | 124.2 | 23.9 | 19.5 | 7.2 |
| 0 2 3 | 3.1052 | 28.73 | 2 | 189.9 | 55.7 | 32.1 | 19.3 |
| 2 1 2 | 3.0811 | 28.96 | 2 | 139.3 | 29.5 | 28.5 | 15.0 |
| 2 0 −2 | 3.0685 | 29.08 | 2 | 213.4 | 68.5 | 65.5 | 78.8 |
| 1 2 3 | 3.0461 | 29.30 | 2 | 192.6 | 54.9 | 66.5 | 79.9 |
| −1 2 1 | 2.9654 | 30.11 | 2 | 145.8 | 29.7 | 28.7 | 14.1 |
| 1 1 −3 | 2.9543 | 30.23 | 2 | 124.9 | 21.6 | 31.2 | 16.5 |
| 0 1 4 | 2.9525 | 30.25 | 2 | 184.7 | 47.2 | 41.1 | 28.8 |
| 2 1 −2 | 2.9252 | 30.54 | 2 | 101.0 | 13.8 | 23.4 | 9.2 |
| 1 −2 0 | 2.8494 | 31.37 | 2 | 156.7 | 31.4 | 18.9 | 5.7 |
| 2 0 2 | 2.8328 | 31.56 | 2 | 155.3 | 30.5 | 54.1 | 45.9 |
| 0 0 4 | 2.8274 | 31.62 | 2 | 169.6 | 36.2 | 54.3 | 46.1 |
| 2 2 2 | 2.8263 | 31.63 | 2 | 122.9 | 19.0 | 31.9 | 15.9 |
| 2 −1 0 | 2.7997 | 31.94 | 2 | 134.8 | 22.4 | 29.1 | 13.0 |
| 1 2 −2 | 2.7521 | 32.51 | 2 | 264.6 | 82.9 | 63.1 | 59.2 |
| 1 1 4 | 2.7419 | 32.63 | 2 | 36.5 | 1.6 | 30.8 | 14.0 |
| −2 1 2 | 2.7249 | 32.84 | 2 | 172.7 | 34.5 | 72.0 | 75.7 |
| −1 1 4 | 2.6873 | 33.31 | 2 | 101.8 | 11.6 | 60.7 | 52.4 |
| 2 0 −3 | 2.6660 | 33.59 | 2 | 212.9 | 50.0 | 66.4 | 61.6 |
| 2 1 3 | 2.6580 | 33.69 | 2 | 177.0 | 34.3 | 40.0 | 22.3 |
| 2 −1 1 | 2.6039 | 34.41 | 2 | 131.1 | 18.0 | 47.6 | 30.4 |
| 1 −2 1 | 2.5971 | 34.51 | 2 | 128.7 | 17.2 | 31.2 | 12.9 |
| 1 2 4 | 2.5834 | 34.70 | 2 | 114.2 | 13.4 | 37.3 | 18.3 |
| 1 3 2 | 2.5627 | 34.99 | 2 | 249.3 | 62.7 | 87.8 | 100.0 |
| 2 1 −3 | 2.5091 | 35.76 | 2 | 92.2 | 8.2 | 34.5 | 14.8 |
| 1 3 0 | 2.4899 | 36.04 | 2 | 128.5 | 15.6 | 41.3 | 21.0 |
| −2 1 3 | 2.4870 | 36.09 | 2 | 88.4 | 7.4 | 62.7 | 48.2 |
| 1 3 3 | 2.4168 | 37.17 | 2 | 143.9 | 18.3 | 91.5 | 97.2 |
| 0 1 −4 | 2.3932 | 37.55 | 2 | 105.4 | 9.6 | 39.8 | 18.1 |
| 0 3 0 | 2.3831 | 37.72 | 2 | 60.7 | 3.2 | 34.1 | 13.1 |
| 0 1 5 | 2.3730 | 37.88 | 2 | 134.9 | 15.4 | 26.6 | 7.9 |
| 2 3 1 | 2.3665 | 37.99 | 2 | 56.6 | 2.7 | 34.9 | 13.6 |
| 3 1 1 | 2.3551 | 38.18 | 2 | 70.0 | 4.1 | 57.8 | 37.0 |
| 1 2 −3 | 2.3326 | 38.57 | 2 | 132.1 | 14.2 | 43.9 | 20.9 |
| 2 3 0 | 2.3027 | 39.09 | 2 | 136.0 | 14.6 | 54.2 | 31.2 |
| 1 −2 2 | 2.3003 | 39.13 | 2 | 38.9 | 1.2 | 36.7 | 14.3 |
| 3 0 0 | 2.2983 | 39.16 | 2 | 139.2 | 15.3 | 66.0 | 46.0 |
| 3 0 −1 | 2.2928 | 39.26 | 2 | 95.8 | 7.2 | 48.8 | 25.1 |
| 2 0 −4 | 2.2893 | 39.33 | 2 | 87.2 | 5.9 | 51.4 | 27.7 |
| 2 1 4 | 2.2740 | 39.60 | 2 | 86.3 | 5.7 | 39.2 | 16.0 |
| 3 2 1 | 2.2605 | 39.85 | 2 | 171.8 | 22.4 | 77.0 | 60.8 |
| 1 1 5 | 2.2462 | 40.11 | 2 | 65.1 | 3.2 | 57.6 | 33.6 |
| −2 1 4 | 2.2123 | 40.75 | 2 | 156.6 | 17.7 | 73.8 | 53.6 |
| 3 1 −2 | 2.2060 | 40.88 | 2 | 79.5 | 4.5 | 38.1 | 14.2 |
| 1 3 4 | 2.2045 | 40.90 | 2 | 65.5 | 3.1 | 38.6 | 14.6 |
| 0 3 −1 | 2.2014 | 40.97 | 2 | 137.4 | 13.5 | 72.1 | 50.7 |
| 1 2 5 | 2.1952 | 41.09 | 2 | 65.7 | 3.1 | 55.9 | 30.3 |
| −1 3 1 | 2.1517 | 41.95 | 2 | 104.5 | 7.4 | 56.9 | 30.3 |
| 1 −1 4 | 2.1478 | 42.03 | 2 | 90.6 | 5.5 | 39.6 | 14.6 |
| 1 0 5 | 2.0943 | 43.16 | 2 | 131.3 | 10.9 | 64.0 | 36.4 |
| 1 3 −2 | 2.0722 | 43.64 | 2 | 86.2 | 4.6 | 50.4 | 22.1 |
| 3 0 2 | 2.0655 | 43.79 | 2 | 78.8 | 3.8 | 50.1 | 21.8 |
| −3 1 1 | 2.0493 | 44.16 | 2 | 84.2 | 4.3 | 44.8 | 17.1 |
| 3 −1 0 | 2.0216 | 44.80 | 2 | 168.8 | 16.6 | 51.1 | 21.7 |
| 1 1 −5 | 1.9999 | 45.31 | 2 | 73.7 | 3.1 | 59.4 | 28.8 |
| 3 3 1 | 1.9991 | 45.33 | 2 | 126.3 | 9.0 | 56.7 | 26.3 |
| 1 3 5 | 1.9765 | 45.88 | 2 | 120.8 | 8.1 | 49.2 | 19.3 |
| 2 2 5 | 1.9678 | 46.09 | 2 | 143.5 | 11.3 | 52.9 | 22.2 |
| −1 3 4 | 1.9650 | 46.16 | 2 | 113.3 | 7.0 | 48.3 | 18.5 |
| 2 1 5 | 1.9579 | 46.34 | 2 | 146.3 | 11.6 | 51.3 | 20.7 |
| 1 4 2 | 1.9525 | 46.47 | 2 | 94.0 | 4.7 | 56.7 | 25.1 |
| 0 2 −4 | 1.9491 | 46.56 | 2 | 71.5 | 2.7 | 47.4 | 17.5 |
| 1 4 1 | 1.9371 | 46.86 | 2 | 145.7 | 11.2 | 56.8 | 24.9 |
| 3 −1 1 | 1.9356 | 46.90 | 2 | 77.6 | 3.2 | 46.4 | 16.6 |
| −1 1 6 | 1.9060 | 47.67 | 2 | 123.9 | 7.8 | 42.2 | 13.3 |
| 2 −2 2 | 1.8879 | 48.16 | 2 | 100.7 | 5.0 | 48.1 | 17.0 |
| 2 2 −4 | 1.8858 | 48.22 | 2 | 99.4 | 4.9 | 53.0 | 20.6 |
| 0 0 6 | 1.8850 | 48.24 | 2 | 70.7 | 2.5 | 44.1 | 14.3 |
| 2 4 2 | 1.8822 | 48.32 | 2 | 183.7 | 16.6 | 62.9 | 29.0 |
| 1 −1 5 | 1.8352 | 49.64 | 2 | 171.6 | 13.6 | 74.0 | 38.3 |
| 3 1 −4 | 1.8243 | 49.95 | 2 | 74.8 | 2.5 | 46.6 | 15.1 |
| −1 2 6 | 1.8227 | 50.00 | 2 | 108.3 | 5.3 | 66.2 | 30.3 |
| −1 3 5 | 1.8119 | 50.32 | 2 | 185.3 | 15.4 | 50.0 | 17.1 |
| 3 −1 2 | 1.8115 | 50.33 | 2 | 84.1 | 3.2 | 66.8 | 30.5 |
| 1 −2 4 | 1.7751 | 51.44 | 2 | 127.3 | 6.9 | 55.8 | 20.6 |
| 4 2 0 | 1.7697 | 51.61 | 2 | 134.8 | 7.7 | 63.1 | 26.1 |
| −2 3 3 | 1.7649 | 51.76 | 2 | 181.6 | 13.8 | 77.0 | 38.7 |
| 2 4 −1 | 1.7282 | 52.94 | 2 | 117.4 | 5.5 | 72.2 | 32.8 |
| 2 0 −6 | 1.7201 | 53.21 | 2 | 116.7 | 5.4 | 60.6 | 22.9 |
| 2 1 6 | 1.7050 | 53.72 | 2 | 100.2 | 3.9 | 48.0 | 14.1 |
| 3 4 2 | 1.7043 | 53.74 | 2 | 77.2 | 2.3 | 51.6 | 16.3 |
| 0 4 −1 | 1.6884 | 54.29 | 2 | 84.2 | 2.7 | 47.7 | 13.7 |
| 0 2 7 | 1.6747 | 54.77 | 2 | 140.5 | 7.3 | 48.6 | 14.1 |
| 3 −1 3 | 1.6708 | 54.91 | 2 | 109.0 | 4.4 | 58.4 | 20.2 |
| 3 4 3 | 1.6659 | 55.08 | 2 | 126.0 | 5.8 | 47.9 | 13.5 |
| 2 2 −5 | 1.6622 | 55.22 | 2 | 154.3 | 8.6 | 60.2 | 21.3 |
| 2 3 6 | 1.6599 | 55.30 | 2 | 130.5 | 6.2 | 48.9 | 14.0 |
| 1 3 −4 | 1.6507 | 55.63 | 2 | 83.4 | 2.5 | 68.2 | 27.0 |
| 1 2 7 | 1.6444 | 55.87 | 2 | 70.2 | 1.7 | 56.2 | 18.2 |
| 1 −4 0 | 1.6183 | 56.85 | 2 | 91.3 | 2.8 | 61.4 | 21.1 |
| 0 0 7 | 1.6157 | 56.95 | 2 | 85.0 | 2.4 | 59.2 | 19.6 |
| 2 4 −2 | 1.6145 | 56.99 | 2 | 143.7 | 7.0 | 71.4 | 28.5 |
| 3 4 −1 | 1.6014 | 57.50 | 2 | 98.3 | 3.2 | 62.6 | 21.6 |
| −4 1 1 | 1.5911 | 57.91 | 2 | 44.2 | 0.6 | 49.9 | 13.6 |
| 0 4 6 | 1.5526 | 59.49 | 2 | 159.7 | 7.8 | 71.1 | 26.4 |
| 2 −3 2 | 1.5481 | 59.68 | 2 | 127.4 | 4.9 | 53.2 | 14.7 |
| 3 0 5 | 1.5444 | 59.84 | 2 | 110.6 | 3.7 | 73.2 | 27.8 |
| 1 0 7 | 1.5426 | 59.91 | 2 | 128.3 | 5.0 | 72.1 | 26.9 |
| −4 1 3 | 1.5354 | 60.22 | 2 | 104.7 | 3.3 | 61.1 | 19.2 |
| 2 5 3 | 1.5325 | 60.35 | 2 | 103.5 | 3.2 | 82.3 | 34.7 |
| −2 1 7 | 1.5321 | 60.37 | 2 | 185.9 | 10.2 | 84.4 | 36.5 |
| 3 2 −5 | 1.5219 | 60.81 | 2 | 169.3 | 8.4 | 88.8 | 40.0 |
| 4 3 4 | 1.5050 | 61.57 | 2 | 83.5 | 2.0 | 54.3 | 14.7 |
| −3 3 2 | 1.4984 | 61.87 | 2 | 88.1 | 2.2 | 61.5 | 18.7 |
| 2 5 4 | 1.4946 | 62.05 | 2 | 85.7 | 2.0 | 57.8 | 16.4 |
| 2 5 0 | 1.4843 | 62.52 | 2 | 107.5 | 3.2 | 57.1 | 15.8 |
| −2 4 2 | 1.4827 | 62.60 | 2 | 85.0 | 2.0 | 75.3 | 27.5 |
| 1 −3 4 | 1.4792 | 62.77 | 2 | 139.0 | 5.3 | 66.8 | 21.6 |
| 4 2 −4 | 1.4626 | 63.56 | 2 | 83.3 | 1.8 | 58.1 | 16.0 |
| 0 4 −3 | 1.4537 | 64.00 | 2 | 121.7 | 3.9 | 67.5 | 21.4 |
| 1 −4 2 | 1.4470 | 64.33 | 2 | 90.4 | 2.1 | 68.4 | 21.8 |
| −1 2 8 | 1.4354 | 64.91 | 2 | 97.1 | 2.4 | 65.3 | 19.6 |
| 5 1 0 | 1.4348 | 64.94 | 2 | 78.6 | 1.6 | 57.2 | 15.0 |
| −4 2 1 | 1.4228 | 65.56 | 2 | 131.6 | 4.3 | 78.7 | 28.1 |
| 2 5 −1 | 1.4220 | 65.60 | 2 | 127.3 | 4.0 | 75.7 | 26.0 |
| 4 1 −5 | 1.4210 | 65.65 | 2 | 159.1 | 6.2 | 67.4 | 20.6 |
| 3 5 4 | 1.4109 | 66.18 | 2 | 134.8 | 4.4 | 63.4 | 18.0 |
| 2 −2 5 | 1.4093 | 66.26 | 2 | 122.6 | 3.6 | 78.5 | 27.6 |
| 3 0 6 | 1.3973 | 66.91 | 2 | 115.3 | 3.1 | 65.5 | 18.9 |
| 4 1 5 | 1.3970 | 66.93 | 2 | 157.6 | 5.9 | 74.0 | 24.2 |
| 5 0 −1 | 1.3839 | 67.65 | 2 | 111.4 | 2.9 | 63.4 | 17.5 |
| 3 0 −7 | 1.3814 | 67.78 | 2 | 97.2 | 2.2 | 55.8 | 13.5 |
| 5 0 0 | 1.3790 | 67.92 | 2 | 86.6 | 1.7 | 64.6 | 18.1 |
| 2 4 −4 | 1.3761 | 68.08 | 2 | 107.3 | 2.6 | 56.0 | 13.5 |
| −1 3 8 | 1.3669 | 68.60 | 2 | 115.9 | 3.0 | 81.8 | 28.5 |
| −1 5 1 | 1.3634 | 68.80 | 2 | 126.9 | 3.6 | 66.8 | 19.0 |
| 2 5 6 | 1.3629 | 68.83 | 2 | 143.0 | 4.6 | 58.7 | 14.6 |
| 5 1 −3 | 1.3558 | 69.24 | 2 | 111.1 | 2.7 | 74.9 | 23.6 |
| 4 3 −4 | 1.3515 | 69.49 | 2 | 67.0 | 1.0 | 61.4 | 15.8 |
| 2 5 −2 | 1.3474 | 69.74 | 2 | 123.1 | 3.3 | 64.7 | 17.4 |

### Limits

Texture, absorption, anomalous scattering and diffuse scattering are left out. No separate long-range electric term is added to the phonons, so the splitting of longitudinal from transverse optical modes is missing at Γ and rough near it.

## Local structure and the atoms' vibrations of polymorph S11

The phonons here are calculated in the learned interatomic potential that was used for the structure search.

Total scattering and X-ray absorption fine structure see distances between atoms, blurred by vibration. Neighbours tend to move together, so the blur is less than their separate motions would give. For two atoms joined by the unit vector d, the mean square relative displacement is σ² = d·U₁·d + d·U₂·d − 2⟨(d·u₁)(d·u₂)⟩, where U is an atom's own mean square displacement and the last term is summed over all the phonons with their phases.

### Polymorph S11

The phonons are the learned potential's, from a supercell of 2904 atoms and a mesh of 8×8×6 wave vectors. Distances are those of its static structure, with no thermal expansion.

#### Near contacts

Each row is a set of contacts that symmetry makes equal, in the first shell of its two elements. Two elements are listed if their shortest distance is within 1.25 times the larger of their nearest-neighbour distances. A shell ends at the widest gap in their distances that begins within 1.35 times the shortest. σ² is in Å². The last column is the share of the two atoms' separate motion at 300 K that their moving together removes.

| Pair | Length (Å) | In the primitive cell | σ² at 20 K | σ² at 100 K | σ² at 200 K | σ² at 300 K | σ² at 450 K | σ² at 600 K | Correlation |
| --- | --- | --- | --- | --- | --- | --- | --- | --- | --- |
| Si–O | 1.576 | 1 | 0.0016 | 0.0016 | 0.0016 | 0.0016 | 0.0018 | 0.0019 | 89% |
| Si–O | 1.579 | 1 | 0.0016 | 0.0016 | 0.0016 | 0.0016 | 0.0017 | 0.0019 | 89% |
| Si–O | 1.599 | 1 | 0.0017 | 0.0017 | 0.0017 | 0.0017 | 0.0019 | 0.0021 | 91% |
| Si–O | 1.611 | 1 | 0.0018 | 0.0018 | 0.0018 | 0.0018 | 0.0020 | 0.0022 | 89% |
| Si–O | 1.612 | 1 | 0.0018 | 0.0018 | 0.0018 | 0.0018 | 0.0020 | 0.0022 | 89% |
| Si–O | 1.617 | 1 | 0.0017 | 0.0017 | 0.0018 | 0.0018 | 0.0020 | 0.0023 | 89% |
| Si–O | 1.618 | 1 | 0.0018 | 0.0018 | 0.0018 | 0.0018 | 0.0020 | 0.0023 | 90% |
| Si–O | 1.621 | 1 | 0.0017 | 0.0017 | 0.0018 | 0.0018 | 0.0021 | 0.0023 | 86% |
| Si–O | 1.621 | 1 | 0.0017 | 0.0017 | 0.0018 | 0.0019 | 0.0021 | 0.0023 | 89% |
| Si–O | 1.623 | 1 | 0.0018 | 0.0018 | 0.0018 | 0.0019 | 0.0021 | 0.0023 | 90% |
| Si–O | 1.624 | 1 | 0.0018 | 0.0018 | 0.0018 | 0.0019 | 0.0021 | 0.0023 | 88% |
| Si–O | 1.626 | 1 | 0.0018 | 0.0018 | 0.0018 | 0.0019 | 0.0021 | 0.0024 | 90% |
| Si–O | 1.634 | 1 | 0.0018 | 0.0018 | 0.0018 | 0.0019 | 0.0022 | 0.0025 | 87% |
| Si–O | 1.636 | 1 | 0.0018 | 0.0018 | 0.0019 | 0.0019 | 0.0022 | 0.0025 | 85% |
| Si–O | 1.643 | 1 | 0.0018 | 0.0019 | 0.0019 | 0.0020 | 0.0022 | 0.0025 | 84% |
| Si–O | 1.645 | 1 | 0.0019 | 0.0019 | 0.0020 | 0.0020 | 0.0023 | 0.0026 | 88% |
| Si–O | 1.649 | 1 | 0.0019 | 0.0019 | 0.0019 | 0.0020 | 0.0022 | 0.0026 | 87% |
| Si–O | 1.649 | 1 | 0.0019 | 0.0019 | 0.0019 | 0.0020 | 0.0023 | 0.0026 | 85% |
| Si–O | 1.651 | 1 | 0.0019 | 0.0019 | 0.0019 | 0.0020 | 0.0023 | 0.0026 | 87% |
| Si–O | 1.664 | 1 | 0.0019 | 0.0020 | 0.0020 | 0.0021 | 0.0023 | 0.0027 | 84% |
| Cu–O | 1.788 | 1 | 0.0020 | 0.0020 | 0.0021 | 0.0023 | 0.0028 | 0.0033 | 91% |
| Cu–O | 1.822 | 1 | 0.0022 | 0.0022 | 0.0023 | 0.0026 | 0.0032 | 0.0039 | 88% |
| Cu–O | 1.847 | 1 | 0.0023 | 0.0023 | 0.0025 | 0.0028 | 0.0035 | 0.0043 | 87% |
| Cu–O | 1.877 | 1 | 0.0025 | 0.0026 | 0.0028 | 0.0033 | 0.0042 | 0.0052 | 84% |
| Cu–O | 1.879 | 1 | 0.0025 | 0.0026 | 0.0029 | 0.0035 | 0.0045 | 0.0056 | 83% |
| Cu–O | 1.882 | 1 | 0.0026 | 0.0026 | 0.0029 | 0.0035 | 0.0045 | 0.0056 | 84% |
| Cu–O | 1.895 | 1 | 0.0026 | 0.0027 | 0.0030 | 0.0036 | 0.0046 | 0.0058 | 85% |
| Cu–O | 1.901 | 1 | 0.0028 | 0.0028 | 0.0032 | 0.0038 | 0.0049 | 0.0062 | 83% |
| Cu–O | 1.905 | 1 | 0.0027 | 0.0028 | 0.0031 | 0.0036 | 0.0047 | 0.0059 | 82% |
| Cu–O | 1.905 | 1 | 0.0027 | 0.0028 | 0.0033 | 0.0040 | 0.0053 | 0.0066 | 78% |
| Cu–O | 1.911 | 1 | 0.0027 | 0.0029 | 0.0033 | 0.0040 | 0.0053 | 0.0067 | 83% |
| Cu–O | 1.925 | 1 | 0.0030 | 0.0031 | 0.0035 | 0.0043 | 0.0057 | 0.0072 | 84% |
| Cu–O | 1.932 | 1 | 0.0029 | 0.0031 | 0.0037 | 0.0045 | 0.0060 | 0.0076 | 86% |
| Cu–O | 1.937 | 1 | 0.0031 | 0.0032 | 0.0037 | 0.0045 | 0.0060 | 0.0076 | 81% |
| Cu–O | 1.959 | 1 | 0.0033 | 0.0037 | 0.0047 | 0.0060 | 0.0082 | 0.0106 | 71% |
| Cu–O | 1.965 | 1 | 0.0034 | 0.0037 | 0.0045 | 0.0057 | 0.0077 | 0.0099 | 83% |
| Se–O | 1.681 | 1 | 0.0016 | 0.0016 | 0.0016 | 0.0017 | 0.0019 | 0.0023 | 92% |
| Se–O | 1.685 | 1 | 0.0016 | 0.0016 | 0.0016 | 0.0017 | 0.0019 | 0.0022 | 93% |
| Se–O | 1.695 | 1 | 0.0017 | 0.0017 | 0.0017 | 0.0018 | 0.0020 | 0.0024 | 92% |
| Se–O | 1.705 | 1 | 0.0017 | 0.0017 | 0.0017 | 0.0018 | 0.0021 | 0.0025 | 90% |
| Se–O | 1.705 | 1 | 0.0017 | 0.0017 | 0.0017 | 0.0018 | 0.0021 | 0.0025 | 92% |
| Se–O | 1.709 | 1 | 0.0017 | 0.0017 | 0.0018 | 0.0019 | 0.0022 | 0.0026 | 91% |
| Se–O | 1.710 | 1 | 0.0017 | 0.0017 | 0.0018 | 0.0019 | 0.0022 | 0.0025 | 92% |
| Se–O | 1.722 | 1 | 0.0018 | 0.0018 | 0.0018 | 0.0019 | 0.0022 | 0.0026 | 90% |
| Se–O | 1.728 | 1 | 0.0018 | 0.0019 | 0.0019 | 0.0021 | 0.0024 | 0.0029 | 91% |
| Sr–O | 2.337 | 1 | 0.0030 | 0.0032 | 0.0040 | 0.0051 | 0.0069 | 0.0088 | 76% |
| Sr–O | 2.432 | 1 | 0.0034 | 0.0038 | 0.0049 | 0.0063 | 0.0088 | 0.0113 | 69% |
| Sr–O | 2.434 | 1 | 0.0035 | 0.0038 | 0.0048 | 0.0063 | 0.0087 | 0.0112 | 62% |
| Sr–O | 2.465 | 1 | 0.0040 | 0.0043 | 0.0055 | 0.0072 | 0.0100 | 0.0130 | 76% |
| Sr–O | 2.501 | 1 | 0.0042 | 0.0049 | 0.0068 | 0.0092 | 0.0131 | 0.0170 | 67% |
| Sr–O | 2.514 | 1 | 0.0039 | 0.0046 | 0.0066 | 0.0090 | 0.0127 | 0.0166 | 63% |
| Sr–O | 2.534 | 1 | 0.0036 | 0.0043 | 0.0062 | 0.0083 | 0.0118 | 0.0154 | 49% |
| Sr–O | 2.535 | 1 | 0.0043 | 0.0051 | 0.0072 | 0.0097 | 0.0138 | 0.0180 | 65% |
| Sr–O | 2.549 | 1 | 0.0038 | 0.0046 | 0.0065 | 0.0088 | 0.0124 | 0.0162 | 60% |
| Sr–O | 2.564 | 1 | 0.0040 | 0.0047 | 0.0066 | 0.0089 | 0.0127 | 0.0165 | 61% |
| Sr–O | 2.586 | 1 | 0.0043 | 0.0053 | 0.0078 | 0.0108 | 0.0154 | 0.0202 | 49% |
| Sr–O | 2.603 | 1 | 0.0050 | 0.0057 | 0.0081 | 0.0110 | 0.0158 | 0.0207 | 55% |
| Sr–O | 2.607 | 1 | 0.0037 | 0.0044 | 0.0062 | 0.0083 | 0.0117 | 0.0152 | 50% |
| Sr–O | 2.609 | 1 | 0.0046 | 0.0058 | 0.0086 | 0.0118 | 0.0169 | 0.0222 | 50% |
| Sr–O | 2.617 | 1 | 0.0046 | 0.0055 | 0.0081 | 0.0111 | 0.0158 | 0.0207 | 48% |
| Sr–O | 2.630 | 1 | 0.0057 | 0.0069 | 0.0103 | 0.0144 | 0.0208 | 0.0273 | 44% |
| Sr–O | 2.656 | 1 | 0.0046 | 0.0062 | 0.0095 | 0.0133 | 0.0191 | 0.0251 | 44% |
| Sr–O | 2.677 | 1 | 0.0050 | 0.0066 | 0.0103 | 0.0143 | 0.0207 | 0.0273 | 51% |
| Sr–O | 2.679 | 1 | 0.0045 | 0.0059 | 0.0089 | 0.0123 | 0.0178 | 0.0233 | 39% |
| Sr–O | 2.682 | 1 | 0.0053 | 0.0066 | 0.0098 | 0.0136 | 0.0197 | 0.0258 | 43% |
| Sr–O | 2.758 | 1 | 0.0059 | 0.0078 | 0.0121 | 0.0170 | 0.0246 | 0.0325 | 29% |
| Sr–O | 2.793 | 1 | 0.0057 | 0.0082 | 0.0133 | 0.0189 | 0.0275 | 0.0364 | 23% |
| Sr–O | 2.818 | 1 | 0.0070 | 0.0105 | 0.0175 | 0.0252 | 0.0370 | 0.0489 | 20% |
| Sr–O | 2.820 | 1 | 0.0073 | 0.0106 | 0.0175 | 0.0251 | 0.0368 | 0.0488 | 29% |
| Sr–O | 2.839 | 1 | 0.0070 | 0.0114 | 0.0196 | 0.0284 | 0.0418 | 0.0554 | 9% |
| Sr–O | 2.909 | 1 | 0.0051 | 0.0076 | 0.0125 | 0.0177 | 0.0258 | 0.0341 | 16% |
| Sr–O | 2.959 | 1 | 0.0073 | 0.0120 | 0.0206 | 0.0298 | 0.0439 | 0.0582 | 5% |
| Sr–O | 2.964 | 1 | 0.0076 | 0.0134 | 0.0235 | 0.0342 | 0.0506 | 0.0670 | −1% |
| Sr–O | 2.990 | 1 | 0.0077 | 0.0139 | 0.0243 | 0.0354 | 0.0523 | 0.0694 | 5% |

Where a shell is narrow, a measurement sees its thermal σ² and the static variance of its lengths added together. By kind, and split at any gap of over 0.2 Å, these are:

| Pair | Contacts in the primitive cell | Mean length (Å) | Static variance (Å²) | Thermal σ² at 20 K (Å²) | At 300 K | Range of lengths (Å) | Range of σ² at 300 K |
| --- | --- | --- | --- | --- | --- | --- | --- |
| Si–O | 20 | 1.625 | 0.0005 | 0.0018 | 0.0019 | 1.576 to 1.664 | 0.0016 to 0.0021 |
| Cu–O | 16 | 1.896 | 0.0021 | 0.0027 | 0.0039 | 1.788 to 1.965 | 0.0023 to 0.0060 |
| Se–O | 9 | 1.704 | 0.0002 | 0.0017 | 0.0018 | 1.681 to 1.728 | 0.0017 to 0.0021 |
| Sr–O | 29 | 2.657 | 0.0285 | 0.0050 | 0.0149 | 2.337 to 2.990 | 0.0051 to 0.0354 |

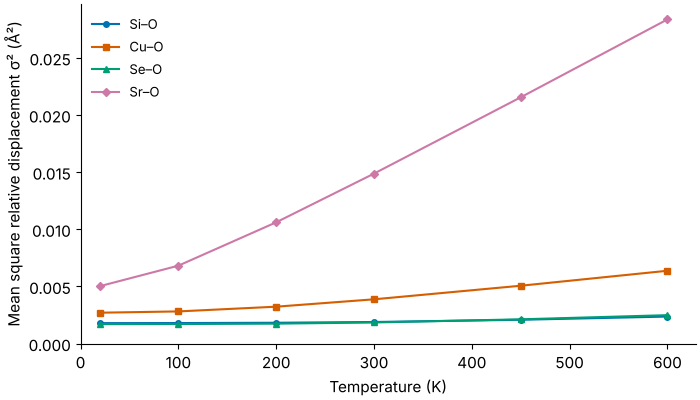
The mean σ² of each kind of near contact in S11. A stiff bond has a small value that rises slowly.

#### Pair distribution

Every pair within 13.5 Å adds a Gaussian of variance σ² at its distance. With ρᵢⱼ(r) the pairs of two elements per Å and per atom, each counted from both of its atoms, ρ the atoms per Å³ and w an element's weight, G(r) = Σ wᵢ·wⱼ·ρᵢⱼ(r)/(⟨w⟩²·r) − 4πr·ρ. Here ρ = 1/13.994. For X-rays w is taken as the atomic number, and for neutrons it is the natural element's scattering length in pymatgen's table. At 300 K, in 1/Å²:

| r (Å) | X-rays | neutrons |
| --- | --- | --- |
| 1.20 | −1.08 | −1.08 |
| 1.30 | −1.17 | −1.17 |
| 1.40 | −1.26 | −1.26 |
| 1.50 | −1.28 | −1.23 |
| 1.60 | 0.29 | 1.29 |
| 1.70 | 1.03 | 1.90 |
| 1.80 | −0.59 | −0.18 |
| 1.90 | −0.11 | 0.59 |
| 2.00 | −1.18 | −0.91 |
| 2.10 | −1.73 | −1.66 |
| 2.20 | −1.79 | −1.72 |
| 2.30 | −1.67 | −1.60 |
| 2.40 | −1.28 | −1.18 |
| 2.50 | −0.59 | −0.01 |
| 2.60 | 0.07 | 1.63 |
| 2.70 | −0.03 | 1.21 |
| 2.80 | −0.26 | −0.15 |
| 2.90 | 0.21 | −0.20 |
| 3.00 | 0.86 | 0.27 |
| 3.10 | 0.68 | 0.34 |
| 3.20 | 0.41 | 0.16 |
| 3.30 | 0.41 | 0.00 |
| 3.40 | 0.62 | 0.03 |
| 3.50 | 0.98 | 0.22 |
| 3.60 | 0.93 | 0.19 |
| 3.70 | 0.82 | 0.13 |
| 3.80 | 1.20 | 0.26 |
| 3.90 | 1.36 | 0.21 |
| 4.00 | 0.92 | 0.03 |
| 4.10 | 0.40 | 0.02 |
| 4.20 | 0.21 | 0.10 |
| 4.30 | 0.08 | 0.12 |
| 4.40 | −0.11 | 0.04 |
| 4.50 | −0.30 | −0.15 |
| 4.60 | −0.46 | −0.22 |
| 4.70 | −0.62 | −0.10 |
| 4.80 | −0.64 | 0.25 |
| 4.90 | −0.59 | 0.53 |
| 5.00 | −0.59 | 0.50 |
| 5.10 | −0.65 | 0.25 |
| 5.20 | −0.70 | −0.05 |
| 5.30 | −0.65 | −0.32 |
| 5.40 | −0.49 | −0.44 |
| 5.50 | −0.36 | −0.39 |
| 5.60 | −0.26 | −0.25 |
| 5.70 | −0.12 | −0.11 |
| 5.80 | 0.00 | −0.05 |
| 5.90 | 0.11 | −0.02 |
| 6.00 | 0.38 | 0.13 |
| 6.10 | 0.64 | 0.26 |
| 6.20 | 0.57 | 0.10 |
| 6.30 | 0.22 | −0.27 |
| 6.40 | −0.10 | −0.52 |
| 6.50 | −0.11 | −0.48 |
| 6.60 | 0.08 | −0.23 |
| 6.70 | 0.20 | −0.07 |
| 6.80 | 0.08 | −0.11 |
| 6.90 | −0.01 | −0.08 |
| 7.00 | 0.16 | 0.13 |
| 7.10 | 0.37 | 0.39 |
| 7.20 | 0.40 | 0.45 |
| 7.30 | 0.19 | 0.18 |
| 7.40 | 0.01 | −0.13 |
| 7.50 | 0.09 | −0.12 |
| 7.60 | 0.23 | 0.12 |
| 7.70 | 0.25 | 0.29 |
| 7.80 | 0.09 | 0.29 |
| 7.90 | −0.30 | 0.15 |
| 8.00 | −0.52 | 0.11 |

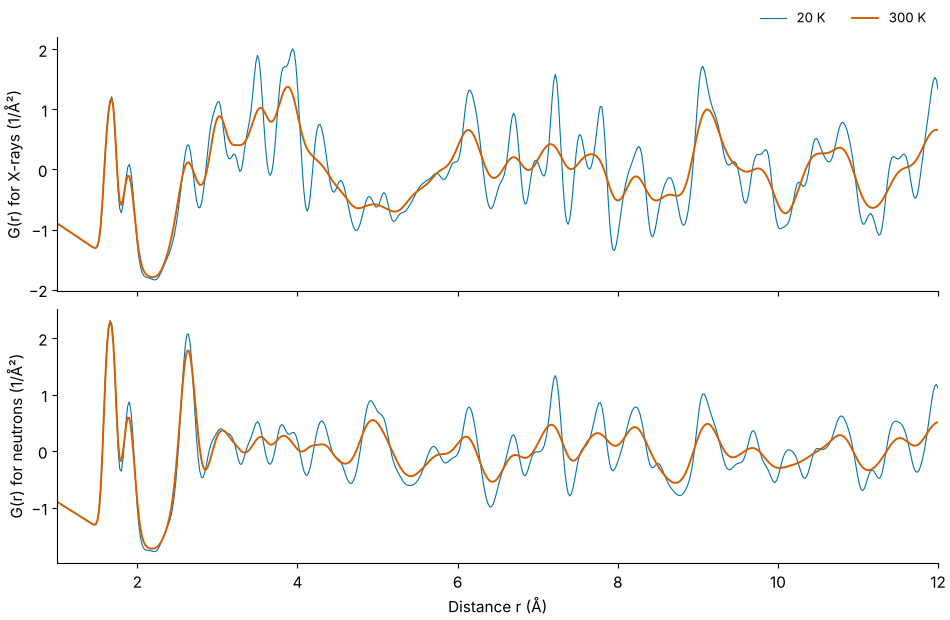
The reduced pair distribution function of S11 at 20 and 300 K, weighted for X-rays and for neutrons. The peaks' widths come from harmonic vibration alone, with no instrument's blur.

#### Kinetic energies and isotopes

An atom's kinetic energy K is half of its share of every mode's energy, and its mean force constant is its mass times its mean square angular frequency. K exceeds the classical 3kT/2 by an amount that, when hot, goes as the force constant over the mass, so among one element's sites the stiffest draws the heavy isotopes most. Modes too soft to count elsewhere are given their classical energy here. For a nominal isotope one unit heavier than the element's mean mass m, whether or not it has one, ln β = (K/kT − 3/2)/(m + 1), to first order in the mass. For the first site below at 300 K that is (57.319/25.852 − 1.5)/(16.00 + 1) = 42.19×10⁻³. Between two phases at equilibrium the difference of their 1000 ln β is the vibrational part of the fractionation, per thousand. In the heaviest elements the nucleus's size matters more.

| Element | Atoms | Nearest neighbour (Å) | K at 20 K (meV) | K at 300 K | K at 600 K | Force constant (N/m) | 1000 ln β at 300 K | At 600 K |
| --- | --- | --- | --- | --- | --- | --- | --- | --- |
| O | 1 | 1.576 | 42.279 | 57.319 | 88.453 | 298 | 42.19 | 12.40 |
| O | 1 | 1.621 | 49.391 | 62.612 | 91.856 | 395 | 54.24 | 16.27 |
| O | 1 | 1.612 | 47.833 | 60.376 | 90.051 | 338 | 49.15 | 14.22 |
| O | 1 | 1.579 | 44.737 | 58.368 | 89.003 | 312 | 44.58 | 13.02 |
| O | 1 | 1.617 | 50.125 | 63.372 | 92.410 | 412 | 55.96 | 16.90 |
| O | 1 | 1.649 | 50.913 | 62.491 | 91.320 | 372 | 53.96 | 15.66 |
| O | 1 | 1.681 | 37.747 | 53.581 | 85.856 | 221 | 33.68 | 9.44 |
| O | 1 | 1.728 | 41.414 | 54.828 | 86.387 | 233 | 36.52 | 10.05 |
| O | 1 | 1.611 | 44.554 | 57.564 | 88.273 | 288 | 42.75 | 12.19 |
| O | 1 | 1.624 | 45.880 | 58.071 | 88.470 | 292 | 43.90 | 12.42 |
| O | 1 | 1.710 | 40.358 | 54.596 | 86.306 | 231 | 35.99 | 9.96 |
| O | 1 | 1.636 | 51.055 | 62.772 | 91.581 | 381 | 54.60 | 15.96 |
| O | 1 | 1.695 | 41.008 | 55.054 | 86.615 | 240 | 37.04 | 10.31 |
| O | 1 | 1.705 | 42.449 | 56.041 | 87.190 | 255 | 39.28 | 10.96 |
| O | 1 | 1.623 | 46.310 | 58.638 | 88.827 | 302 | 45.19 | 12.82 |
| O | 1 | 1.645 | 46.333 | 58.456 | 88.644 | 296 | 44.78 | 12.62 |
| O | 1 | 1.709 | 40.035 | 54.390 | 86.176 | 227 | 35.52 | 9.81 |
| O | 1 | 1.618 | 46.514 | 59.054 | 89.125 | 310 | 46.14 | 13.16 |
| O | 1 | 1.599 | 44.533 | 58.213 | 88.762 | 303 | 44.22 | 12.75 |
| O | 1 | 1.643 | 50.685 | 62.765 | 91.642 | 384 | 54.58 | 16.03 |
| O | 1 | 1.705 | 40.694 | 55.066 | 86.588 | 239 | 37.06 | 10.28 |
| O | 1 | 1.722 | 41.570 | 55.540 | 86.847 | 245 | 38.14 | 10.57 |
| O | 1 | 1.626 | 46.665 | 59.154 | 89.186 | 312 | 46.37 | 13.23 |
| O | 1 | 1.685 | 37.664 | 53.808 | 86.004 | 225 | 34.20 | 9.61 |
| Si | 1 | 1.599 | 54.785 | 65.582 | 93.271 | 750 | 35.65 | 10.45 |
| Si | 1 | 1.579 | 56.018 | 66.461 | 93.890 | 783 | 36.82 | 10.86 |
| Si | 1 | 1.576 | 56.086 | 66.428 | 93.838 | 780 | 36.77 | 10.83 |
| Si | 1 | 1.611 | 54.765 | 65.483 | 93.198 | 746 | 35.52 | 10.40 |
| Si | 1 | 1.618 | 54.273 | 65.038 | 92.888 | 730 | 34.92 | 10.20 |
| Cu | 1 | 1.788 | 16.384 | 42.742 | 79.698 | 223 | 2.38 | 0.64 |
| Cu | 1 | 1.905 | 12.207 | 40.826 | 78.622 | 109 | 1.23 | 0.32 |
| Cu | 1 | 1.877 | 14.739 | 41.718 | 79.106 | 159 | 1.76 | 0.46 |
| Cu | 1 | 1.932 | 12.720 | 40.886 | 78.647 | 111 | 1.26 | 0.33 |
| Cu | 1 | 1.847 | 14.988 | 41.850 | 79.180 | 167 | 1.84 | 0.49 |
| Cu | 1 | 1.895 | 13.601 | 41.229 | 78.834 | 131 | 1.47 | 0.38 |
| Cu | 1 | 1.911 | 13.778 | 41.210 | 78.818 | 129 | 1.46 | 0.38 |
| Cu | 1 | 1.901 | 14.256 | 41.461 | 78.957 | 143 | 1.61 | 0.42 |
| Se | 1 | 1.681 | 23.770 | 46.542 | 81.846 | 559 | 3.76 | 1.04 |
| Se | 1 | 1.695 | 24.456 | 46.659 | 81.903 | 566 | 3.81 | 1.05 |
| Se | 1 | 1.685 | 23.624 | 46.570 | 81.867 | 562 | 3.77 | 1.04 |
| Sr | 1 | 2.337 | 11.623 | 40.232 | 78.299 | 104 | 0.63 | 0.16 |
| Sr | 1 | 2.432 | 13.693 | 40.707 | 78.536 | 137 | 0.84 | 0.21 |
| Sr | 1 | 2.434 | 11.539 | 40.112 | 78.233 | 95 | 0.58 | 0.15 |
| Sr | 1 | 2.514 | 10.525 | 39.907 | 78.129 | 80 | 0.49 | 0.13 |

### Limits

The motion is harmonic, so the peaks are symmetric. These values have no error bar of their own. No separate long-range electric term is added to the phonons, so the splitting of longitudinal from transverse optical modes is missing at Γ and rough near it.

## Optical properties of Sr4Cu8Si5Se3O24 in polymorph S11

It is one ordered structure, in space group P1.

#### Set-up

The cell has 44 atoms, and these vectors in Å, which fix the axes x, y and z and all fractional coordinates: a₁ = (7.1631, 0.0242, -0.0139); a₂ = (2.1798, 7.4784, -0.0726); a₃ = (0.0098, 3.6039, 11.2367). The ground state is that of r²SCAN+rVV10 in VASP, at 600 eV on a 3×3×2 mesh, with 310 valence electrons.

```
       N       E                     dE             d eps       ncg     rms          rms(c)
DAV:   1    -0.474715607418E+03   -0.47472E+03   -0.17131E+01  5064   0.335E+01    0.248E+01
DAV:   2    -0.473593925832E+03    0.11217E+01   -0.17736E+01  4536   0.531E+01    0.157E+01
DAV:   3    -0.473121604281E+03    0.47232E+00   -0.34998E+00  4400   0.209E+01    0.945E+00
DAV:   4    -0.473216620102E+03   -0.95016E-01   -0.15811E+00  5392   0.153E+01    0.559E+00
DAV:   5    -0.473110807078E+03    0.10581E+00   -0.57155E-01  4688   0.905E+00    0.914E-01
DAV:   6    -0.473118179309E+03   -0.73722E-02   -0.20163E-01  6464   0.276E+00    0.162E+00
DAV:   7    -0.473122595379E+03   -0.44161E-02   -0.48011E-02  5192   0.916E-01    0.143E+00
DAV:   8    -0.473123450446E+03   -0.85507E-03   -0.88060E-03  6960   0.495E-01    0.110E+00
DAV:   9    -0.473122902616E+03    0.54783E-03   -0.38003E-03  6096   0.640E-01    0.770E-01
DAV:  10    -0.473122728714E+03    0.17390E-03   -0.31571E-03  5576   0.646E-01    0.757E-01
DAV:  11    -0.473122847759E+03   -0.11905E-03   -0.15105E-03  6808   0.214E-01    0.787E-01
DAV:  12    -0.473122694803E+03    0.15296E-03   -0.26877E-04  5856   0.118E-01    0.690E-01
DAV:  13    -0.473122507038E+03    0.18776E-03   -0.17164E-04  4968   0.108E-01    0.535E-01
DAV:  14    -0.473122426154E+03    0.80884E-04   -0.73813E-05  3864   0.525E-02    0.462E-01
DAV:  15    -0.473122313117E+03    0.11304E-03   -0.11597E-04  4000   0.684E-02    0.321E-01
DAV:  16    -0.473122303537E+03    0.95797E-05   -0.44886E-05  3280   0.260E-02
   1 F= -.47312230E+03 E0= -.47312230E+03  d E =-.951696E-14
```

Its density was then held while many empty bands were found on other meshes. ε₂ is the sum of the squared dipoles of all the vertical transitions at each energy, integrated by tetrahedra, and ε₁ follows from it by the Kramers–Kronig relation. This treats electrons and holes as independent, so it has no excitons, no local fields and no transitions that need a phonon. These are the optical run's main settings.

```
ENCUT = 600
NBANDS = 332
ISMEAR = -5
SIGMA = 0.03
METAGGA = R2SCAN
LUSE_VDW = True
BPARAM = 11.95
CPARAM = 0.0093
ICHARG = 11
LOPTICS = True
OMEGAMAX = 120
NEDOS = 12001
CSHIFT = 1e-06
```

#### Convergence

On the 3×3×1 mesh VASP's real part begins with the static tensor:

```
  frequency dependent      REAL DIELECTRIC FUNCTION (independent particle, no local field effects) density-density
     E(ev)        X           Y           Z          XY          YZ          ZX
    0.000000    3.955992    4.216869    4.090319   -0.027404    0.169229    0.022969
```

On the 4×4×2 mesh VASP's real part begins with the static tensor:

```
  frequency dependent      REAL DIELECTRIC FUNCTION (independent particle, no local field effects) density-density
     E(ev)        X           Y           Z          XY          YZ          ZX
    0.000000    3.897494    4.104002    3.921613   -0.044464    0.119466    0.004530
```

| Mesh | Distinct points | Bands | Complete to (eV) | Least direct gap (eV) | ε₁(0) along x | Along y | Along z | Mean |
| --- | --- | --- | --- | --- | --- | --- | --- | --- |
| 3×3×1 | 5 | 336 | 22.19 | 1.907 | 3.956 | 4.217 | 4.090 | 4.088 |
| 4×4×2 | 20 | 336 | 22.07 | 1.822 | 3.897 | 4.104 | 3.922 | 3.974 |

A run is complete up to its top band's lowest level, measured from the valence top. VASP rounds the number of bands up to suit its processors, so two meshes can have unlike numbers. The finer mesh is the one used from here on. As a check, the static limit was also summed directly from the dipoles at the mesh's points, as ε = 1 + (8π e²/V) Σ w r²/ΔE, where r² is the squared dipole as a mean over x, y and z, with e² = 14.400 eV Å, V = 603.11 Å³ and w each point's weight with its spins. That gives 3.975, against 3.974 from VASP. Up to 20 eV, where both runs are complete, this sum is 3.758 on the coarser mesh and 3.761 on the finer. The table shows how this sum and the oscillator strengths build up with the transitions' energy.

| Up to (eV) | ε₁(0) so far | Electrons' worth of strength |
| --- | --- | --- |
| 2 | 1.018 | 0.03 |
| 3 | 1.271 | 0.78 |
| 4 | 1.578 | 2.47 |
| 5 | 1.858 | 4.91 |
| 6 | 2.109 | 8.26 |
| 7 | 2.363 | 12.93 |
| 8 | 2.567 | 17.94 |
| 9 | 2.741 | 23.42 |
| 10 | 2.912 | 30.21 |
| 12 | 3.220 | 46.38 |
| 14 | 3.429 | 61.69 |
| 16 | 3.568 | 75.27 |
| 18 | 3.677 | 89.05 |
| 20 | 3.761 | 102.20 |
| 22 | 3.823 | 114.19 |
| 24 | 3.894 | 130.66 |
| 26 | 3.943 | 143.84 |
| 28 | 3.960 | 149.24 |
| 30 | 3.967 | 151.55 |
| all | 3.975 | 155.97 |

A complete set of bands would give about the cell's 310 electrons, so 154 are missing, all in transitions above 22.07 eV. One electron's strength at the energy ΔE adds (4π e² ħ²/mV)/ΔE² = 2.29 eV²/ΔE² to the static permittivity. So the permittivity here is too low, by at most 154 × 2.29/22.07² = 0.72, and by less as far as those transitions lie higher.

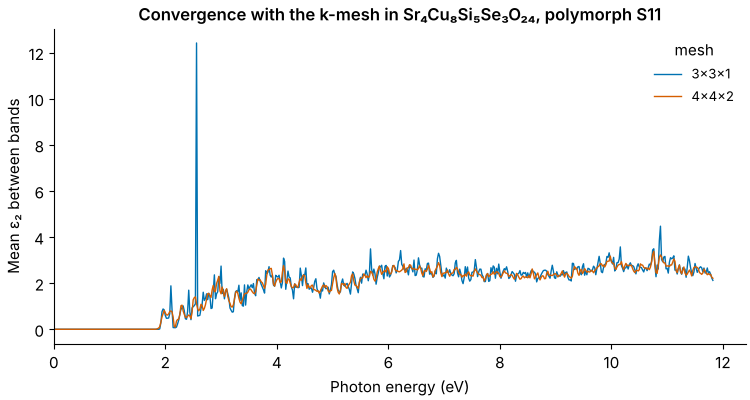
The mean ε₂ of transitions between bands on each k-mesh, as calculated, with no shift and no further smoothing.

#### The gap

The band edges were sought on the finer mesh and in a further run at the held density, at Γ and at the band edges' own points. These are VASP's levels in eV round the gap, where the edges and the least direct gap lie.

```
 k-point    10 :       0.5000    0.5000    0.0000
  band No.  band energies     occupation
    154       4.3790      2.00000
    155       4.5293      2.00000
    156       6.5263      0.00000
    157       6.5781      0.00000
 k-point     1 :       0.0000    0.0000    0.5000
  band No.  band energies     occupation
    154       4.4252      2.00000
    155       4.4930      2.00000
    156       6.3148      0.00000
    157       6.7618      0.00000
```

So r²SCAN+rVV10 has the valence top at (0.5, 0.5, 0) and the conduction bottom at (0, 0, 0.5), and its gap is 6.3148 − 4.5293 = 1.785 eV. The least direct gap is 1.822 eV, at (0, 0, 0.5).

A semilocal functional tends to make gaps too narrow, so the levels were calculated again in the hybrid HSE06. A gap needs fewer k-points than a spectrum does. It was run at 500 eV on a 3×2×2 mesh, with the band edges' own points added at no weight where the mesh lacks them. r²SCAN was run first with the same settings and no rVV10, to give the starting orbitals and a gap to compare with.

```
 k-point     9 :       0.5000    0.3333    0.0000
  band No.  band energies     occupation
    154       4.3978      2.00000
    155       4.5648      2.00000
    156       6.5645      0.00000
    157       6.6302      0.00000
 k-point     5 :       0.0000    0.0000    0.5000
  band No.  band energies     occupation
    154       4.4630      2.00000
    155       4.5313      2.00000
    156       6.3621      0.00000
    157       6.8104      0.00000
```

Its gap is 6.3621 − 4.5648 = 1.797 eV, and its least direct gap among these few points 1.831 eV. The hybrid then took these settings and cycles.

```
ENCUT = 500
NBANDS = 176
GGA = PE
LHFCALC = True
HFSCREEN = 0.20787
PRECFOCK = Fast
```

```
       N       E                     dE             d eps       ncg     rms          rms(c)
DAV:   1    -0.352777531720E+03   -0.35278E+03   -0.54783E+00  4944   0.155E+01    0.834E+00
DAV:   2    -0.352767197061E+03    0.10335E-01   -0.14834E+00  3744   0.107E+01    0.783E+00
DAV:   3    -0.352758860204E+03    0.83369E-02   -0.33713E-01  5504   0.320E+00    0.820E+00
DAV:   4    -0.352756917190E+03    0.19430E-02   -0.39146E-02  4432   0.975E-01    0.664E+00
DAV:   5    -0.352751100269E+03    0.58169E-02   -0.11208E-02  3632   0.761E-01    0.506E+00
DAV:   6    -0.352748776706E+03    0.23236E-02   -0.40470E-03  3360   0.320E-01    0.389E+00
DAV:   7    -0.352747479849E+03    0.12969E-02   -0.10278E-03  2224   0.177E-01    0.296E+00
DAV:   8    -0.352746786417E+03    0.69343E-03   -0.87473E-04  2112   0.138E-01    0.226E+00
DAV:   9    -0.352746439321E+03    0.34710E-03   -0.61388E-04  2048   0.129E-01
   1 F= -.35274644E+03 E0= -.35274644E+03  d E =-.254736E-21
```

These are its levels at every point that was run.

```
 k-point     1 :       0.0000    0.0000    0.0000
  band No.  band energies     occupation
    154       3.4334      2.00000
    155       3.5819      2.00000
    156       6.6954      0.00000
    157       7.0815      0.00000
 k-point     2 :       0.3333    0.0000    0.0000
  band No.  band energies     occupation
    154       3.4317      2.00000
    155       3.4987      2.00000
    156       6.7792      0.00000
    157       7.0276      0.00000
 k-point     3 :       0.0000    0.5000    0.0000
  band No.  band energies     occupation
    154       3.4704      2.00000
    155       3.6043      2.00000
    156       6.8356      0.00000
    157       7.1672      0.00000
 k-point     4 :       0.3333    0.5000    0.0000
  band No.  band energies     occupation
    154       3.4823      2.00000
    155       3.5212      2.00000
    156       6.9149      0.00000
    157       6.9653      0.00000
 k-point     5 :       0.0000    0.0000    0.5000
  band No.  band energies     occupation
    154       3.4137      2.00000
    155       3.6040      2.00000
    156       6.6427      0.00000
    157       7.1757      0.00000
 k-point     6 :       0.3333    0.0000    0.5000
  band No.  band energies     occupation
    154       3.4272      2.00000
    155       3.5050      2.00000
    156       6.7711      0.00000
    157       7.0334      0.00000
 k-point     7 :       0.0000    0.5000    0.5000
  band No.  band energies     occupation
    154       3.4450      2.00000
    155       3.6200      2.00000
    156       6.8817      0.00000
    157       7.1893      0.00000
 k-point     8 :       0.3333    0.5000    0.5000
  band No.  band energies     occupation
    154       3.4788      2.00000
    155       3.5307      2.00000
    156       6.9271      0.00000
    157       6.9590      0.00000
 k-point     9 :       0.5000    0.3333    0.0000
  band No.  band energies     occupation
    154       3.4224      2.00000
    155       3.5264      2.00000
    156       6.8958      0.00000
    157       6.9635      0.00000
```

The valence top lies at (0, 0.5, 0.5) and the conduction bottom at (0, 0, 0.5), so the gap is 6.6427 − 3.6200 = 3.023 eV. Among these points the least direct gap is 3.039 eV, at (0, 0, 0.5). At the same settings the hybrid thus changes the gap by +1.225 eV. Those settings, with no rVV10, a lower cutoff and fewer points, take the gap from r²SCAN+rVV10's 1.785 to 1.797 eV, which no error bar here covers. Against the gap of the spectrum's own bands, HSE06's lies 3.0227 − 1.7855 = 1.2372 eV higher. Moving all their empty levels up by that puts their least direct gap at 1.822 + 1.237 = 3.06 eV.

For an error bar both were run again on a 2×2×1 mesh. First r²SCAN, then HSE06:

```
 k-point     4 :       0.5000    0.5000    0.0000
  band No.  band energies     occupation
    154       4.4126      2.00000
    155       4.5725      2.00000
    156       6.5750      0.00000
    157       6.6183      0.00000
 k-point     6 :       0.0000    0.0000    0.5000
  band No.  band energies     occupation
    154       4.4630      2.00000
    155       4.5330      2.00000
    156       6.3617      0.00000
    157       6.8108      0.00000
```

```
 k-point     6 :       0.0000    0.0000    0.5000
  band No.  band energies     occupation
    154       3.4156      2.00000
    155       3.6034      2.00000
    156       6.6411      0.00000
    157       7.1752      0.00000
```

Here the gaps are 6.3617 − 4.5725 = 1.789 eV and 6.6411 − 3.6034 = 3.038 eV, so the hybrid's change is +1.249 eV. HSE06's gaps on the two meshes differ by |3.0227 − 3.0377| = 0.0150 eV.

Heavy atoms' orbitals make up part of the band edges, so r²SCAN was also run with spinors and spin–orbit coupling, self-consistently on a 2×2×1 mesh with the band edges' own points added. Without the coupling it gave edges that are already printed above. These are the edges with it, where each level holds one electron.

```
 k-point     4 :       0.5000    0.5000    0.0000
  band No.  band energies     occupation
    307       4.4267      1.00000
    308       4.4267      1.00000
    309       4.5929      1.00000
    310       4.5929      1.00000
    311       6.5593      0.00000
    312       6.5593      0.00000
    313       6.6248      0.00000
    314       6.6248      0.00000
 k-point     6 :       0.0000    0.0000    0.5000
  band No.  band energies     occupation
    307       4.4800      1.00000
    308       4.4800      1.00000
    309       4.5513      1.00000
    310       4.5513      1.00000
    311       6.3601      0.00000
    312       6.3601      0.00000
    313       6.8039      0.00000
    314       6.8039      0.00000
```

The gap goes from 6.3617 − 4.5725 = 1.789 eV to 6.3601 − 4.5929 = 1.767 eV, a change of -0.022 eV. Added to HSE06's gap, that gives 3.00 eV. The spectrum below leaves the coupling out.

#### Which transitions are allowed

A transition's oscillator strength along an axis is f = ΔE |r|² / (ħ²/2m), with r the dipole between its two states, read from VASP's file WAVEDER. It is added up over degenerate levels, for one spin. ħ²/2m is 3.810 eV Å². Here and below, physical constants are CODATA's. V1 is the highest filled band and C1 the lowest empty one. Here a transition counts as allowed if f reaches 0.05 along some axis, as forbidden if it stays under 0.001, and as weak in between. These are the lowest at the points of the further run, among those from at most the 11 highest filled bands to at most the 7 lowest empty ones, with r²SCAN+rVV10's own energies.

At (0, 0, 0.5):

| ΔE (eV) | From | To | r² along x, y, z (Å²) | f along x | f along y | f along z | Kind |
| --- | --- | --- | --- | --- | --- | --- | --- |
| 1.822 | V1 (Cu d 81% and O p 12%) | C1 (O p 27%, Cu d 22% and Se p 18%) | 0.0837, 0.0001, 0.0440 | 0.0400 | 0.0000 | 0.0210 | weak |
| 1.890 | V2 (Cu d 81% and O p 12%) | C1 (O p 27%, Cu d 22% and Se p 18%) | 0.0264, 0.0072, 0.0961 | 0.0131 | 0.0036 | 0.0477 | weak |
| 2.192 | V3 (Cu d 88% and O p 10%) | C1 (O p 27%, Cu d 22% and Se p 18%) | 0.0004, 0.0002, 0.0574 | 0.0002 | 0.0001 | 0.0330 | weak |
| 2.227 | V4 (Cu d 83% and O p 11%) | C1 (O p 27%, Cu d 22% and Se p 18%) | 0.0024, 0.0721, 0.1091 | 0.0014 | 0.0421 | 0.0638 | allowed |
| 2.269 | V1 (Cu d 81% and O p 12%) | C2 (O p 27%, Cu d 21%, Se p 18% and Cu s 10%) | 0.0096, 0.0008, 0.0277 | 0.0057 | 0.0005 | 0.0165 | weak |
| 2.331 | V1 (Cu d 81% and O p 12%) | C3 (O p 24%, Cu d 17%, Se p 17% and O s 12%) | 0.0073, 0.0080, 0.0055 | 0.0045 | 0.0049 | 0.0034 | weak |
| 2.337 | V2 (Cu d 81% and O p 12%) | C2 (O p 27%, Cu d 21%, Se p 18% and Cu s 10%) | 0.0031, 0.0023, 0.0039 | 0.0019 | 0.0014 | 0.0024 | weak |
| 2.399 | V2 (Cu d 81% and O p 12%) | C3 (O p 24%, Cu d 17%, Se p 17% and O s 12%) | 0.0000, 0.0027, 0.0044 | 0.0000 | 0.0017 | 0.0028 | weak |
| 2.405 | V5 (Cu d 83% and O p 11%) | C1 (O p 27%, Cu d 22% and Se p 18%) | 0.0103, 0.1184, 0.0289 | 0.0065 | 0.0747 | 0.0182 | allowed |
| 2.421 | V6 (Cu d 80% and O p 13%) | C1 (O p 27%, Cu d 22% and Se p 18%) | 0.0464, 0.0070, 0.0452 | 0.0295 | 0.0044 | 0.0287 | weak |
| 2.425 | V1 (Cu d 81% and O p 12%) | C4 (O p 31%, Cu d 20% and Se p 17%) | 0.0011, 0.0001, 0.0006 | 0.0007 | 0.0001 | 0.0003 | forbidden |
| 2.492 | V2 (Cu d 81% and O p 12%) | C4 (O p 31%, Cu d 20% and Se p 17%) | 0.0250, 0.0022, 0.0013 | 0.0164 | 0.0014 | 0.0008 | weak |

At (0.5, 0.333, 0):

| ΔE (eV) | From | To | r² along x, y, z (Å²) | f along x | f along y | f along z | Kind |
| --- | --- | --- | --- | --- | --- | --- | --- |
| 1.991 | V1 (Cu d 81% and O p 13%) | C1 (O p 27%, Se p 27% and Cu d 12%) | 0.0092, 0.0019, 0.0232 | 0.0048 | 0.0010 | 0.0121 | weak |
| 2.063 | V1 (Cu d 81% and O p 13%) | C2 (O p 30%, Cu d 24% and Se p 18%) | 0.0027, 0.0047, 0.0037 | 0.0014 | 0.0025 | 0.0020 | weak |
| 2.155 | V2 (Cu d 82% and O p 11%) | C1 (O p 27%, Se p 27% and Cu d 12%) | 0.0277, 0.0939, 0.0680 | 0.0157 | 0.0531 | 0.0385 | allowed |
| 2.227 | V2 (Cu d 82% and O p 11%) | C2 (O p 30%, Cu d 24% and Se p 18%) | 0.0106, 0.0551, 0.0203 | 0.0062 | 0.0322 | 0.0119 | weak |
| 2.279 | V1 (Cu d 81% and O p 13%) | C3 (O p 28%, Se p 26% and Cu d 14%) | 0.0012, 0.0017, 0.0131 | 0.0007 | 0.0010 | 0.0079 | weak |
| 2.362 | V3 (Cu d 81% and O p 12%) | C1 (O p 27%, Se p 27% and Cu d 12%) | 0.0019, 0.0002, 0.0123 | 0.0012 | 0.0001 | 0.0076 | weak |
| 2.395 | V1 (Cu d 81% and O p 13%) | C4 (O p 28%, Cu d 20% and Se p 19%) | 0.0057, 0.0049, 0.0214 | 0.0036 | 0.0031 | 0.0135 | weak |
| 2.411 | V4 (Cu d 88%) | C1 (O p 27%, Se p 27% and Cu d 12%) | 0.0008, 0.0057, 0.0019 | 0.0005 | 0.0036 | 0.0012 | weak |
| 2.434 | V3 (Cu d 81% and O p 12%) | C2 (O p 30%, Cu d 24% and Se p 18%) | 0.0224, 0.0192, 0.0096 | 0.0143 | 0.0122 | 0.0061 | weak |
| 2.443 | V2 (Cu d 82% and O p 11%) | C3 (O p 28%, Se p 26% and Cu d 14%) | 0.0302, 0.1276, 0.0290 | 0.0193 | 0.0819 | 0.0186 | allowed |
| 2.483 | V4 (Cu d 88%) | C2 (O p 30%, Cu d 24% and Se p 18%) | 0.0017, 0.0033, 0.0070 | 0.0011 | 0.0021 | 0.0045 | weak |
| 2.555 | V5 (Cu d 80% and O p 14%) | C1 (O p 27%, Se p 27% and Cu d 12%) | 0.0053, 0.0022, 0.0109 | 0.0035 | 0.0015 | 0.0073 | weak |

At Γ:

| ΔE (eV) | From | To | r² along x, y, z (Å²) | f along x | f along y | f along z | Kind |
| --- | --- | --- | --- | --- | --- | --- | --- |
| 1.907 | V1 (Cu d 82% and O p 11%) | C1 (O p 30%, Se p 21% and Cu d 18%) | 0.0270, 0.0030, 0.0301 | 0.0135 | 0.0015 | 0.0151 | weak |
| 1.935 | V2 (Cu d 80% and O p 13%) | C1 (O p 30%, Se p 21% and Cu d 18%) | 0.1021, 0.0063, 0.0880 | 0.0519 | 0.0032 | 0.0447 | allowed |
| 2.172 | V1 (Cu d 82% and O p 11%) | C2 (Cu d 30%, O p 19%, O s 13% and Cu s 12%) | 0.0031, 0.0018, 0.0015 | 0.0018 | 0.0010 | 0.0008 | weak |
| 2.199 | V2 (Cu d 80% and O p 13%) | C2 (Cu d 30%, O p 19%, O s 13% and Cu s 12%) | 0.0072, 0.0001, 0.0004 | 0.0042 | 0.0000 | 0.0002 | weak |
| 2.254 | V3 (Cu d 88% and O p 10%) | C1 (O p 30%, Se p 21% and Cu d 18%) | 0.0000, 0.0113, 0.0526 | 0.0000 | 0.0067 | 0.0311 | weak |
| 2.285 | V4 (Cu d 83% and O p 11%) | C1 (O p 30%, Se p 21% and Cu d 18%) | 0.0006, 0.0960, 0.1233 | 0.0004 | 0.0575 | 0.0739 | allowed |
| 2.376 | V1 (Cu d 82% and O p 11%) | C3 (O p 26%, Se p 23% and Cu d 17%) | 0.0051, 0.0007, 0.0166 | 0.0032 | 0.0005 | 0.0104 | weak |
| 2.403 | V2 (Cu d 80% and O p 13%) | C3 (O p 26%, Se p 23% and Cu d 17%) | 0.0011, 0.0003, 0.0035 | 0.0007 | 0.0002 | 0.0022 | weak |
| 2.459 | V5 (Cu d 82% and O p 12%) | C1 (O p 30%, Se p 21% and Cu d 18%) | 0.0276, 0.1185, 0.0528 | 0.0178 | 0.0765 | 0.0341 | allowed |
| 2.481 | V1 (Cu d 82% and O p 11%) | C4 (O p 33%, Cu d 22% and Se p 12%) | 0.0001, 0.0007, 0.0085 | 0.0001 | 0.0004 | 0.0055 | weak |
| 2.493 | V6 (Cu d 81% and O p 12%) | C1 (O p 30%, Se p 21% and Cu d 18%) | 0.0297, 0.0037, 0.0676 | 0.0194 | 0.0024 | 0.0442 | weak |
| 2.508 | V2 (Cu d 80% and O p 13%) | C4 (O p 33%, Cu d 22% and Se p 12%) | 0.0070, 0.0000, 0.0162 | 0.0046 | 0.0000 | 0.0106 | weak |

The lowest transition, at (0, 0, 0.5), goes from Cu d 81% and O p 12% to O p 27%, Cu d 22% and Se p 18%. It is weak, with f = 0.040 along x. The lowest allowed one at the points listed lies 0.113 eV higher, at Γ.

#### The spectrum

These are rows of VASP's imaginary part, every 0.1 eV and then every 0.5, on the 4×4×2 mesh, from just under the gap, before any shift.

```
  frequency dependent IMAGINARY DIELECTRIC FUNCTION (independent particle, no local field effects) density-density
     E(ev)      X         Y         Z        XY        YZ        ZX
    1.600000    0.000000    0.000000    0.000000    0.000000    0.000000    0.000000
    1.700000    0.000000    0.000000    0.000000    0.000000    0.000000    0.000000
    1.800000    0.000000    0.000000    0.000000    0.000000    0.000000    0.000000
    1.900000    0.133471    0.035079    0.132967    0.005886    0.037479    0.052314
    2.000000    0.424916    0.735444    0.925161    0.319641    0.564816    0.470235
    2.100000    0.333554    0.893154    1.132636    0.409936    0.728415    0.510736
    2.200000    0.182212    0.621452    0.419790   -0.067233    0.334566    0.063747
    2.300000    0.447630    1.184570    1.599135   -0.043250    0.886190    0.018207
    2.400000    0.494705    0.689202    0.514866    0.124405    0.241176    0.148772
    2.500000    1.107811    1.686641    1.165041    0.356282    0.630920    0.101134
    2.600000    0.743278    1.157915    0.500058   -0.109912    0.300320   -0.037872
    2.700000    0.869869    0.995564    0.806640    0.122916   -0.067547   -0.007818
    2.800000    1.059279    2.190976    1.075185   -0.197393    0.182722    0.223455
    2.900000    1.905617    1.689343    1.297057   -0.603912    0.069380    0.415138
    3.000000    0.907971    2.877496    0.768306    0.258269    0.433219    0.020581
    3.100000    1.389383    2.139924    1.885594   -0.153575    0.560364    0.212962
    3.200000    0.903552    0.990026    0.971387   -0.056885    0.239754    0.124341
    3.300000    1.351056    1.697512    1.611658   -0.262228   -0.083459   -0.078087
    3.400000    1.329995    1.635383    1.178808    0.036485    0.311436   -0.119339
    3.500000    2.003002    1.813357    1.283504    0.061770   -0.144101   -0.385354
    3.600000    1.964360    1.545918    1.115017   -0.000881   -0.079809   -0.429433
    3.700000    2.387971    2.603168    1.526898   -0.031412   -0.073843   -0.200532
    3.800000    1.992143    2.397419    1.402499    0.036559   -0.201266   -0.283327
    3.900000    2.907134    3.275832    1.814544    0.059216    0.276159   -0.787087
    4.000000    1.911695    2.628695    1.941273   -0.262070    0.239999   -0.524854
    4.100000    3.224892    2.385143    1.883766   -0.750931   -0.131814    0.033898
    4.200000    2.243757    2.598807    1.718719   -0.260097    0.089537    0.063706
    4.300000    1.992379    1.735520    1.721885   -0.089691    0.076980   -0.059249
    4.400000    2.467310    2.035471    1.732719    0.271130    0.526135    0.168326
    4.500000    3.360064    2.218742    1.486730   -0.562352    0.449980   -0.290281
    4.600000    2.208583    1.569206    1.577334    0.219729    0.386610    0.423689
    4.700000    1.774574    1.717002    1.566803   -0.060159    0.325015    0.154406
    4.800000    1.846433    1.827898    1.654402    0.129988    0.163481    0.223419
    4.900000    2.042946    1.991584    1.613334   -0.109766    0.036248    0.258648
    5.000000    1.896009    1.804177    2.165371   -0.094917    0.318800    0.046056
    5.100000    1.312204    1.636489    1.809791    0.005707    0.059581   -0.072559
    5.200000    1.858827    1.827845    2.022288    0.102927    0.062836    0.082412
    5.300000    1.563647    2.114420    2.211010    0.144058    0.142913    0.007084
    5.400000    1.817041    2.106448    1.816229    0.132442    0.019909   -0.051880
    5.500000    1.849730    2.231175    2.615163    0.208824    0.131009   -0.366888
    5.600000    1.915360    2.175699    2.579394    0.090843   -0.050340   -0.205677
    5.700000    2.553555    2.333431    2.528144   -0.539605    0.367564   -0.240802
    5.800000    2.664847    2.529803    2.325897   -0.487717    0.181841    0.011261
    5.900000    2.503644    2.562282    2.422382   -0.341891   -0.226337   -0.153709
    6.000000    2.599878    2.853419    2.506453   -0.256287    0.149912   -0.021963
    6.100000    2.732059    2.784010    2.899778   -0.248325    0.167158   -0.338619
    6.200000    2.314083    2.366284    2.619437   -0.028580    0.237404   -0.058907
    6.300000    2.219073    2.068366    2.928033   -0.094185    0.113896    0.059969
    6.400000    2.311483    2.533463    3.460283    0.062595    0.013904    0.167748
    6.500000    2.319597    2.529607    3.025748   -0.085575    0.057326    0.143018
    6.600000    2.290996    2.157945    2.847397   -0.172942   -0.095441    0.012201
    6.700000    2.416636    2.708394    2.656934   -0.268315   -0.092102   -0.185563
    6.800000    2.116925    2.350838    2.199113   -0.163499   -0.007682   -0.122024
    6.900000    2.522678    3.122196    3.179538   -0.196396   -0.338371   -0.157877
    7.000000    2.322540    2.344089    2.555266   -0.080194   -0.380160   -0.189539
    7.100000    2.327333    2.325833    2.179372   -0.314967   -0.135102   -0.136875
    7.200000    2.234093    2.662333    2.795548   -0.082505   -0.342324   -0.059516
    7.300000    2.153163    2.312425    2.709730   -0.150709   -0.234742   -0.220976
    7.400000    2.156221    2.315487    2.335446   -0.138285   -0.278597   -0.171581
    7.500000    2.439986    2.241618    2.309789   -0.090835   -0.430637   -0.153037
    7.600000    2.480745    2.257342    2.602046   -0.168074   -0.386987   -0.192143
    7.700000    2.351923    2.302553    2.228625   -0.011680   -0.309199   -0.028999
    7.800000    2.097199    2.134424    2.609303    0.005128   -0.329671   -0.191486
    7.900000    2.187851    2.394778    2.450717   -0.004373   -0.324490   -0.155659
    8.000000    1.991141    2.459967    2.393916   -0.003586   -0.346551   -0.106924
    8.100000    2.169066    2.705815    2.423109   -0.022771   -0.226762   -0.071477
    8.200000    2.047406    2.589047    2.496036   -0.216417   -0.141992   -0.123730
    8.300000    2.246256    2.682443    2.368800   -0.086296   -0.226313   -0.168723
    8.400000    2.130605    2.479384    2.221596   -0.195915   -0.169359   -0.123381
    8.500000    1.989905    2.452727    2.185031   -0.137416   -0.276498   -0.097786
    8.600000    2.467267    2.560218    2.295644   -0.152196   -0.206935   -0.018225
    8.700000    2.165435    2.406269    2.196404   -0.090194   -0.158013   -0.041415
    8.800000    2.267693    2.133599    2.201685   -0.047993   -0.227893   -0.112253
    8.900000    2.202250    2.604588    2.308786    0.087642   -0.346198   -0.119874
    9.000000    2.255645    2.629617    2.363933    0.052505   -0.206967   -0.071784
    9.100000    2.167609    2.482287    2.645852   -0.057793   -0.186475   -0.296902
    9.200000    2.259729    2.597397    2.513574   -0.023202   -0.072048   -0.191229
    9.300000    2.009918    2.562224    2.293096    0.054405    0.082686   -0.127071
    9.400000    2.290879    2.376654    2.541505   -0.124002   -0.004137   -0.090296
    9.500000    2.373164    2.637122    2.431723   -0.010073    0.061732   -0.087494
    9.600000    2.400643    2.493293    2.527020   -0.022341   -0.049883    0.061800
    9.700000    2.524952    2.546470    2.585157   -0.001156   -0.113532   -0.016837
    9.800000    3.106192    2.716230    2.735087   -0.221996    0.006407   -0.113034
    9.900000    2.968806    2.797549    2.696669   -0.020785   -0.127588   -0.061681
   10.000000    2.851414    3.237721    2.587535    0.273947   -0.221327    0.157636
   10.100000    2.706188    2.737301    2.668695   -0.068481    0.073702   -0.001980
   10.200000    2.873962    2.662654    2.643040   -0.248687    0.107452    0.164190
   10.300000    2.810839    2.776752    2.646661   -0.042891    0.211231    0.293669
   10.400000    2.400538    2.611920    2.564805   -0.113021    0.048400    0.140560
   10.500000    2.745887    2.545763    2.385463    0.064358    0.068648    0.026398
   10.600000    2.871884    2.575721    2.458780    0.133720   -0.124846   -0.109587
   10.700000    2.642833    2.554006    2.916934    0.000260   -0.146890   -0.128979
   10.800000    2.497583    2.564536    2.269613    0.037254    0.013183    0.105387
   10.900000    2.932568    3.227450    3.177863    0.250613   -0.426352   -0.233594
   11.000000    2.538676    2.546564    3.125563   -0.042712   -0.118293    0.079463
   11.100000    2.731132    2.784752    3.296349    0.145191   -0.299375   -0.054583
   11.200000    2.730947    2.562088    2.543869   -0.032439   -0.136863    0.107952
   11.300000    2.784883    2.650588    2.819679    0.036213   -0.179306    0.067818
   11.400000    2.548949    2.561001    2.600920    0.052761   -0.072390    0.155500
   11.500000    2.801241    2.565035    2.833110    0.075986   -0.128614    0.140562
   11.600000    2.409218    2.452829    2.456934    0.050117    0.003391    0.194584
   11.700000    2.443425    2.496598    2.412171    0.036067    0.029810    0.030167
   11.800000    2.301831    2.174541    2.285009   -0.037414   -0.014294    0.034131
   12.000000    2.357992    2.289020    2.158212   -0.008639   -0.048226    0.192186
   12.500000    2.313261    2.063554    2.265718   -0.096595   -0.016128    0.052516
   13.000000    2.161201    2.085597    2.202663   -0.037028   -0.079691    0.086229
   13.500000    1.859945    1.912772    1.875281   -0.034824   -0.041228    0.049536
   14.000000    1.903191    1.849135    1.805387    0.006284   -0.048245    0.099057
   14.500000    1.601561    1.639306    1.525317    0.048861    0.042624   -0.013116
   15.000000    1.636513    1.641803    1.547838    0.069141   -0.094484   -0.040170
   15.500000    1.478524    1.451614    1.591746    0.045503   -0.089922   -0.075289
   16.000000    1.647860    1.626771    1.666541   -0.059263   -0.034240   -0.047041
   16.500000    1.443272    1.472152    1.438271   -0.046234    0.069913    0.006477
   17.000000    1.350448    1.497881    1.401222   -0.013339    0.028608   -0.048904
   17.500000    1.427184    1.372770    1.447072   -0.040224    0.022693   -0.002541
   18.000000    1.308896    1.375197    1.367486   -0.027699    0.078941   -0.030002
   18.500000    1.302796    1.225208    1.323046   -0.031035    0.012392    0.010164
   19.000000    1.296940    1.335628    1.337610   -0.001692   -0.007557   -0.024043
   19.500000    1.189162    1.194342    1.207128    0.033116   -0.007392    0.001622
   20.000000    1.008487    1.083881    1.133695    0.010821   -0.029272   -0.039276
   20.500000    1.210009    1.126738    1.115167   -0.010864   -0.098438   -0.074564
   21.000000    1.238928    0.997549    1.152916    0.029449   -0.025369   -0.103854
   21.500000    0.938324    0.885025    0.922943    0.009400   -0.034160    0.050036
   22.000000    1.029095    0.932797    0.977595    0.018111   -0.000090    0.056555
```

Every transition under 30 eV was moved up by the 1.237 eV that brings the gap to HSE06's, with its dipole kept, and ε₁ was found again. That takes the mean static permittivity from 3.97 to 3.50, with principal values from 3.42 to 3.64.

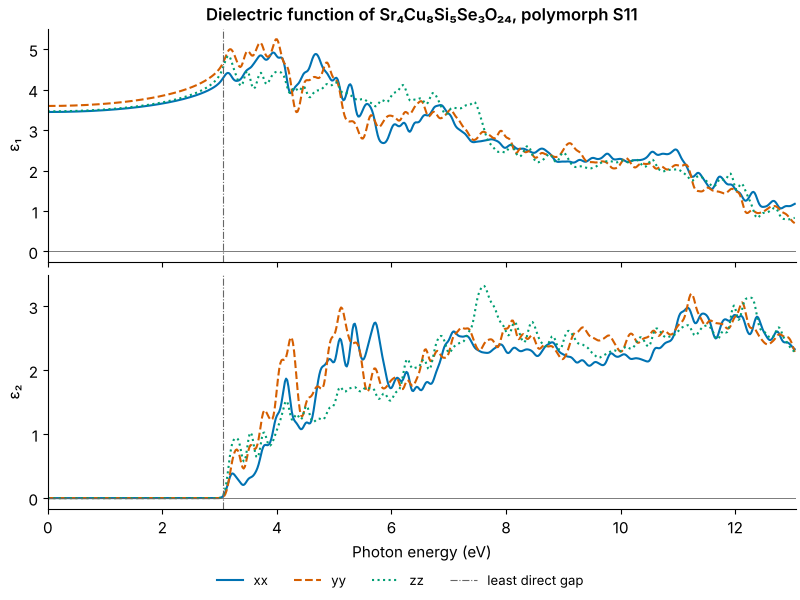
The real (top) and imaginary (bottom) diagonal parts of the dielectric tensor from independent transitions in r²SCAN+rVV10, moved up by 1.24 eV to HSE06's gap, smoothed by 0.05 eV.

The table gives the tensor that results, in the axes above, each value as a mean over 0.02 eV. The complex index is n + ik = √ε, the absorption coefficient is α = 4πk/λ, and the reflectance face on is |(√ε − 1)/(√ε + 1)|². In the table n, k and α are those of the mean of the tensor's diagonal, and R is the mean over its three principal polarisations.

| Energy (eV) | ε₁ xx | ε₁ yy | ε₁ zz | ε₁ xy | ε₁ xz | ε₁ yz | ε₂ xx | ε₂ yy | ε₂ zz | ε₂ xy | ε₂ xz | ε₂ yz | n | k | α (1/µm) | R (%) |
| --- | --- | --- | --- | --- | --- | --- | --- | --- | --- | --- | --- | --- | --- | --- | --- | --- |
| 0.0 | 3.45 | 3.60 | 3.46 | -0.04 | 0.00 | 0.07 | 0.00 | 0.00 | 0.00 | 0.00 | 0.00 | 0.00 | 1.872 | 0.000 | 0.00 | 9.2 |
| 0.5 | 3.46 | 3.61 | 3.48 | -0.04 | 0.00 | 0.08 | 0.00 | 0.00 | 0.00 | 0.00 | 0.00 | 0.00 | 1.875 | 0.000 | 0.00 | 9.3 |
| 1.0 | 3.49 | 3.65 | 3.51 | -0.04 | 0.00 | 0.08 | 0.00 | 0.00 | 0.00 | 0.00 | 0.00 | 0.00 | 1.885 | 0.000 | 0.00 | 9.4 |
| 1.5 | 3.56 | 3.73 | 3.58 | -0.04 | 0.00 | 0.09 | 0.00 | 0.00 | 0.00 | 0.00 | 0.00 | 0.00 | 1.903 | 0.000 | 0.00 | 9.7 |
| 2.0 | 3.66 | 3.85 | 3.69 | -0.04 | 0.01 | 0.11 | 0.00 | 0.00 | 0.00 | 0.00 | 0.00 | 0.00 | 1.932 | 0.000 | 0.00 | 10.1 |
| 2.1 | 3.68 | 3.88 | 3.72 | -0.04 | 0.01 | 0.12 | 0.00 | 0.00 | 0.00 | 0.00 | 0.00 | 0.00 | 1.939 | 0.000 | 0.00 | 10.2 |
| 2.2 | 3.71 | 3.92 | 3.75 | -0.04 | 0.01 | 0.13 | 0.00 | 0.00 | 0.00 | 0.00 | 0.00 | 0.00 | 1.947 | 0.000 | 0.00 | 10.3 |
| 2.3 | 3.75 | 3.96 | 3.78 | -0.04 | 0.02 | 0.13 | 0.00 | 0.00 | 0.00 | 0.00 | 0.00 | 0.00 | 1.957 | 0.000 | 0.00 | 10.5 |
| 2.4 | 3.78 | 4.00 | 3.82 | -0.03 | 0.02 | 0.14 | 0.00 | 0.00 | 0.00 | 0.00 | 0.00 | 0.00 | 1.967 | 0.000 | 0.00 | 10.6 |
| 2.5 | 3.82 | 4.05 | 3.87 | -0.03 | 0.02 | 0.16 | 0.00 | 0.00 | 0.00 | 0.00 | 0.00 | 0.00 | 1.979 | 0.000 | 0.00 | 10.8 |
| 2.6 | 3.87 | 4.11 | 3.93 | -0.03 | 0.03 | 0.17 | 0.00 | 0.00 | 0.00 | 0.00 | 0.00 | 0.00 | 1.992 | 0.000 | 0.00 | 11.0 |
| 2.7 | 3.92 | 4.18 | 3.99 | -0.03 | 0.04 | 0.19 | 0.00 | 0.00 | 0.00 | 0.00 | 0.00 | 0.00 | 2.008 | 0.000 | 0.00 | 11.2 |
| 2.8 | 3.98 | 4.26 | 4.07 | -0.02 | 0.05 | 0.22 | 0.00 | 0.00 | 0.00 | 0.00 | 0.00 | 0.00 | 2.026 | 0.000 | 0.00 | 11.5 |
| 2.9 | 4.06 | 4.37 | 4.18 | -0.01 | 0.07 | 0.26 | 0.00 | 0.00 | 0.00 | 0.00 | 0.00 | 0.00 | 2.050 | 0.000 | 0.00 | 11.8 |
| 3.0 | 4.16 | 4.51 | 4.34 | 0.01 | 0.11 | 0.32 | 0.00 | 0.00 | 0.00 | 0.00 | 0.00 | 0.00 | 2.083 | 0.000 | 0.00 | 12.3 |
| 3.1 | 4.38 | 4.76 | 4.69 | 0.06 | 0.21 | 0.47 | 0.04 | 0.01 | 0.04 | 0.00 | 0.01 | 0.01 | 2.148 | 0.006 | 0.20 | 13.2 |
| 3.2 | 4.38 | 5.13 | 4.82 | 0.18 | 0.37 | 0.62 | 0.50 | 0.58 | 1.02 | 0.20 | 0.35 | 0.52 | 2.191 | 0.159 | 5.17 | 14.1 |
| 3.3 | 4.24 | 4.77 | 4.44 | -0.07 | 0.01 | 0.30 | 0.27 | 0.84 | 0.94 | 0.38 | 0.44 | 0.66 | 2.124 | 0.161 | 5.37 | 13.4 |
| 3.4 | 4.26 | 4.48 | 3.84 | -0.44 | -0.39 | -0.14 | 0.07 | 0.07 | 0.23 | 0.01 | 0.07 | 0.05 | 2.048 | 0.031 | 1.06 | 11.8 |
| 3.5 | 4.52 | 5.26 | 4.88 | -0.11 | -0.16 | 0.47 | 0.34 | 0.73 | 0.99 | -0.09 | 0.05 | 0.49 | 2.217 | 0.154 | 5.48 | 14.5 |
| 3.6 | 4.73 | 4.77 | 3.76 | -0.04 | -0.06 | -0.23 | 0.33 | 0.60 | 0.64 | 0.01 | 0.09 | 0.29 | 2.107 | 0.124 | 4.53 | 12.8 |
| 3.7 | 4.94 | 5.28 | 4.59 | -0.20 | -0.13 | 0.08 | 0.36 | 0.64 | 0.51 | -0.02 | -0.06 | 0.28 | 2.225 | 0.112 | 4.22 | 14.5 |
| 3.8 | 4.59 | 4.61 | 3.72 | -0.48 | -0.13 | -0.29 | 0.82 | 1.35 | 1.07 | 0.09 | 0.03 | 0.45 | 2.091 | 0.258 | 9.94 | 13.2 |
| 3.9 | 4.78 | 4.65 | 4.29 | -0.13 | 0.08 | -0.29 | 0.85 | 1.24 | 0.92 | 0.01 | -0.12 | -0.01 | 2.152 | 0.233 | 9.23 | 13.8 |
| 4.0 | 4.56 | 5.64 | 4.47 | -0.34 | 0.10 | 0.19 | 1.57 | 1.87 | 1.19 | -0.11 | 0.30 | -0.01 | 2.238 | 0.345 | 13.99 | 15.5 |
| 4.1 | 4.92 | 4.46 | 4.36 | -0.36 | 0.06 | -0.05 | 1.61 | 2.60 | 1.37 | -0.21 | 0.38 | 0.34 | 2.182 | 0.427 | 17.75 | 15.5 |
| 4.2 | 3.50 | 4.74 | 3.56 | 0.52 | -0.42 | -0.03 | 2.27 | 2.38 | 1.97 | -0.22 | 0.66 | 0.51 | 2.055 | 0.537 | 22.85 | 15.0 |
| 4.3 | 4.15 | 3.47 | 4.35 | -0.07 | -0.26 | 0.00 | 1.08 | 2.20 | 1.10 | -0.32 | 0.07 | 0.39 | 2.029 | 0.360 | 15.68 | 13.1 |
| 4.4 | 4.12 | 3.53 | 3.80 | -0.05 | -0.39 | -0.28 | 1.07 | 1.15 | 1.09 | -0.01 | 0.18 | 0.24 | 1.973 | 0.280 | 12.47 | 11.6 |
| 4.5 | 4.57 | 4.41 | 4.18 | -0.07 | -0.48 | -0.40 | 1.35 | 1.66 | 1.78 | -0.14 | 0.08 | 0.19 | 2.127 | 0.375 | 17.11 | 14.3 |
| 4.6 | 4.78 | 4.28 | 3.82 | 0.22 | -0.36 | 0.04 | 0.95 | 1.42 | 1.01 | -0.06 | -0.13 | 0.06 | 2.089 | 0.269 | 12.56 | 13.1 |
| 4.7 | 4.94 | 4.25 | 3.99 | 0.02 | -0.55 | -0.45 | 1.64 | 1.78 | 1.27 | 0.16 | -0.20 | 0.06 | 2.128 | 0.368 | 17.52 | 14.1 |
| 4.8 | 4.36 | 4.33 | 4.00 | -0.06 | -0.24 | -0.12 | 2.03 | 1.60 | 1.23 | 0.06 | -0.41 | -0.19 | 2.093 | 0.386 | 18.80 | 13.9 |
| 4.9 | 4.38 | 4.76 | 4.21 | -0.15 | -0.02 | -0.05 | 2.28 | 2.69 | 1.56 | 0.16 | -0.18 | -0.09 | 2.168 | 0.501 | 24.90 | 15.7 |
| 5.0 | 4.12 | 4.07 | 4.13 | -0.10 | -0.37 | -0.02 | 1.77 | 2.52 | 1.35 | 0.12 | -0.05 | -0.09 | 2.076 | 0.453 | 22.95 | 14.2 |
| 5.1 | 4.09 | 4.07 | 3.95 | -0.06 | -0.12 | 0.06 | 2.74 | 3.18 | 1.85 | 0.14 | -0.81 | 0.35 | 2.101 | 0.617 | 31.89 | 16.1 |
| 5.2 | 3.78 | 3.26 | 4.10 | -0.40 | 0.31 | 0.03 | 1.65 | 2.54 | 1.49 | -0.08 | -0.57 | 0.03 | 1.985 | 0.477 | 25.15 | 13.6 |
| 5.3 | 4.28 | 3.15 | 3.78 | -0.36 | 0.44 | -0.26 | 2.31 | 2.26 | 1.52 | -0.27 | -0.02 | 0.10 | 1.998 | 0.509 | 27.32 | 13.6 |
| 5.4 | 2.95 | 3.03 | 3.59 | 0.41 | 0.33 | 0.12 | 2.29 | 2.27 | 1.51 | -0.26 | -0.08 | -0.09 | 1.866 | 0.541 | 29.63 | 12.7 |
| 5.5 | 3.46 | 2.61 | 3.76 | 0.11 | 0.12 | 0.01 | 2.06 | 1.90 | 1.58 | 0.02 | 0.00 | 0.24 | 1.876 | 0.493 | 27.46 | 12.0 |
| 5.6 | 3.65 | 3.33 | 3.52 | 0.26 | 0.23 | 0.21 | 2.51 | 1.40 | 1.57 | -0.11 | 0.03 | 0.12 | 1.930 | 0.473 | 26.86 | 12.4 |
| 5.7 | 3.56 | 3.30 | 3.56 | -0.34 | -0.02 | 0.07 | 2.91 | 2.06 | 1.94 | 0.21 | 0.33 | 0.35 | 1.954 | 0.589 | 34.05 | 14.0 |
| 5.8 | 2.77 | 3.00 | 3.83 | 0.10 | 0.32 | -0.06 | 2.35 | 1.76 | 1.63 | 0.21 | 0.36 | 0.40 | 1.862 | 0.514 | 30.23 | 12.0 |
| 5.9 | 2.58 | 3.29 | 3.61 | -0.13 | -0.20 | -0.26 | 1.83 | 1.69 | 1.67 | -0.11 | 0.16 | 0.39 | 1.839 | 0.470 | 28.10 | 11.4 |
| 6.0 | 3.06 | 3.32 | 3.91 | 0.04 | 0.04 | -0.26 | 1.47 | 1.87 | 1.39 | 0.07 | 0.02 | 0.10 | 1.899 | 0.416 | 25.30 | 11.5 |
| 6.1 | 3.08 | 3.32 | 3.86 | -0.13 | -0.08 | -0.25 | 1.86 | 1.96 | 1.65 | -0.13 | 0.17 | 0.11 | 1.910 | 0.478 | 29.53 | 12.2 |
| 6.2 | 3.22 | 3.45 | 4.20 | -0.05 | -0.18 | -0.09 | 1.64 | 1.48 | 1.90 | 0.00 | -0.02 | 0.20 | 1.951 | 0.429 | 26.98 | 12.2 |
| 6.3 | 2.53 | 3.16 | 3.48 | 0.15 | -0.39 | -0.31 | 2.25 | 1.95 | 2.30 | -0.20 | 0.20 | 0.23 | 1.845 | 0.587 | 37.51 | 12.9 |
| 6.4 | 3.39 | 3.66 | 3.86 | 0.09 | -0.10 | -0.14 | 1.86 | 1.82 | 2.27 | 0.10 | 0.00 | -0.02 | 1.972 | 0.502 | 32.59 | 13.2 |
| 6.5 | 3.16 | 3.70 | 3.91 | -0.01 | -0.21 | -0.12 | 1.55 | 1.84 | 1.98 | 0.29 | -0.03 | 0.17 | 1.950 | 0.459 | 30.23 | 12.5 |
| 6.6 | 3.36 | 3.29 | 3.43 | -0.30 | -0.22 | -0.18 | 2.02 | 2.76 | 2.30 | 0.27 | -0.01 | 0.13 | 1.932 | 0.611 | 40.86 | 14.0 |
| 6.7 | 3.42 | 3.51 | 4.14 | -0.06 | -0.34 | -0.21 | 1.57 | 1.96 | 1.88 | 0.07 | 0.00 | 0.18 | 1.974 | 0.457 | 31.02 | 12.8 |
| 6.8 | 3.52 | 3.36 | 3.86 | -0.39 | -0.03 | -0.18 | 2.14 | 2.54 | 2.50 | 0.28 | -0.37 | -0.08 | 1.986 | 0.603 | 41.53 | 14.5 |
| 6.9 | 3.76 | 3.42 | 3.52 | -0.60 | 0.01 | -0.03 | 2.29 | 2.08 | 2.57 | -0.29 | -0.25 | 0.28 | 1.978 | 0.585 | 40.94 | 14.1 |
| 7.0 | 3.39 | 3.53 | 3.50 | -0.25 | 0.03 | -0.34 | 2.26 | 1.99 | 2.06 | -0.43 | -0.17 | 0.30 | 1.941 | 0.541 | 38.42 | 13.3 |
| 7.1 | 2.99 | 3.20 | 3.39 | 0.01 | -0.13 | -0.42 | 2.66 | 2.57 | 2.33 | -0.39 | -0.14 | -0.01 | 1.906 | 0.661 | 47.57 | 14.2 |
| 7.2 | 3.06 | 3.32 | 3.54 | -0.01 | 0.05 | -0.06 | 2.48 | 2.69 | 2.36 | -0.23 | -0.11 | 0.05 | 1.931 | 0.650 | 47.45 | 14.3 |
| 7.3 | 3.04 | 3.16 | 3.77 | 0.00 | -0.07 | -0.23 | 2.56 | 2.58 | 2.40 | -0.19 | -0.26 | 0.10 | 1.936 | 0.650 | 48.06 | 14.4 |
| 7.4 | 2.75 | 2.69 | 3.64 | 0.10 | 0.25 | -0.24 | 2.51 | 2.60 | 2.49 | -0.06 | -0.14 | 0.27 | 1.866 | 0.679 | 50.93 | 14.2 |
| 7.5 | 2.84 | 2.78 | 3.67 | -0.07 | 0.20 | -0.42 | 2.36 | 2.31 | 3.30 | 0.01 | 0.05 | 0.20 | 1.895 | 0.701 | 53.29 | 14.5 |
| 7.6 | 2.79 | 3.07 | 3.18 | -0.05 | -0.01 | -0.43 | 2.28 | 2.43 | 3.36 | -0.08 | 0.15 | 0.00 | 1.877 | 0.716 | 55.13 | 14.5 |
| 7.7 | 2.77 | 2.92 | 2.64 | -0.18 | -0.10 | -0.34 | 2.28 | 2.50 | 3.11 | -0.03 | 0.02 | 0.08 | 1.817 | 0.724 | 56.47 | 14.2 |
| 7.8 | 2.77 | 2.70 | 2.53 | -0.21 | -0.17 | -0.48 | 2.45 | 2.61 | 3.15 | -0.07 | 0.00 | 0.05 | 1.801 | 0.760 | 60.08 | 14.6 |
| 7.9 | 2.66 | 3.13 | 2.44 | -0.17 | -0.26 | -0.37 | 2.48 | 2.41 | 2.73 | -0.15 | -0.04 | -0.12 | 1.800 | 0.706 | 56.50 | 13.8 |
| 8.0 | 2.49 | 2.70 | 2.34 | 0.04 | -0.08 | -0.34 | 2.13 | 2.62 | 2.63 | -0.20 | -0.11 | -0.06 | 1.736 | 0.709 | 57.50 | 13.1 |
| 8.1 | 2.68 | 2.84 | 2.84 | 0.07 | -0.07 | -0.65 | 2.31 | 2.97 | 2.68 | -0.32 | -0.19 | 0.01 | 1.821 | 0.729 | 59.83 | 14.3 |
| 8.2 | 2.55 | 2.38 | 2.39 | 0.07 | -0.04 | -0.44 | 2.17 | 2.14 | 2.60 | -0.12 | -0.18 | -0.33 | 1.702 | 0.677 | 56.26 | 12.2 |
| 8.3 | 2.60 | 2.40 | 2.34 | -0.10 | 0.02 | -0.25 | 2.34 | 2.89 | 2.41 | -0.17 | -0.19 | -0.14 | 1.729 | 0.737 | 61.97 | 13.4 |
| 8.4 | 2.48 | 2.65 | 2.68 | 0.19 | 0.02 | -0.43 | 2.30 | 2.38 | 2.72 | -0.26 | -0.08 | -0.17 | 1.760 | 0.700 | 59.64 | 13.2 |
| 8.5 | 2.34 | 2.22 | 2.15 | 0.06 | -0.08 | -0.28 | 2.26 | 2.51 | 2.63 | -0.10 | -0.05 | -0.32 | 1.668 | 0.740 | 63.75 | 13.0 |
| 8.6 | 2.55 | 2.48 | 2.25 | 0.02 | -0.05 | -0.31 | 2.28 | 2.27 | 2.42 | -0.08 | -0.14 | -0.26 | 1.701 | 0.682 | 59.42 | 12.3 |
| 8.7 | 2.47 | 2.24 | 2.28 | 0.11 | 0.05 | -0.27 | 2.42 | 2.35 | 2.29 | -0.16 | -0.07 | -0.39 | 1.680 | 0.700 | 61.75 | 12.4 |
| 8.8 | 2.45 | 2.31 | 2.37 | 0.09 | 0.02 | -0.08 | 2.56 | 2.56 | 2.70 | -0.21 | -0.20 | -0.50 | 1.718 | 0.759 | 67.67 | 13.7 |
| 8.9 | 2.17 | 2.35 | 2.10 | 0.21 | 0.05 | -0.07 | 2.31 | 2.34 | 2.32 | -0.07 | -0.07 | -0.28 | 1.645 | 0.706 | 63.71 | 12.2 |
| 9.0 | 2.23 | 2.60 | 2.61 | 0.05 | -0.06 | -0.12 | 2.34 | 2.20 | 2.58 | 0.01 | -0.13 | -0.31 | 1.719 | 0.690 | 62.91 | 12.6 |
| 9.1 | 2.27 | 2.70 | 2.28 | 0.07 | 0.08 | -0.06 | 2.20 | 2.31 | 2.73 | 0.02 | -0.30 | -0.42 | 1.708 | 0.707 | 65.18 | 12.8 |
| 9.2 | 2.13 | 2.45 | 2.10 | -0.03 | 0.14 | 0.09 | 2.14 | 2.70 | 2.56 | 0.00 | -0.13 | -0.37 | 1.666 | 0.740 | 69.03 | 13.0 |
| 9.3 | 2.32 | 2.51 | 2.25 | -0.02 | 0.08 | 0.09 | 2.19 | 2.69 | 2.51 | -0.03 | -0.08 | -0.24 | 1.698 | 0.726 | 68.40 | 13.0 |
| 9.4 | 2.16 | 2.17 | 2.14 | -0.07 | 0.00 | 0.07 | 2.08 | 2.51 | 2.31 | -0.14 | -0.08 | -0.18 | 1.629 | 0.705 | 67.20 | 12.1 |
| 9.5 | 2.38 | 2.25 | 2.09 | 0.05 | 0.02 | -0.02 | 2.01 | 2.42 | 2.13 | -0.08 | -0.15 | -0.18 | 1.639 | 0.667 | 64.20 | 11.5 |
| 9.6 | 2.26 | 2.20 | 2.09 | -0.01 | 0.14 | 0.05 | 2.06 | 2.41 | 2.06 | -0.19 | -0.18 | -0.25 | 1.623 | 0.670 | 65.20 | 11.5 |
| 9.7 | 2.31 | 2.25 | 2.21 | 0.07 | 0.13 | -0.03 | 2.06 | 2.50 | 2.25 | -0.10 | -0.09 | -0.33 | 1.653 | 0.687 | 67.57 | 12.0 |
| 9.8 | 2.58 | 2.28 | 2.30 | 0.07 | 0.15 | 0.08 | 2.34 | 2.64 | 2.31 | -0.05 | -0.02 | -0.18 | 1.702 | 0.714 | 70.94 | 12.9 |
| 9.9 | 2.34 | 2.16 | 2.21 | 0.12 | 0.04 | 0.09 | 2.27 | 2.45 | 2.41 | -0.15 | -0.01 | -0.16 | 1.659 | 0.717 | 71.93 | 12.6 |
| 10.0 | 2.35 | 2.15 | 2.22 | 0.15 | 0.01 | -0.04 | 2.28 | 2.31 | 2.37 | -0.11 | -0.06 | -0.11 | 1.653 | 0.701 | 71.06 | 12.2 |
| 10.1 | 2.14 | 2.36 | 2.15 | 0.24 | 0.04 | 0.09 | 2.31 | 2.54 | 2.62 | -0.17 | 0.02 | -0.25 | 1.667 | 0.748 | 76.56 | 13.2 |
| 10.2 | 2.28 | 2.16 | 2.28 | 0.10 | 0.08 | 0.14 | 2.13 | 2.65 | 2.34 | -0.03 | -0.12 | -0.08 | 1.659 | 0.716 | 74.00 | 12.5 |
| 10.3 | 2.25 | 2.16 | 2.34 | 0.03 | 0.00 | 0.14 | 2.19 | 2.31 | 2.48 | -0.09 | -0.21 | -0.08 | 1.656 | 0.703 | 73.42 | 12.3 |
| 10.4 | 2.28 | 2.16 | 2.12 | 0.11 | 0.19 | 0.23 | 2.05 | 2.41 | 2.38 | -0.09 | -0.12 | -0.10 | 1.635 | 0.697 | 73.51 | 12.1 |
| 10.5 | 2.34 | 2.14 | 2.19 | 0.03 | 0.14 | 0.20 | 2.08 | 2.42 | 2.26 | 0.02 | -0.13 | 0.04 | 1.640 | 0.686 | 73.01 | 11.9 |
| 10.6 | 2.39 | 1.93 | 2.14 | 0.00 | 0.23 | 0.05 | 2.46 | 2.66 | 2.76 | -0.10 | -0.23 | -0.02 | 1.666 | 0.789 | 84.73 | 13.9 |
| 10.7 | 2.39 | 2.15 | 1.86 | 0.19 | 0.22 | 0.03 | 2.38 | 2.62 | 2.72 | -0.10 | 0.03 | 0.02 | 1.655 | 0.777 | 84.31 | 13.7 |
| 10.8 | 2.38 | 1.97 | 1.98 | 0.09 | 0.25 | -0.04 | 2.43 | 2.58 | 2.43 | 0.03 | -0.01 | -0.09 | 1.639 | 0.757 | 82.83 | 13.1 |
| 10.9 | 2.44 | 2.03 | 1.96 | 0.03 | 0.17 | -0.02 | 2.45 | 2.57 | 2.53 | 0.00 | -0.06 | -0.03 | 1.651 | 0.763 | 84.27 | 13.3 |
| 11.0 | 2.63 | 2.09 | 2.04 | 0.01 | 0.10 | 0.06 | 2.86 | 2.75 | 2.54 | -0.15 | 0.01 | -0.07 | 1.701 | 0.799 | 89.09 | 14.3 |
| 11.1 | 2.22 | 2.09 | 1.88 | 0.19 | 0.22 | -0.03 | 2.83 | 2.84 | 2.65 | -0.13 | -0.05 | -0.09 | 1.661 | 0.835 | 93.89 | 14.7 |
| 11.2 | 1.95 | 2.19 | 1.84 | 0.19 | 0.23 | 0.03 | 2.97 | 3.26 | 2.73 | 0.11 | 0.13 | -0.21 | 1.671 | 0.894 | 101.53 | 15.7 |
| 11.3 | 1.81 | 1.30 | 1.84 | -0.19 | 0.19 | 0.21 | 2.54 | 2.97 | 2.44 | 0.08 | 0.05 | -0.07 | 1.546 | 0.858 | 98.23 | 14.6 |
| 11.4 | 1.93 | 1.48 | 1.91 | -0.15 | 0.30 | 0.20 | 2.94 | 2.86 | 2.71 | -0.07 | 0.27 | 0.08 | 1.600 | 0.886 | 102.37 | 15.3 |
| 11.5 | 1.65 | 1.72 | 1.69 | 0.10 | 0.00 | 0.09 | 2.99 | 2.72 | 2.82 | 0.02 | 0.42 | 0.14 | 1.581 | 0.900 | 104.90 | 15.3 |
| 11.6 | 1.43 | 1.40 | 1.63 | 0.04 | -0.13 | -0.12 | 2.71 | 2.83 | 2.73 | -0.13 | 0.13 | 0.09 | 1.520 | 0.908 | 106.70 | 15.3 |
| 11.7 | 1.94 | 1.38 | 1.76 | 0.12 | -0.05 | -0.12 | 2.48 | 2.80 | 2.39 | 0.00 | 0.05 | 0.07 | 1.542 | 0.828 | 98.21 | 13.8 |
| 11.8 | 1.76 | 1.37 | 1.63 | 0.25 | -0.15 | -0.15 | 2.75 | 2.79 | 2.77 | -0.14 | 0.05 | -0.11 | 1.546 | 0.896 | 107.14 | 15.2 |
| 11.9 | 1.59 | 1.50 | 1.96 | 0.06 | -0.01 | -0.11 | 2.67 | 2.69 | 2.57 | 0.02 | -0.04 | -0.04 | 1.552 | 0.852 | 102.72 | 14.3 |
| 12.0 | 1.38 | 1.41 | 1.07 | 0.15 | 0.15 | 0.03 | 3.21 | 3.17 | 3.53 | 0.16 | -0.29 | -0.33 | 1.555 | 1.064 | 129.35 | 18.7 |
| 12.1 | 1.56 | 1.61 | 1.94 | 0.13 | 0.00 | -0.25 | 3.12 | 3.37 | 2.93 | 0.26 | -0.01 | -0.25 | 1.623 | 0.966 | 118.48 | 16.9 |
| 12.2 | 1.22 | 0.86 | 1.36 | -0.09 | 0.20 | 0.21 | 2.62 | 2.80 | 3.16 | -0.07 | 0.10 | -0.27 | 1.454 | 0.984 | 121.66 | 16.8 |
| 12.3 | 1.54 | 1.12 | 1.13 | 0.07 | 0.09 | -0.04 | 2.52 | 2.69 | 3.16 | 0.07 | -0.04 | -0.20 | 1.471 | 0.949 | 118.27 | 16.0 |
| 12.4 | 1.00 | 0.87 | 0.62 | -0.10 | 0.16 | 0.26 | 2.82 | 2.44 | 2.35 | -0.01 | 0.01 | -0.25 | 1.323 | 0.959 | 120.52 | 16.4 |
| 12.5 | 1.18 | 1.02 | 0.95 | 0.03 | 0.15 | 0.20 | 2.51 | 2.26 | 2.50 | -0.03 | 0.05 | -0.08 | 1.359 | 0.892 | 113.00 | 14.6 |
| 12.6 | 1.23 | 1.19 | 1.05 | -0.04 | 0.16 | 0.12 | 2.38 | 2.37 | 2.48 | 0.15 | 0.12 | 0.03 | 1.383 | 0.871 | 111.23 | 14.1 |
| 12.7 | 1.44 | 1.20 | 1.25 | 0.03 | 0.12 | 0.07 | 2.67 | 2.50 | 2.54 | -0.02 | 0.14 | -0.06 | 1.445 | 0.889 | 114.46 | 14.6 |
| 12.8 | 0.98 | 0.90 | 0.69 | 0.00 | 0.04 | 0.22 | 2.46 | 2.64 | 2.67 | 0.05 | 0.25 | -0.11 | 1.340 | 0.967 | 125.40 | 16.4 |
| 12.9 | 1.16 | 0.95 | 0.86 | -0.08 | -0.02 | 0.11 | 2.56 | 2.63 | 2.61 | 0.03 | -0.01 | 0.08 | 1.373 | 0.947 | 123.76 | 15.9 |
| 13.0 | 1.14 | 0.68 | 0.89 | -0.08 | 0.04 | 0.00 | 2.33 | 2.47 | 2.30 | 0.01 | 0.09 | -0.01 | 1.311 | 0.903 | 118.98 | 14.9 |
| 13.5 | 0.88 | 0.89 | 0.98 | -0.09 | -0.11 | 0.13 | 2.41 | 2.21 | 2.29 | 0.03 | 0.05 | 0.00 | 1.303 | 0.884 | 120.89 | 14.4 |
| 14.0 | 0.56 | 0.59 | 0.70 | 0.03 | 0.04 | 0.00 | 2.38 | 2.16 | 2.10 | -0.06 | 0.01 | 0.01 | 1.207 | 0.917 | 130.16 | 15.5 |
| 14.5 | 0.52 | 0.68 | 0.65 | 0.11 | 0.04 | 0.02 | 2.00 | 1.98 | 2.10 | -0.06 | 0.11 | -0.02 | 1.169 | 0.866 | 127.30 | 14.3 |
| 15.0 | 0.41 | 0.53 | 0.47 | 0.11 | -0.08 | 0.05 | 1.84 | 1.93 | 1.81 | 0.06 | 0.06 | -0.04 | 1.093 | 0.852 | 129.48 | 14.5 |
| 15.5 | 0.59 | 0.64 | 0.68 | 0.12 | -0.07 | 0.06 | 1.60 | 1.69 | 1.67 | -0.02 | 0.03 | 0.03 | 1.098 | 0.754 | 118.46 | 11.7 |
| 16.0 | 0.72 | 0.60 | 0.66 | 0.05 | -0.05 | -0.14 | 1.67 | 1.75 | 1.63 | 0.04 | 0.07 | 0.01 | 1.111 | 0.758 | 122.87 | 11.7 |
| 16.5 | 0.56 | 0.47 | 0.64 | 0.01 | -0.01 | 0.11 | 1.61 | 1.63 | 1.59 | 0.06 | -0.04 | -0.10 | 1.062 | 0.757 | 126.65 | 12.0 |
| 17.0 | 0.67 | 0.65 | 0.70 | -0.01 | 0.10 | 0.11 | 1.68 | 1.66 | 1.52 | 0.01 | 0.04 | -0.04 | 1.102 | 0.735 | 126.56 | 11.1 |
| 17.5 | 0.45 | 0.45 | 0.48 | -0.06 | -0.03 | 0.10 | 1.57 | 1.55 | 1.60 | -0.03 | 0.04 | 0.09 | 1.024 | 0.768 | 136.28 | 12.7 |
| 18.0 | 0.50 | 0.45 | 0.56 | -0.02 | 0.01 | 0.01 | 1.39 | 1.53 | 1.43 | -0.03 | 0.04 | 0.09 | 1.009 | 0.719 | 131.09 | 11.3 |
| 18.5 | 0.60 | 0.44 | 0.62 | 0.03 | 0.00 | 0.03 | 1.37 | 1.43 | 1.43 | -0.03 | -0.06 | 0.04 | 1.017 | 0.693 | 129.99 | 10.6 |
| 19.0 | 0.53 | 0.48 | 0.56 | 0.06 | -0.04 | 0.00 | 1.31 | 1.36 | 1.49 | -0.02 | 0.07 | 0.05 | 1.002 | 0.692 | 133.26 | 10.7 |
| 19.5 | 0.44 | 0.36 | 0.46 | 0.01 | -0.02 | -0.04 | 1.31 | 1.35 | 1.44 | 0.01 | 0.00 | 0.04 | 0.962 | 0.710 | 140.41 | 11.6 |
| 20.0 | 0.45 | 0.43 | 0.44 | 0.02 | -0.03 | -0.07 | 1.17 | 1.28 | 1.32 | -0.01 | -0.03 | 0.06 | 0.942 | 0.669 | 135.56 | 10.7 |
| 20.5 | 0.41 | 0.41 | 0.41 | 0.06 | 0.00 | -0.02 | 1.35 | 1.17 | 1.19 | -0.05 | -0.02 | 0.00 | 0.925 | 0.669 | 139.00 | 10.9 |
| 21.0 | 0.44 | 0.37 | 0.45 | 0.06 | -0.04 | -0.04 | 1.14 | 1.11 | 1.14 | 0.04 | 0.01 | -0.03 | 0.902 | 0.626 | 133.26 | 10.1 |
| 21.5 | 0.47 | 0.39 | 0.43 | -0.01 | -0.02 | -0.01 | 1.09 | 1.01 | 1.05 | 0.05 | -0.05 | -0.07 | 0.885 | 0.594 | 129.42 | 9.4 |
| 22.0 | 0.40 | 0.39 | 0.42 | -0.02 | 0.07 | 0.02 | 1.01 | 1.03 | 1.09 | 0.03 | -0.03 | 0.00 | 0.871 | 0.598 | 133.26 | 9.7 |
| 22.5 | 0.38 | 0.30 | 0.35 | 0.02 | 0.11 | 0.04 | 1.07 | 1.00 | 0.99 | 0.05 | -0.06 | -0.04 | 0.844 | 0.605 | 138.04 | 10.4 |
| 23.0 | 0.71 | 0.59 | 0.68 | 0.01 | 0.11 | 0.08 | 1.01 | 0.86 | 1.04 | 0.02 | 0.04 | -0.01 | 0.957 | 0.506 | 117.93 | 6.4 |

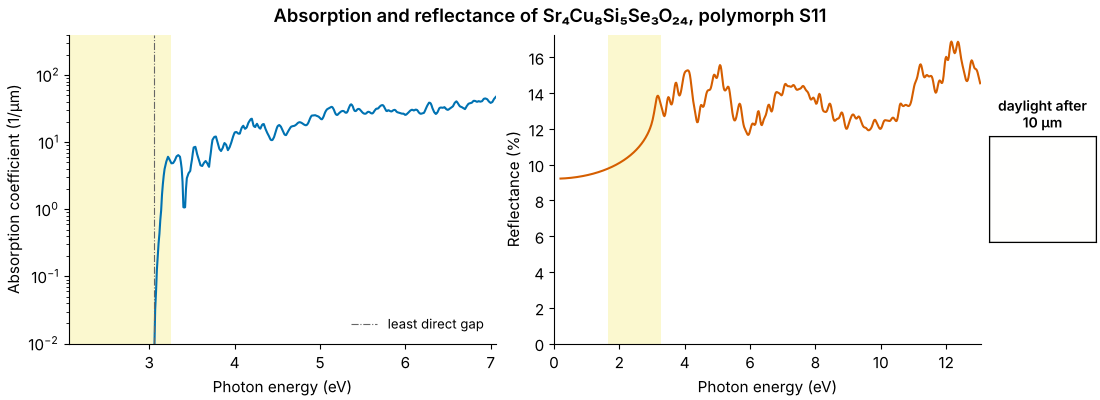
The absorption coefficient of the mean permittivity (left), and the reflectance face on as a mean over polarisations, smoothed by 0.05 eV (middle), moved up by 1.24 eV to HSE06's gap. Yellow marks the visible range. The square is the colour of daylight after 10 µm of the crystal, with no loss to reflection.

Daylight that has passed 10 µm of the crystal has the CIELAB coordinates L* 100, a* 0, b* 0, which is colourless. With no shift it has L* 4, a* 29, b* 7, which is dark purple-red. Daylight and the eye are the CIE's standards, D65 and the observer of 1931. Excitons, which are left out, absorb below the gap, and so could colour it.

These are the most prominent peaks of the mean ε₂ between bands below 13 eV, after smoothing by 0.1 eV. The shares are those of the transitions within 0.25 eV of each, by the shells on which they start and end.

| Energy (eV) | ε₂ | Largest shares |
| --- | --- | --- |
| 4.18 | 1.72 | Cu d → O p 24%, Cu d → Se p 17% and Cu d → Cu d 15% |
| 5.14 | 2.24 | Cu d → O p 25%, Cu d → Se p 16% and Cu d → Cu d 14% |
| 7.64 | 2.64 | O p → O p 15%, Cu d → O p 10% and Cu d → Sr d 10% |
| 12.12 | 2.89 | O p → Sr d 23% and O p → O p 14% |

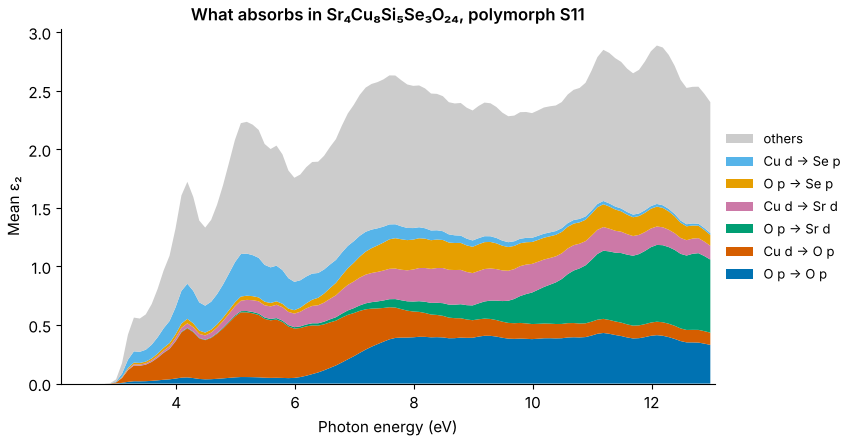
The mean ε₂, moved up by 1.24 eV to HSE06's gap, smoothed by 0.1 eV and split by the shells on which its transitions start and end. The shares are those at the coarser mesh's points, by the states' weights in the atoms' spheres.

#### Energy loss and films

A fast electron loses energy in proportion to −Im(1/ε), which peaks at a plasmon, where ε₁ passes through zero. A peak at which ε₁ stays far from zero comes from transitions between bands, and the main plasmon can lie above the range shown. Local fields, which are left out, move such peaks, and transitions above 30 eV count here only by their static part. The curve is highest near the end of its range, and isn't reliable there, since local fields can damp such a rise strongly and the calculated bands are running out.

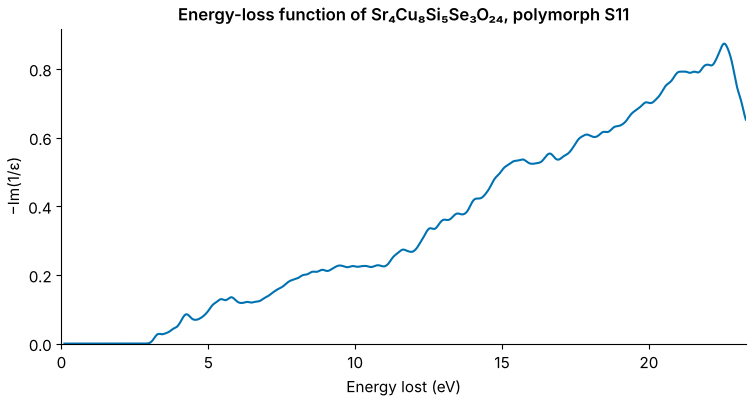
The loss function of the mean permittivity, as fast electrons would see it at small angles, moved up by 1.24 eV to HSE06's gap, smoothed by 0.1 eV.

| Peak (eV) | −Im(1/ε) | ε₁ there | ε₂ there |
| --- | --- | --- | --- |
| 22.56 | 0.87 | 0.40 | 0.92 |

A free-standing film of thickness d passes the share |(1 − r²) e^(iδ) / (1 − r² e^(2iδ))|² of the light, with r = (√ε − 1)/(√ε + 1) and δ = 2π √ε d/λ. The table gives it in %, for the mean permittivity.

| Wavelength (nm) | 50 nm | 200 nm | 1000 nm |
| --- | --- | --- | --- |
| 193 | 16.3 | 0.1 | 0.0 |
| 248 | 26.5 | 0.8 | 0.0 |
| 355 | 50.3 | 25.2 | 0.6 |
| 405 | 59.8 | 94.8 | 59.9 |
| 486 | 66.5 | 68.6 | 87.5 |
| 589 | 72.8 | 73.7 | 68.0 |
| 656 | 76.2 | 88.3 | 92.4 |
| 1064 | 88.5 | 77.6 | 68.9 |
| 1550 | 94.1 | 68.8 | 69.9 |
| 2500 | 97.6 | 77.3 | 69.0 |

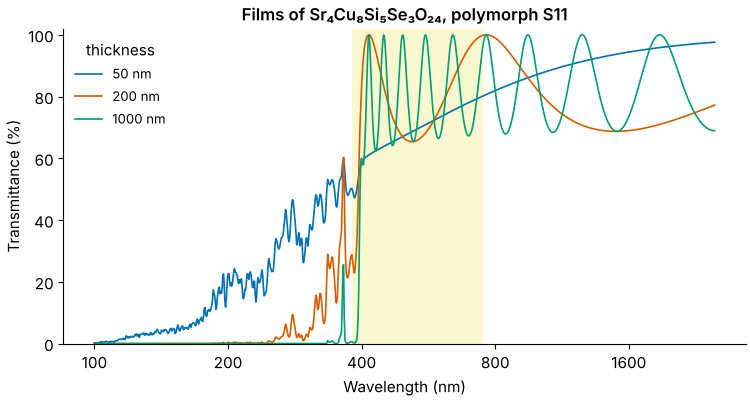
The transmittance of free-standing films of fine grains, with their interference fringes, moved up by 1.24 eV to HSE06's gap. Yellow marks the visible range.

#### Refractive index

Under the gap the principal indices are the roots of the tensor's eigenvalues, and the birefringence is the greatest less the least. The lattice's part, which lowers the index in the infrared, is left out.

| Wavelength (nm) | Least | Middle | Greatest | Mean | Birefringence |
| --- | --- | --- | --- | --- | --- |
| 486 | 1.944 | 1.967 | 2.045 | 1.985 | 0.101 |
| 589 | 1.907 | 1.923 | 1.987 | 1.939 | 0.080 |
| 656 | 1.895 | 1.908 | 1.969 | 1.924 | 0.074 |
| 1064 | 1.866 | 1.875 | 1.928 | 1.890 | 0.063 |
| 1550 | 1.857 | 1.865 | 1.917 | 1.880 | 0.060 |
| 2500 | 1.853 | 1.860 | 1.911 | 1.875 | 0.058 |
| 5000 | 1.851 | 1.858 | 1.909 | 1.872 | 0.058 |

The Abbe number is (n₅₈₉ − 1)/(n₄₈₆ − n₆₅₆) = 0.9392/0.06121 = 15. Infrared phonons and excitons, which are missing, would both lower it.

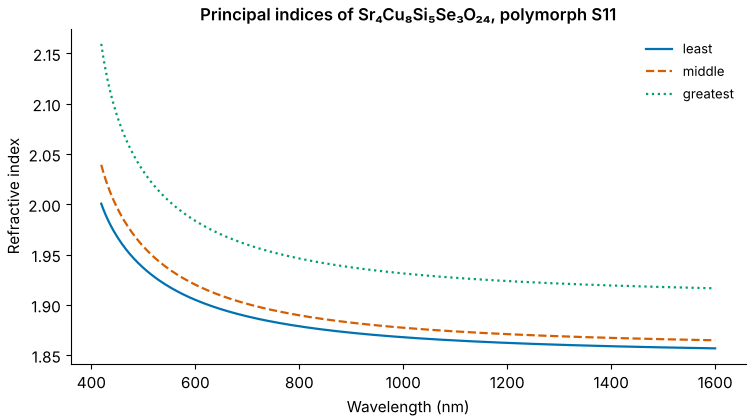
The three principal refractive indices where the crystal doesn't absorb by direct transitions, moved up by 1.24 eV to HSE06's gap. The lattice's part is left out.

Up to 2.29 eV the mean permittivity fits Sellmeier's form n² = 2.4933 + 1.0107 λ²/(λ² − 0.07057), with λ in µm, and misses by 2.3e-04 as a root mean square. From it come the group index, n − λ dn/dλ, and the dispersion of the group velocity, λ³/(2πc²) d²n/dλ². The lattice's part, which turns the dispersion negative in the infrared, is left out.

| Wavelength (nm) | Index | Group index | Dispersion (fs²/mm) |
| --- | --- | --- | --- |
| 589 | 1.940 | 2.107 | 686 |
| 656 | 1.924 | 2.047 | 533 |
| 1064 | 1.890 | 1.928 | 232 |
| 1550 | 1.880 | 1.897 | 143 |
| 2500 | 1.875 | 1.881 | 84 |

#### Excitons

The gap is indirect, so this is the exciton between the two band edges, and not the one that light makes directly. The band structure's run gave the edges' curvatures along x, y and z, as inverse masses in units of the free electron's: 0.152, 0.058, 0.010 for holes and 0.546, 0.640, 0.399 for electrons. Their means are 0.073 and 0.528, so the reduced mass is μ = 1/(0.073 + 0.528) = 1.662. With the electronic permittivity ε = 3.50, the hydrogen model binds an exciton by 13.606 eV × μ/ε² = 1842 meV, at a radius of 0.529 Å × ε/μ = 1.1 Å. That radius is under 8 Å, the least at which the model is trusted here, so the number only says that the exciton is tightly bound.

#### As a solar absorber

A film of thickness d with a mirror behind it absorbs the share 1 − exp(−2αd) of each energy in the standard spectrum AM1.5G (ASTM G173, 1000 W/m²), which gives its short-circuit current J. Its dark current is taken as the emission of a perfect absorber with its gap of 3.0227 eV, without spin–orbit coupling, at 300 K: J₀ = 2πq (kT)³ (x² + 2x + 2) exp(−x)/(h³c²) = 6.33e-45 mA/cm², with q the electron's charge and x the gap over kT. So a weak edge lowers the current, and isn't allowed to raise the open-circuit voltage, V = kT ln(J/J₀ + 1)/q. The efficiency is the greatest power on the diode's curve, J × V × the fill factor, over the sunlight's. All the sunlight above the gap would give 1.7 mA/cm² and 4.3%, which is Shockley and Queisser's limit. Defects, reflection and transport are left out.

| Thickness (nm) | J (mA/cm²) | Share of the light above the gap (%) | V (V) | Fill factor | Efficiency (%) |
| --- | --- | --- | --- | --- | --- |
| 50 | 0.50 | 29 | 2.613 | 0.945 | 1.2 |
| 100 | 0.77 | 45 | 2.624 | 0.945 | 1.9 |
| 200 | 1.04 | 60 | 2.632 | 0.945 | 2.6 |
| 500 | 1.24 | 71 | 2.637 | 0.945 | 3.1 |
| 1000 | 1.32 | 76 | 2.638 | 0.945 | 3.3 |
| 2000 | 1.38 | 79 | 2.639 | 0.945 | 3.4 |
| 5000 | 1.44 | 83 | 2.641 | 0.945 | 3.6 |

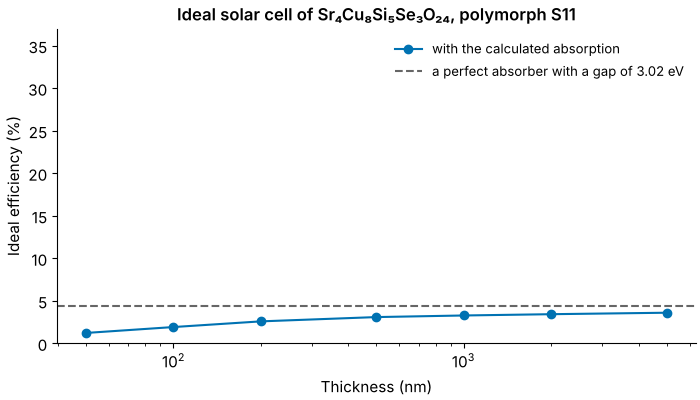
An ideal solar cell's efficiency against the film's thickness, with two passes of the light and a perfect absorber's dark current.

#### Error bars

Each value was found again from the coarser mesh's spectrum, and with the gap raised by its own error bar. Its error bar is the root of the sum of the two changes' squares. That covers the sampling of the Brillouin zone alone. The last column has each value with r²SCAN+rVV10's own gap, and so shows how much it hangs on the functional. Neither covers excitons, local fields or the lattice's motion.

|  | Finer mesh | Coarser mesh | Gap raised by its error bar | ± | With no shift |
| --- | --- | --- | --- | --- | --- |
| Mean electronic permittivity after the shift | 3.504 | 3.587 | 3.499 | 0.083 | 3.974 |
| Least principal permittivity | 3.423 | 3.478 | 3.418 | 0.056 | 3.849 |
| Greatest principal permittivity | 3.639 | 3.753 | 3.634 | 0.114 | 4.168 |
| Mean index at 589 nm | 1.9392 | 1.9653 | 1.9373 | 0.0262 | – |
| Birefringence at 589 nm without local fields | 0.0797 | 0.1017 | 0.0792 | 0.0220 | – |
| Abbe number | 15.3 | 14.7 | 15.5 | 0.6 | – |
| Energy at which absorption first reaches 1 per µm (eV) | 3.140 | 3.146 | 3.151 | 0.013 | 1.913 |
| Absorption 0.5 eV above the least direct gap (1/µm) | 6.78 | 8.01 | 6.93 | 1.24 | 4.29 |
| Absorption 1 eV above the least direct gap (1/µm) | 13.27 | 9.12 | 13.85 | 4.19 | 8.94 |
| Ideal solar efficiency of a 500 nm film (%) | 3.09 | 2.82 | 3.01 | 0.29 | 22.00 |
| Ideal solar efficiency of a 2 µm film (%) | 3.43 | 3.08 | 3.31 | 0.38 | 24.12 |
| Solar limit of a perfect absorber with the same gap (%) | 4.34 | 4.34 | 4.17 | 0.17 | 27.42 |
| Reflectance at 589 nm (%) | 10.21 | 10.60 | 10.18 | 0.39 | 13.76 |

The error bar of HSE06's gaps is the 0.0150 eV between its two meshes, and covers the mesh alone.

#### Limits

The shift rests on HSE06. Another hybrid can give another gap, which the error bars don't cover.

The exciton's radius is too small for the hydrogen model, so its binding is only a rough size.

Local fields differ between the axes, so they can change the birefringence by far more than its error bar here. A self-consistent response to a field includes them, and this spectrum doesn't.



Further known sources of error: the limited number of empty bands.

## Carrier masses of Sr4Cu8Si5Se3O24 (S11)

The bands are VASP's, in r²SCAN, with a Hubbard U where the polymorph has one.

The values are those of state S11, which stands for the polymorph.

### The bands

The cell, in Å, is the one relaxed in r²SCAN+rVV10, with 44 atoms. Tensors below are in its Cartesian frame, directions in square brackets are the nearest short multiples of its vectors, within 8°, and k-points are fractions of its reciprocal vectors.

```
    7.1631     0.0242    -0.0139
    2.1798     7.4784    -0.0726
    0.0098     3.6039    11.2367
```

The density was found in r²SCAN without spin–orbit coupling, in VASP, with plane waves to 500 eV on a 4×4×3 mesh. rVV10, which serves the forces, is left out.

VASP printed these iterations, with the energy, its change and the residuals:

```
       N       E                     dE             d eps       ncg     rms          rms(c)
DAV:   1    -0.482576278117E+03   -0.48258E+03   -0.81222E+00 13288   0.222E+01    0.175E+01
DAV:   2    -0.482568759579E+03    0.75185E-02   -0.46238E+00 11752   0.260E+01    0.122E+01
DAV:   3    -0.482411852702E+03    0.15691E+00   -0.22569E+00 11952   0.192E+01    0.803E+00
DAV:   4    -0.482336017662E+03    0.75835E-01   -0.66296E-01 14072   0.787E+00    0.192E+00
DAV:   5    -0.482327190152E+03    0.88275E-02   -0.21792E-01 14288   0.348E+00    0.112E+00
DAV:   6    -0.482329652945E+03   -0.24628E-02   -0.78336E-02 15040   0.196E+00    0.859E-01
DAV:   7    -0.482330809653E+03   -0.11567E-02   -0.25722E-02 15664   0.929E-01    0.476E-01
DAV:   8    -0.482331443502E+03   -0.63385E-03   -0.90279E-03 14080   0.507E-01    0.345E-01
DAV:   9    -0.482331196751E+03    0.24675E-03   -0.26483E-03 11560   0.481E-01    0.823E-02
DAV:  10    -0.482331189452E+03    0.72982E-05   -0.73471E-04 10488   0.227E-01    0.617E-02
DAV:  11    -0.482331194218E+03   -0.47659E-05   -0.22450E-04  9232   0.760E-02    0.465E-02
DAV:  12    -0.482331187971E+03    0.62472E-05   -0.66785E-05  6704   0.631E-02
   1 F= -.48233119E+03 E0= -.48233119E+03  d E =-.217113E-30
```

Transport needs the bands' slopes within a few kT of each edge, which a uniform mesh smooths over where a valley is narrow. So the levels were found on a 6×6×4 mesh, and its spacing was then halved, up to three times, wherever a band bends sharply near an edge. That gave 83 distinct k-points, 76 of them on the uniform mesh. 14 valence and 7 conduction bands come within 1.2 eV of the edges, and BoltzTraP2 fitted each by a Fourier series that reaches 83 Å in real space. The density, the levels and the fit took 2916 s on 16 CPUs (AMD EPYC).

These are the levels in eV that VASP returned at those k-points, beginning with the nearest to either edge. V1 is the highest valence level and C1 the lowest conduction level.

| k | V3 | V2 | V1 | C1 | C2 | C3 |
| --- | --- | --- | --- | --- | --- | --- |
| (0, 0, 0.5) | 4.1618 | 4.4635 | 4.5317 | 6.3618 | 6.8104 | 6.8865 |
| (0.5, 0.5, 0) | 4.1889 | 4.4160 | 4.5689 | 6.5749 | 6.6183 | 6.8673 |
| (0.5, 0.5, 0.25) | 4.1917 | 4.4243 | 4.5689 | 6.5618 | 6.6223 | 6.8785 |
| (0.5, 0.5, 0.5) | 4.1946 | 4.4323 | 4.5688 | 6.5485 | 6.6271 | 6.8860 |
| (0.5, 0.333, −0.25) | 4.1908 | 4.4063 | 4.5655 | 6.5718 | 6.6267 | 6.8402 |
| (0.5, 0.333, 0) | 4.1895 | 4.3986 | 4.5651 | 6.5645 | 6.6301 | 6.8478 |
| (0.5, 0.333, 0.5) | 4.1969 | 4.4125 | 4.5645 | 6.5629 | 6.6245 | 6.8518 |
| (0.5, 0.333, 0.25) | 4.1959 | 4.4050 | 4.5641 | 6.5560 | 6.6279 | 6.8596 |
| (0, 0, 0.375) | 4.1617 | 4.4651 | 4.5292 | 6.3688 | 6.7958 | 6.8885 |
| (0, 0.083, −0.375) | 4.1631 | 4.4681 | 4.5300 | 6.3704 | 6.8147 | 6.8977 |
| (0.083, 0, 0.5) | 4.1622 | 4.4614 | 4.5281 | 6.3719 | 6.7935 | 6.8909 |
| (0.333, 0.5, 0) | 4.1949 | 4.4398 | 4.5582 | 6.5767 | 6.6317 | 6.8709 |
| (0.333, 0.5, 0.25) | 4.1968 | 4.4472 | 4.5580 | 6.5894 | 6.6301 | 6.8811 |
| (0.083, 0, 0.375) | 4.1624 | 4.4631 | 4.5255 | 6.3738 | 6.7896 | 6.8867 |
| (0.333, 0.5, −0.25) | 4.2035 | 4.4481 | 4.5554 | 6.5774 | 6.6210 | 6.8802 |
| (0.5, 0.167, −0.25) | 4.1893 | 4.3733 | 4.5553 | 6.5341 | 6.6645 | 6.7768 |
| (0.333, 0.5, 0.5) | 4.2053 | 4.4554 | 4.5550 | 6.5885 | 6.6219 | 6.8858 |
| (0.333, 0.333, 0.25) | 4.1774 | 4.4398 | 4.5546 | 6.5855 | 6.6269 | 6.8984 |
| (0.5, 0.167, 0.5) | 4.1976 | 4.3755 | 4.5546 | 6.5410 | 6.6563 | 6.7752 |
| (0.333, 0.333, 0) | 4.1763 | 4.4343 | 4.5545 | 6.5690 | 6.6430 | 6.8808 |
| (0.333, −0.333, 0.25) | 4.2082 | 4.4227 | 4.5544 | 6.5405 | 6.6879 | 6.8246 |
| (0.5, 0.167, 0) | 4.1868 | 4.3697 | 4.5544 | 6.5218 | 6.6666 | 6.7809 |
| (0.333, 0.333, 0.5) | 4.1811 | 4.4466 | 4.5540 | 6.5786 | 6.6198 | 6.8919 |
| (0.333, 0.333, −0.25) | 4.1797 | 4.4412 | 4.5539 | 6.5639 | 6.6331 | 6.8787 |
| (0.333, −0.333, 0) | 4.2028 | 4.4177 | 4.5539 | 6.5264 | 6.6826 | 6.8412 |
| (0, 0.083, 0.5) | 4.1627 | 4.4669 | 4.5317 | 6.3771 | 6.8116 | 6.8792 |
| (0.5, 0.167, 0.25) | 4.1954 | 4.3720 | 4.5537 | 6.5269 | 6.6604 | 6.7792 |
| (0.333, −0.333, 0.5) | 4.2170 | 4.4304 | 4.5493 | 6.5526 | 6.6821 | 6.8246 |
| (0.5, 0, 0.5) | 4.1958 | 4.3586 | 4.5490 | 6.5234 | 6.6693 | 6.7446 |
| (0.333, −0.333, −0.25) | 4.2120 | 4.4253 | 4.5489 | 6.5370 | 6.6776 | 6.8417 |
| (0.5, 0, 0.25) | 4.1895 | 4.3584 | 4.5485 | 6.5098 | 6.6819 | 6.7384 |
| (0.083, 0.083, −0.375) | 4.1621 | 4.4651 | 4.5299 | 6.3824 | 6.7887 | 6.9162 |
| (0.5, 0, 0) | 4.1832 | 4.3581 | 4.5481 | 6.4985 | 6.6921 | 6.7322 |
| (0.083, 0.083, 0.5) | 4.1623 | 4.4649 | 4.5307 | 6.3843 | 6.7929 | 6.8925 |
| (0.333, 0.167, 0.25) | 4.1713 | 4.4084 | 4.5462 | 6.5221 | 6.6464 | 6.8552 |
| (0.333, 0.167, 0.5) | 4.1714 | 4.4139 | 4.5460 | 6.5112 | 6.6524 | 6.8639 |
| (0.333, 0.167, 0) | 4.1668 | 4.4058 | 4.5456 | 6.5297 | 6.6449 | 6.8551 |
| (0.333, 0.167, −0.25) | 4.1674 | 4.4114 | 4.5454 | 6.5173 | 6.6531 | 6.8610 |
| (0.333, −0.167, 0.25) | 4.1972 | 4.3953 | 4.5444 | 6.4827 | 6.7417 | 6.7621 |
| (0, 0, 0.25) | 4.1616 | 4.4694 | 4.5224 | 6.3872 | 6.7600 | 6.8927 |
| (0.333, −0.167, 0) | 4.1895 | 4.3948 | 4.5427 | 6.4800 | 6.7422 | 6.7607 |
| (0.333, −0.167, 0.5) | 4.2017 | 4.4002 | 4.5406 | 6.5098 | 6.7198 | 6.7628 |
| (0.333, 0, 0.25) | 4.1787 | 4.3879 | 4.5398 | 6.4662 | 6.6905 | 6.7984 |
| (0.167, 0.5, 0) | 4.1985 | 4.4864 | 4.5395 | 6.5263 | 6.7326 | 6.8671 |
| (0.333, −0.167, −0.25) | 4.1939 | 4.3998 | 4.5389 | 6.5056 | 6.7275 | 6.7557 |
| (0.333, 0, 0) | 4.1713 | 4.3881 | 4.5384 | 6.4819 | 6.6753 | 6.7997 |
| (0.333, 0, 0.5) | 4.1784 | 4.3924 | 4.5383 | 6.4808 | 6.6776 | 6.8113 |
| (0.167, 0.5, 0.25) | 4.2036 | 4.4921 | 4.5375 | 6.5449 | 6.7460 | 6.8713 |
| (0.333, 0, −0.25) | 4.1714 | 4.3925 | 4.5369 | 6.4979 | 6.6623 | 6.8114 |
| (0, 0.167, −0.25) | 4.1710 | 4.4798 | 4.5260 | 6.3950 | 6.8283 | 6.9050 |
| (0.167, 0.333, −0.25) | 4.1880 | 4.4877 | 4.5352 | 6.5039 | 6.7407 | 6.8859 |
| (0, 0.5, 0.5) | 4.2170 | 4.5086 | 4.5347 | 6.5438 | 6.8351 | 6.8586 |
| (0.167, 0.333, 0.5) | 4.1868 | 4.4916 | 4.5345 | 6.5365 | 6.7415 | 6.8658 |
| (0, 0.5, 0.25) | 4.2077 | 4.5076 | 4.5344 | 6.5210 | 6.8192 | 6.8658 |
| (0.167, 0.5, −0.25) | 4.2104 | 4.4937 | 4.5342 | 6.5419 | 6.7268 | 6.8732 |
| (0.167, −0.333, 0.25) | 4.2061 | 4.4742 | 4.5342 | 6.4932 | 6.7864 | 6.8308 |
| (0, 0.5, 0) | 4.1980 | 4.5066 | 4.5341 | 6.5007 | 6.8098 | 6.8592 |
| (0.167, −0.333, 0) | 4.1968 | 4.4709 | 4.5341 | 6.4850 | 6.7734 | 6.8559 |
| (0.167, 0.333, 0) | 4.1803 | 4.4858 | 4.5331 | 6.5071 | 6.7548 | 6.9012 |
| (0, 0.333, 0.5) | 4.1990 | 4.4986 | 4.5328 | 6.5128 | 6.8152 | 6.8668 |
| (0.167, 0.333, 0.25) | 4.1787 | 4.4900 | 4.5321 | 6.5393 | 6.7551 | 6.8897 |
| (0.167, 0.167, 0.5) | 4.1648 | 4.4650 | 4.5318 | 6.4436 | 6.7476 | 6.9061 |
| (0, 0.167, 0.5) | 4.1683 | 4.4758 | 4.5316 | 6.4179 | 6.8080 | 6.8756 |
| (0, 0.333, −0.25) | 4.1983 | 4.4992 | 4.5316 | 6.4730 | 6.8301 | 6.8679 |
| (0.167, 0, 0.5) | 4.1638 | 4.4493 | 4.5244 | 6.3998 | 6.7540 | 6.8864 |
| (0.167, 0.5, 0.5) | 4.2152 | 4.5006 | 4.5310 | 6.5623 | 6.7405 | 6.8715 |
| (0.167, 0.167, −0.25) | 4.1644 | 4.4636 | 4.5303 | 6.4373 | 6.7472 | 6.9352 |
| (0, 0.333, 0.25) | 4.1886 | 4.5018 | 4.5266 | 6.5095 | 6.8401 | 6.8603 |
| (0.167, −0.333, −0.25) | 4.2031 | 4.4787 | 4.5266 | 6.5151 | 6.7756 | 6.8438 |
| (0.167, 0.167, 0.25) | 4.1640 | 4.4660 | 4.5264 | 6.4779 | 6.7228 | 6.8966 |
| (0.167, −0.333, 0.5) | 4.2122 | 4.4827 | 4.5260 | 6.5251 | 6.7831 | 6.8262 |
| (0.167, 0, 0.25) | 4.1645 | 4.4486 | 4.5219 | 6.4057 | 6.7443 | 6.8713 |
| (0, 0.333, 0) | 4.1882 | 4.5027 | 4.5250 | 6.4711 | 6.8374 | 6.8803 |
| (0.167, 0.167, 0) | 4.1636 | 4.4645 | 4.5250 | 6.4689 | 6.7295 | 6.9144 |
| (0.167, −0.167, 0.25) | 4.1840 | 4.4544 | 4.5246 | 6.4198 | 6.7989 | 6.8363 |
| (0.167, −0.167, 0) | 4.1773 | 4.4533 | 4.5224 | 6.4390 | 6.7791 | 6.8348 |
| (0, 0.167, 0.25) | 4.1657 | 4.4817 | 4.5216 | 6.4572 | 6.7551 | 6.8816 |
| (0.167, 0, −0.25) | 4.1622 | 4.4488 | 4.5216 | 6.4326 | 6.7111 | 6.8978 |
| (0.167, −0.167, 0.5) | 4.1821 | 4.4586 | 4.5216 | 6.4520 | 6.7580 | 6.8530 |
| (0.167, −0.167, −0.25) | 4.1754 | 4.4575 | 4.5194 | 6.4757 | 6.7357 | 6.8498 |
| (0.167, 0, 0) | 4.1627 | 4.4481 | 4.5191 | 6.4416 | 6.6950 | 6.8872 |
| (0, 0.167, 0) | 4.1681 | 4.4885 | 4.5131 | 6.4276 | 6.7970 | 6.8864 |
| (0, 0, 0) | 4.1615 | 4.4785 | 4.5099 | 6.4193 | 6.7054 | 6.8974 |

BoltzTraP2 returned 4.5690 eV for the valence band's top and 6.3619 eV for the conduction band's bottom. Their difference is a gap of 1.793 eV, against 1.790 eV in the run that relaxed the cell, which had rVV10 and other settings. A semilocal gap is too narrow, and a hybrid functional widens it by mixing in exact exchange. In separate runs in our DFT code, the dielectric-dependent hybrid of r²SCAN made this state's gap 2.241 eV wider than r²SCAN did, so for transport the two sides were moved that much further apart. That matters only for carriers that heat excites across it, and leaves the masses as they are.

A series can swing between its points, so 40 further k-points beside the edges were calculated and kept out of the fit:

| k | V1 calculated | V1 fitted | C1 calculated | C1 fitted |
| --- | --- | --- | --- | --- |
| (0.005, −0.012, 0.239) | 4.5218 | 4.5218 | 6.3858 | 6.3858 |
| (−0.026, −0.009, 0.278) | 4.5245 | 4.5244 | 6.3835 | 6.3835 |
| (−0.016, 0.032, 0.179) | 4.5173 | 4.5170 | 6.4108 | 6.4107 |
| (−0.068, 0.059, 0.307) | 4.5228 | 4.5229 | 6.4083 | 6.4091 |
| (0.005, −0.012, 0.489) | 4.5317 | 4.5316 | 6.3621 | 6.3620 |
| (−0.026, −0.009, −0.472) | 4.5312 | 4.5311 | 6.3633 | 6.3633 |
| (−0.016, 0.032, 0.429) | 4.5304 | 4.5305 | 6.3704 | 6.3705 |
| (−0.068, 0.059, −0.443) | 4.5272 | 4.5275 | 6.3729 | 6.3729 |
| (0.005, 0.155, −0.261) | 4.5265 | 4.5264 | 6.3911 | 6.3911 |
| (−0.026, 0.158, −0.222) | 4.5228 | 4.5234 | 6.3929 | 6.3932 |
| (−0.016, 0.199, −0.321) | 4.5287 | 4.5291 | 6.4104 | 6.4107 |
| (−0.068, 0.226, −0.193) | 4.5229 | 4.5244 | 6.4207 | 6.4213 |
| (0.171, −0.012, 0.239) | 4.5219 | 4.5219 | 6.4060 | 6.4060 |
| (0.14, −0.009, 0.278) | 4.5210 | 4.5214 | 6.3937 | 6.3935 |
| (0.15, 0.032, 0.179) | 4.5198 | 4.5201 | 6.4212 | 6.4217 |
| (0.099, 0.059, 0.307) | 4.5232 | 4.5236 | 6.4010 | 6.4013 |
| (0.171, −0.012, 0.489) | 4.5240 | 4.5240 | 6.4018 | 6.4018 |
| (0.14, −0.009, −0.472) | 4.5244 | 4.5246 | 6.3924 | 6.3925 |
| (0.15, 0.032, 0.429) | 4.5252 | 4.5253 | 6.3936 | 6.3934 |
| (0.099, 0.059, −0.443) | 4.5293 | 4.5294 | 6.3808 | 6.3808 |
| (−0.495, 0.322, −0.011) | 4.5646 | 4.5645 | 6.5613 | 6.5619 |
| (0.474, 0.325, 0.028) | 4.5645 | 4.5644 | 6.5682 | 6.5659 |
| (0.484, 0.365, −0.071) | 4.5666 | 4.5665 | 6.5757 | 6.5733 |
| (0.432, 0.392, 0.057) | 4.5656 | 4.5656 | 6.5852 | 6.5774 |
| (−0.495, 0.322, −0.261) | 4.5649 | 4.5649 | 6.5694 | 6.5701 |
| (0.474, 0.325, −0.222) | 4.5648 | 4.5647 | 6.5748 | 6.5719 |
| (0.484, 0.365, −0.321) | 4.5665 | 4.5664 | 6.5735 | 6.5711 |
| (0.432, 0.392, −0.193) | 4.5653 | 4.5652 | 6.5845 | 6.5755 |
| (−0.495, 0.488, −0.011) | 4.5689 | 4.5689 | 6.5750 | 6.5749 |
| (0.474, 0.491, 0.028) | 4.5687 | 4.5687 | 6.5760 | 6.5756 |
| (0.484, −0.468, −0.071) | 4.5686 | 4.5686 | 6.5719 | 6.5722 |
| (0.432, −0.441, 0.057) | 4.5668 | 4.5669 | 6.5748 | 6.5758 |
| (−0.495, 0.488, 0.239) | 4.5688 | 4.5688 | 6.5615 | 6.5615 |
| (0.474, 0.491, 0.278) | 4.5687 | 4.5688 | 6.5617 | 6.5627 |
| (0.484, −0.468, 0.179) | 4.5689 | 4.5689 | 6.5713 | 6.5715 |
| (0.432, −0.441, 0.307) | 4.5665 | 4.5669 | 6.5724 | 6.5741 |
| (−0.495, 0.488, 0.489) | 4.5688 | 4.5688 | 6.5487 | 6.5488 |
| (0.474, 0.491, −0.472) | 4.5684 | 4.5684 | 6.5499 | 6.5510 |
| (0.484, −0.468, 0.429) | 4.5686 | 4.5686 | 6.5529 | 6.5548 |
| (0.432, −0.441, −0.443) | 4.5650 | 4.5653 | 6.5572 | 6.5613 |

Over all the bands, weighted by how near each level is to its edge, the root mean square miss is 0.8 meV. The series doesn't overshoot the calculated edges.

### Valleys and band edges

A valley is a minimum of a band's distance from the gap. Minima with a barrier of under 15 meV between them count as one valley, which is placed at a point of symmetry if it holds one, and its depth is that of its lowest point. These lie within 0.3 eV of their edge. Copies are those that symmetry makes, less any that are joined in that way, and more copies or bands hold more carriers at the same energy.

| Carriers | k | Depth (eV) | Copies | Bands |
| --- | --- | --- | --- | --- |
| holes | (0.5, 0.5, 0) | 0.000 | 1 | 1 |
| holes | (0, 0.5, 0.5) | 0.060 | 1 | 1 |
| electrons | (0, 0, 0.5) | 0.000 | 1 | 1 |
| electrons | (0.5, 0.5, 0) | 0.247 | 1 | 1 |

The highest valence band is 0.06 eV wide among the calculated points, and the lowest conduction band 0.23 eV.

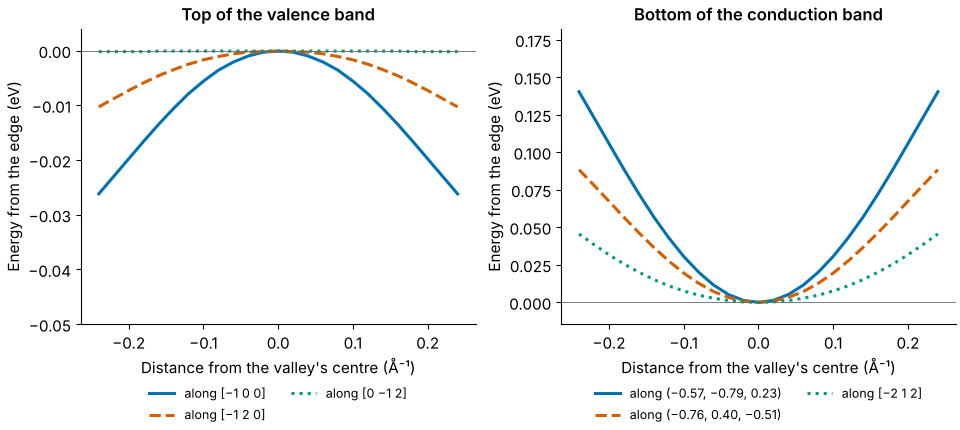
The interpolated bands of Sr4Cu8Si5Se3O24 (S11) near each edge, in r²SCAN, along the three principal axes of that side's conductivity. Thick lines are the band at the edge, and thin ones any of the next three that come into view. The two panels have their own scales.

The band at the holes' edge, in eV from that edge, through k = (0.5, 0.5, 0):

| Distance (Å⁻¹) | Along [−1 0 0] | Along [−1 2 0] | Along [0 −1 2] |
| --- | --- | --- | --- |
| −0.24 | −0.0262 | −0.0103 | −0.0002 |
| −0.22 | −0.0230 | −0.0088 | −0.0002 |
| −0.20 | −0.0198 | −0.0073 | −0.0002 |
| −0.18 | −0.0166 | −0.0059 | −0.0002 |
| −0.16 | −0.0135 | −0.0046 | −0.0001 |
| −0.14 | −0.0106 | −0.0035 | −0.0001 |
| −0.12 | −0.0079 | −0.0025 | −0.0001 |
| −0.10 | −0.0056 | −0.0017 | −0.0001 |
| −0.08 | −0.0036 | −0.0011 | −0.0001 |
| −0.06 | −0.0021 | −0.0006 | −0.0001 |
| −0.04 | −0.0010 | −0.0003 | −0.0001 |
| −0.02 | −0.0003 | −0.0002 | −0.0001 |
| 0.00 | −0.0001 | −0.0001 | −0.0001 |
| 0.02 | −0.0003 | −0.0002 | −0.0001 |
| 0.04 | −0.0010 | −0.0003 | −0.0001 |
| 0.06 | −0.0021 | −0.0006 | −0.0001 |
| 0.08 | −0.0036 | −0.0011 | −0.0001 |
| 0.10 | −0.0056 | −0.0017 | −0.0001 |
| 0.12 | −0.0079 | −0.0025 | −0.0001 |
| 0.14 | −0.0106 | −0.0035 | −0.0001 |
| 0.16 | −0.0135 | −0.0046 | −0.0001 |
| 0.18 | −0.0166 | −0.0059 | −0.0002 |
| 0.20 | −0.0198 | −0.0073 | −0.0002 |
| 0.22 | −0.0230 | −0.0088 | −0.0002 |
| 0.24 | −0.0262 | −0.0103 | −0.0002 |

Its rise is its mean move away from the gap at ±0.04 Å⁻¹, and a parabola has m/mₑ = 3.81 eV Å² × k² over that rise. These masses are the fitted series' at this one point, and the next section's average over all the warm carriers.

| Along | Rise (meV) | Mass (mₑ) |
| --- | --- | --- |
| [−1 0 0] | 0.90 | 6.8 |
| [−1 2 0] | 0.20 | flat |
| [0 −1 2] | 0.00 | flat |

The band at the electrons' edge, in eV from that edge, through k = (0, 0, 0.5):

| Distance (Å⁻¹) | Along (−0.57, −0.79, 0.23) | Along (−0.76, 0.40, −0.51) | Along [−2 1 2] |
| --- | --- | --- | --- |
| −0.24 | 0.1402 | 0.0883 | 0.0455 |
| −0.22 | 0.1230 | 0.0779 | 0.0384 |
| −0.20 | 0.1057 | 0.0673 | 0.0316 |
| −0.18 | 0.0886 | 0.0566 | 0.0255 |
| −0.16 | 0.0722 | 0.0463 | 0.0200 |
| −0.14 | 0.0568 | 0.0365 | 0.0151 |
| −0.12 | 0.0429 | 0.0275 | 0.0109 |
| −0.10 | 0.0305 | 0.0194 | 0.0075 |
| −0.08 | 0.0200 | 0.0126 | 0.0047 |
| −0.06 | 0.0114 | 0.0071 | 0.0026 |
| −0.04 | 0.0051 | 0.0032 | 0.0011 |
| −0.02 | 0.0012 | 0.0008 | 0.0002 |
| 0.00 | −0.0001 | −0.0001 | −0.0001 |
| 0.02 | 0.0012 | 0.0008 | 0.0002 |
| 0.04 | 0.0051 | 0.0032 | 0.0011 |
| 0.06 | 0.0114 | 0.0071 | 0.0026 |
| 0.08 | 0.0200 | 0.0126 | 0.0047 |
| 0.10 | 0.0305 | 0.0194 | 0.0075 |
| 0.12 | 0.0429 | 0.0275 | 0.0109 |
| 0.14 | 0.0568 | 0.0365 | 0.0151 |
| 0.16 | 0.0722 | 0.0463 | 0.0200 |
| 0.18 | 0.0886 | 0.0566 | 0.0255 |
| 0.20 | 0.1057 | 0.0673 | 0.0316 |
| 0.22 | 0.1230 | 0.0779 | 0.0384 |
| 0.24 | 0.1402 | 0.0883 | 0.0455 |

Its rises and masses are found in the same way.

| Along | Rise (meV) | Mass (mₑ) |
| --- | --- | --- |
| (−0.57, −0.79, 0.23) | 5.20 | 1.2 |
| (−0.76, 0.40, −0.51) | 3.30 | 1.8 |
| [−2 1 2] | 1.20 | 5.1 |

### Effective masses

The mass that counts for conduction averages over every valley and band that the carriers occupy. With one time τ between collisions, σ = ne²τ/m, so the calculated σ/τ and n give the tensor 1/m without any knowledge of τ.

For holes at 300 K, BoltzTraP2 returned these densities and conductivities, with σ/τ in 10¹⁶ S/(m s):

| Fermi level into the band (eV) | Holes per cm³ | xx | xy | xz | yy | yz | zz |
| --- | --- | --- | --- | --- | --- | --- | --- |
| −0.300 | 1.20×10¹⁶ | 0.0020 | 0.0001 | 0.0000 | 0.0005 | 0.0000 | 0.0001 |
| −0.280 | 2.61×10¹⁶ | 0.0043 | 0.0002 | 0.0000 | 0.0011 | 0.0000 | 0.0002 |
| −0.260 | 5.66×10¹⁶ | 0.0093 | 0.0005 | −0.0001 | 0.0023 | 0.0000 | 0.0005 |
| −0.240 | 1.23×10¹⁷ | 0.0202 | 0.0011 | −0.0001 | 0.0051 | 0.0000 | 0.0010 |
| −0.220 | 2.66×10¹⁷ | 0.0438 | 0.0024 | −0.0003 | 0.0110 | 0.0001 | 0.0022 |
| −0.200 | 5.76×10¹⁷ | 0.0950 | 0.0051 | −0.0006 | 0.0238 | 0.0001 | 0.0048 |
| −0.180 | 1.25×10¹⁸ | 0.2059 | 0.0111 | −0.0012 | 0.0515 | 0.0003 | 0.0104 |
| −0.160 | 2.70×10¹⁸ | 0.4459 | 0.0241 | −0.0026 | 0.1115 | 0.0007 | 0.0225 |
| −0.140 | 5.85×10¹⁸ | 0.9647 | 0.0523 | −0.0056 | 0.2413 | 0.0014 | 0.0487 |
| −0.120 | 1.27×10¹⁹ | 2.0829 | 0.1130 | −0.0121 | 0.5210 | 0.0031 | 0.1052 |
| −0.100 | 2.73×10¹⁹ | 4.4768 | 0.2436 | −0.0259 | 1.1194 | 0.0067 | 0.2269 |
| −0.080 | 5.85×10¹⁹ | 9.5294 | 0.5214 | −0.0549 | 2.3815 | 0.0145 | 0.4860 |

Between those rows, the 1.0×10¹⁷ holes per cm³ of a net doping of 10¹⁷ have this σ/τ, in the same unit:

```
    0.016500     0.000893    -0.000096
    0.000893     0.004128     0.000024
   -0.000096     0.000024     0.000831
```

Dividing by ne²/mₑ = 0.2818, also in that unit, gives 1/m in 1/mₑ:

```
    0.05855     0.00317    -0.00034
    0.00317     0.01465     0.00009
   -0.00034     0.00009     0.00295
```

Its principal masses are 17 along [1 0 0], over 30 along [−1 2 0] and over 30 along [0 −1 2]. The conductivity mass of grains side by side is their harmonic mean, 39.4 mₑ, which says only that the band is flat and its carriers are localised. The Fermi level lies 0.245 eV from the edge, inside the gap, where one parabolic band of free electrons would hold 1.90×10¹⁵ per cm³. The density-of-states mass is therefore (1.00×10¹⁷/1.90×10¹⁵)^(2/3) = 14.0 mₑ.

With four different tenths of the k-points left out of the fit, though never the two at the edges, the conductivity mass is 39.24, 39.40, 39.68 and 39.82. Its largest change, 0.43 mₑ, is taken as the error from the sampling.

For electrons at 300 K, BoltzTraP2 returned these densities and conductivities, with σ/τ in 10¹⁶ S/(m s):

| Fermi level into the band (eV) | Electrons per cm³ | xx | xy | xz | yy | yz | zz |
| --- | --- | --- | --- | --- | --- | --- | --- |
| −0.240 | 1.04×10¹⁶ | 0.0110 | 0.0041 | 0.0003 | 0.0127 | −0.0033 | 0.0060 |
| −0.220 | 2.24×10¹⁶ | 0.0238 | 0.0089 | 0.0006 | 0.0274 | −0.0072 | 0.0129 |
| −0.200 | 4.86×10¹⁶ | 0.0515 | 0.0193 | 0.0013 | 0.0595 | −0.0157 | 0.0281 |
| −0.180 | 1.05×10¹⁷ | 0.1117 | 0.0419 | 0.0028 | 0.1289 | −0.0339 | 0.0608 |
| −0.160 | 2.28×10¹⁷ | 0.2420 | 0.0907 | 0.0061 | 0.2792 | −0.0735 | 0.1318 |
| −0.140 | 4.95×10¹⁷ | 0.5242 | 0.1965 | 0.0132 | 0.6047 | −0.1592 | 0.2853 |
| −0.120 | 1.07×10¹⁸ | 1.1340 | 0.4252 | 0.0285 | 1.3082 | −0.3442 | 0.6169 |
| −0.100 | 2.31×10¹⁸ | 2.4477 | 0.9180 | 0.0615 | 2.8235 | −0.7419 | 1.3301 |
| −0.080 | 4.98×10¹⁸ | 5.2584 | 1.9733 | 0.1320 | 6.0639 | −1.5885 | 2.8509 |
| −0.060 | 1.06×10¹⁹ | 11.1846 | 4.2023 | 0.2799 | 12.8899 | −3.3555 | 6.0343 |
| −0.040 | 2.23×10¹⁹ | 23.3199 | 8.7841 | 0.5804 | 26.8414 | −6.8965 | 12.4544 |
| −0.020 | 4.55×10¹⁹ | 46.8598 | 17.7390 | 1.1543 | 53.8024 | −13.4687 | 24.5264 |
| 0.000 | 8.82×10¹⁹ | 88.6509 | 33.8616 | 2.1479 | 101.3350 | −24.1734 | 44.7027 |

Between those rows, the 1.0×10¹⁷ electrons per cm³ of a net doping of 10¹⁷ have this σ/τ, in the same unit:

```
    0.1060     0.0397     0.0027
    0.0397     0.1223    -0.0322
    0.0027    -0.0322     0.0577
```

Dividing by ne²/mₑ = 0.2818, also in that unit, gives 1/m in 1/mₑ:

```
    0.376     0.141     0.009
    0.141     0.434    -0.114
    0.009    -0.114     0.205
```

Its principal masses are 1.8 along (0.57, 0.79, −0.23), 3.2 along (0.76, −0.40, 0.51) and 7.3 along [−2 1 2]. The conductivity mass of grains side by side is their harmonic mean, 2.96 mₑ. The Fermi level lies 0.181 eV from the edge, inside the gap, where one parabolic band of free electrons would hold 2.25×10¹⁶ per cm³. The density-of-states mass is therefore (1.00×10¹⁷/2.25×10¹⁶)^(2/3) = 2.70 mₑ.

With four different tenths of the k-points left out of the fit, though never the two at the edges, the conductivity mass is 2.962, 2.964, 2.949 and 2.968. Its largest change, 0.011 mₑ, is taken as the error from the sampling. BoltzTraP2's four fits and sums, for both carriers, took 19 s on 4 CPUs (AMD EPYC).

Hotter carriers reach further from the edge, where a band is no longer a parabola and other valleys begin:

| Carriers | T (K) | Lightest | Middle | Heaviest | Conductivity mass | Density-of-states mass |
| --- | --- | --- | --- | --- | --- | --- |
| holes | 300 | 17.0 | over 30 | over 30 | over 30 | 14.0 |
| holes | 600 | 22.2 | over 30 | over 30 | over 30 | 10.3 |
| holes | 900 | 26.1 | over 30 | over 30 | over 30 | 8.27 |
| electrons | 300 | 1.76 | 3.24 | 7.29 | 2.96 | 2.70 |
| electrons | 600 | 2.95 | 5.85 | 13.2 | 5.12 | 3.05 |
| electrons | 900 | 4.48 | 8.45 | 21.0 | 7.71 | 3.16 |

### Deformation potentials

A sound wave scatters a carrier by moving its level. So the cell was stretched and sheared by 1% in each of the six ways, which takes 6 distinct runs, and every level was followed on a 3×3×3 mesh, without spin–orbit coupling. The atoms shift with each strain, as they would in a sound wave, by the linear response of the potential PET-MAD, at most 0.053 Å here. Without rVV10 the cell isn't quite at rest, so a strain can lower the energy. A periodic cell has no vacuum to measure from, so levels are measured from the mean electrostatic potential at the atoms' cores. The table has the highest valence and lowest conduction levels on that mesh. The first strained cell took 628 s on 16 CPUs (AMD EPYC).

For the unstrained cell VASP printed:

```
       N       E                     dE             d eps       ncg     rms          rms(c)
DAV:   1    -0.482596051229E+03   -0.48260E+03   -0.83658E+00  7256   0.226E+01    0.180E+01
DAV:   2    -0.482578451071E+03    0.17600E-01   -0.49257E+00  6328   0.268E+01    0.124E+01
DAV:   3    -0.482415381848E+03    0.16307E+00   -0.23500E+00  6400   0.196E+01    0.814E+00
DAV:   4    -0.482331460078E+03    0.83922E-01   -0.67734E-01  7656   0.809E+00    0.186E+00
DAV:   5    -0.482325792439E+03    0.56676E-02   -0.21466E-01  7776   0.354E+00    0.110E+00
DAV:   6    -0.482328674518E+03   -0.28821E-02   -0.83525E-02  7992   0.208E+00    0.888E-01
DAV:   7    -0.482330125362E+03   -0.14508E-02   -0.29026E-02  8568   0.923E-01    0.490E-01
DAV:   8    -0.482330664033E+03   -0.53867E-03   -0.78188E-03  7432   0.494E-01    0.358E-01
DAV:   9    -0.482330419267E+03    0.24477E-03   -0.28086E-03  6184   0.511E-01    0.809E-02
DAV:  10    -0.482330408038E+03    0.11230E-04   -0.70033E-04  5568   0.235E-01    0.687E-02
DAV:  11    -0.482330413441E+03   -0.54029E-05   -0.22200E-04  4824   0.752E-02    0.552E-02
DAV:  12    -0.482330406994E+03    0.64464E-05   -0.73506E-05  3616   0.657E-02
   1 F= -.48233041E+03 E0= -.48233041E+03  d E =-.273573E-29
```

Its potentials at the cores, in eV, are O −119.2179, O −120.7563, O −120.2623, O −119.0919, O −120.6134, O −121.0150, O −120.2869, O −120.8123, O −119.8686, O −120.0737, O −120.5699, O −120.8559, O −121.3184, O −121.3343, O −119.8977, O −120.6154, O −121.1540, O −119.9616, O −119.9007, O −120.9633, O −120.6144, O −120.7766, O −120.4888, O −120.3556, Si −88.5198, Si −88.1052, Si −88.3045, Si −88.4153, Si −88.2230, Cu −60.1053, Cu −58.6522, Cu −59.4908, Cu −58.9313, Cu −59.7527, Cu −59.8199, Cu −59.5580, Cu −59.5073, Se −61.4247, Se −62.0128, Se −61.5200, Sr −60.8249, Sr −60.4387, Sr −60.7191 and Sr −60.8959. A shift in the table is the change in a level less the change in their mean.

| Strain | Energy change (meV) | Core potential (eV) | Valence top (eV) | Conduction bottom (eV) | Top's shift (meV) | Bottom's shift (meV) |
| --- | --- | --- | --- | --- | --- | --- |
| none | 0.0 | −96.2733 | 4.5554 | 6.3734 | 0.0 | 0.0 |
| +xx | −39.3 | −96.3580 | 4.4290 | 6.3004 | −41.7 | +11.7 |
| +yy | −25.8 | −96.3559 | 4.5026 | 6.2982 | +29.8 | +7.4 |
| +zz | −31.9 | −96.3558 | 4.4773 | 6.2911 | +4.4 | +0.2 |
| +yz | 6.1 | −96.2741 | 4.5663 | 6.3646 | +11.6 | −8.1 |
| +xz | 4.9 | −96.2746 | 4.5811 | 6.3538 | +26.9 | −18.4 |
| +xy | 3.2 | −96.2732 | 4.5857 | 6.3721 | +30.2 | −1.4 |

A deformation potential is the size of a level's shift over the strain. AMSET takes each level's own. To sum them up, each level counts by exp(−ΔE/30 meV), where ΔE is its distance from the edge. These levels have 70% of the weight at the holes' edge, with their potentials in eV:

| Level | k | ΔE (meV) | Weight | xx | yy | zz | yz | xz | xy |
| --- | --- | --- | --- | --- | --- | --- | --- | --- | --- |
| V1 | (0.333, 0.333, 0) | 0 | 0.050 | 6.41 | 2.98 | 0.44 | 1.16 | 2.69 | 3.02 |
| V1 | (−0.333, −0.333, 0) | 0 | 0.050 | 6.41 | 2.98 | 0.44 | 1.16 | 2.69 | 3.02 |
| V1 | (0.333, 0.333, 0.333) | 0 | 0.050 | 6.24 | 2.97 | 0.40 | 1.14 | 2.68 | 3.03 |
| V1 | (−0.333, −0.333, −0.333) | 0 | 0.050 | 6.24 | 2.97 | 0.40 | 1.14 | 2.68 | 3.03 |
| V1 | (0.333, 0.333, −0.333) | 1 | 0.049 | 6.22 | 2.96 | 0.42 | 1.15 | 2.68 | 3.01 |
| V1 | (0.333, −0.333, 0) | 1 | 0.049 | 5.96 | 2.89 | 0.32 | 1.00 | 2.55 | 2.92 |
| V1 | (−0.333, 0.333, 0) | 1 | 0.049 | 5.96 | 2.89 | 0.32 | 1.00 | 2.55 | 2.92 |
| V1 | (−0.333, −0.333, 0.333) | 1 | 0.049 | 6.22 | 2.96 | 0.42 | 1.15 | 2.68 | 3.01 |
| V1 | (0.333, −0.333, 0.333) | 2 | 0.048 | 5.85 | 2.90 | 0.27 | 0.99 | 2.55 | 2.93 |
| V1 | (−0.333, 0.333, −0.333) | 2 | 0.048 | 5.85 | 2.90 | 0.27 | 0.99 | 2.55 | 2.93 |
| V1 | (0.333, −0.333, −0.333) | 7 | 0.041 | 6.28 | 3.00 | 0.46 | 1.13 | 2.66 | 2.96 |
| V1 | (−0.333, 0.333, 0.333) | 7 | 0.041 | 6.28 | 3.00 | 0.46 | 1.13 | 2.66 | 2.96 |
| V1 | (0.333, 0, 0.333) | 15 | 0.031 | 6.19 | 2.96 | 0.41 | 1.08 | 2.58 | 2.98 |
| V1 | (−0.333, 0, −0.333) | 15 | 0.031 | 6.19 | 2.96 | 0.41 | 1.08 | 2.58 | 2.98 |
| V1 | (0.333, 0, 0) | 16 | 0.029 | 6.39 | 2.98 | 0.50 | 1.14 | 2.61 | 3.00 |
| V1 | (−0.333, 0, 0) | 16 | 0.029 | 6.39 | 2.98 | 0.50 | 1.14 | 2.61 | 3.00 |

The mean over all the levels is:

```
    5.35     2.78     2.39
    2.78     2.66     1.05
    2.39     1.05     0.63
```

These levels have 99% of the weight at the electrons' edge, with their potentials in eV:

| Level | k | ΔE (meV) | Weight | xx | yy | zz | yz | xz | xy |
| --- | --- | --- | --- | --- | --- | --- | --- | --- | --- |
| C1 | (0, 0, 0.333) | 0 | 0.388 | 1.17 | 0.74 | 0.02 | 0.81 | 1.84 | 0.14 |
| C1 | (0, 0, −0.333) | 0 | 0.388 | 1.17 | 0.74 | 0.02 | 0.81 | 1.84 | 0.14 |
| C1 | (0, 0, 0) | 45 | 0.085 | 1.22 | 1.15 | 0.04 | 0.98 | 1.88 | 0.22 |
| C1 | (0.333, 0, 0.333) | 94 | 0.017 | 0.88 | 0.85 | 0.12 | 0.59 | 1.30 | 0.09 |
| C1 | (−0.333, 0, −0.333) | 94 | 0.017 | 0.88 | 0.85 | 0.12 | 0.59 | 1.30 | 0.09 |
| C1 | (0, 0.333, 0) | 97 | 0.015 | 0.77 | 0.80 | 0.08 | 0.03 | 0.72 | 0.12 |
| C1 | (0, −0.333, 0) | 97 | 0.015 | 0.77 | 0.80 | 0.08 | 0.03 | 0.72 | 0.12 |
| C1 | (0.333, 0, 0) | 108 | 0.011 | 0.61 | 0.76 | 0.06 | 0.66 | 1.02 | 0.16 |
| C1 | (−0.333, 0, 0) | 108 | 0.011 | 0.61 | 0.76 | 0.06 | 0.66 | 1.02 | 0.16 |
| C1 | (0, 0.333, −0.333) | 111 | 0.010 | 0.90 | 0.85 | 0.05 | 0.03 | 0.89 | 0.06 |
| C1 | (0, −0.333, 0.333) | 111 | 0.010 | 0.90 | 0.85 | 0.05 | 0.03 | 0.89 | 0.06 |
| C1 | (0.333, 0, −0.333) | 121 | 0.007 | 0.75 | 1.07 | 0.22 | 0.74 | 1.41 | 0.05 |
| C1 | (−0.333, 0, 0.333) | 121 | 0.007 | 0.75 | 1.07 | 0.22 | 0.74 | 1.41 | 0.05 |
| C1 | (0, 0.333, 0.333) | 145 | 0.003 | 0.92 | 1.01 | 0.01 | 0.10 | 0.84 | 0.08 |
| C1 | (0, −0.333, −0.333) | 145 | 0.003 | 0.92 | 1.01 | 0.01 | 0.10 | 0.84 | 0.08 |
| C1 | (0.333, −0.333, 0) | 152 | 0.002 | 0.53 | 1.04 | 0.45 | 0.11 | 0.46 | 0.01 |

The mean over all the levels is:

```
    1.12     0.14     1.72
    0.14     0.79     0.76
    1.72     0.76     0.03
```

### The undoped crystal

A band holds carriers as N = 2(m kT/2πħ²)^(3/2) levels at its edge would, with m the density-of-states mass above. Heat then excites nᵢ = √(N_c N_v) exp(−E_g/2kT) of each kind. The gap is 1.793 + 2.241 = 4.034 eV, with the correction from the dielectric-dependent hybrid of r²SCAN, and is kept at its value for atoms at rest. Hybrids differ in how much exact exchange they mix in, and so in the gap. In the calculation of this polymorph's optics, HSE06 widens it by 3.023 − 1.785 = 1.238 eV. That would multiply nᵢ at 300 K by exp((2.241 − 1.238) eV/2kT), which is about 2.7×10⁸, and shows how uncertain nᵢ is.

| T (K) | N_c (per cm³) | N_v (per cm³) | E_g/2kT | nᵢ (per cm³) | Fermi level above the valence top (eV) |
| --- | --- | --- | --- | --- | --- |
| 300 | 1.11×10²⁰ | 1.32×10²¹ | 78.02 | 5.02×10⁻¹⁴ | 2.049 |
| 600 | 3.77×10²⁰ | 2.35×10²¹ | 39.01 | 10800 | 2.064 |
| 900 | 7.31×10²⁰ | 3.10×10²¹ | 26.01 | 7.65×10⁹ | 2.073 |

### Limits

A mass's error bar is its largest change when a tenth of the k-points is left out of the fit. That covers the sampling alone, and not the functional or the model. Along (0.76, −0.40, 0.51) and [−2 1 2] the electrons' mass is over 3, so their motion that way would be by hopping, and band transport's values along it aren't to be believed. Spin–orbit coupling is left out of S11, though heavy elements make up much of a band edge in the run that relaxed the cell, so that side's mass is uncertain. No Boltzmann mobility is given for holes. The holes' conductivity mass is over 3 electron masses, so they would go only about an atomic spacing between collisions, and band transport doesn't describe them. No Boltzmann mobility is given for electrons. It would need the static permittivity and the elastic constants of this cell from DFT. Whether the crystal can be doped is a question for its defects.

## Molecular dynamics of Sr4Cu8Si5Se3O24, polymorph S11

Classical molecular dynamics in a learned interatomic potential, by velocity Verlet with stochastic rescaling of the velocities and of the cell, which sample the constant-temperature, constant-pressure ensemble. It asks whether the structure survives heat, where it melts, and how its atoms move. The nuclei are classical, which overstates the heat capacity and the expansion of light or stiffly bound atoms near room temperature, and understates their motion. The potential has no explicit electrons. The runs last tens of picoseconds in small boxes, so surviving them shows that nothing happens quickly, and says nothing of slow decomposition.

### The box

Relaxed again in the learned potential, the cell has 44 atoms, with a = 7.219, b = 7.812 and c = 11.959 Å, α = 72.6°, β = 89.9° and γ = 73.9°. Its volume is 13.994 Å³ per atom, 2.1% more than in r²SCAN+rVV10. This is the smallest cell with its shortest edges, and all directions below refer to it.

| Atom | Element | x | y | z |
| --- | --- | --- | --- | --- |
| 1 | O | 0.5757 | 0.4112 | 0.8314 |
| 2 | O | 0.4954 | 0.0805 | 0.9014 |
| 3 | O | 0.4508 | 0.2055 | 0.5248 |
| 4 | O | 0.0763 | 0.3511 | 0.5400 |
| 5 | O | 0.3436 | 0.3317 | 0.6979 |
| 6 | O | 0.2700 | 0.0192 | 0.6875 |
| 7 | O | 0.0166 | 0.5702 | 0.2940 |
| 8 | O | 0.2322 | 0.2268 | 0.3107 |
| 9 | O | 0.9117 | 0.5651 | 0.7180 |
| 10 | O | 0.8971 | 0.6218 | 0.9222 |
| 11 | O | 0.2143 | 0.4967 | 0.1239 |
| 12 | O | 0.2202 | 0.3845 | 0.8890 |
| 13 | O | 0.2940 | 0.7200 | 0.4146 |
| 14 | O | 0.6739 | 0.5634 | 0.4079 |
| 15 | O | 0.4182 | 0.7622 | 0.9752 |
| 16 | O | 0.2958 | 0.0011 | 0.0937 |
| 17 | O | 0.5589 | 0.7861 | 0.5328 |
| 18 | O | 0.6827 | 0.8418 | 0.0956 |
| 19 | O | 0.9410 | 0.0498 | 0.7989 |
| 20 | O | 0.1574 | 0.7318 | 0.7785 |
| 21 | O | 0.8688 | 0.1368 | 0.0950 |
| 22 | O | 0.6699 | 0.3325 | 0.2223 |
| 23 | O | 0.9599 | 0.9795 | 0.5866 |
| 24 | O | 0.8699 | 0.9924 | 0.3261 |
| 25 | Si | 0.0691 | 0.9578 | 0.7111 |
| 26 | Si | 0.2792 | 0.2322 | 0.6101 |
| 27 | Si | 0.4209 | 0.3033 | 0.8313 |
| 28 | Si | 0.0419 | 0.5722 | 0.8249 |
| 29 | Si | 0.4740 | 0.9193 | 0.0204 |
| 30 | Cu | 0.6983 | 0.0812 | 0.5764 |
| 31 | Cu | 0.8752 | 0.3148 | 0.7648 |
| 32 | Cu | 0.5354 | 0.5341 | 0.0922 |
| 33 | Cu | 0.2376 | 0.2574 | 0.0946 |
| 34 | Cu | 0.6743 | 0.7019 | 0.2493 |
| 35 | Cu | 0.2997 | 0.8757 | 0.2565 |
| 36 | Cu | 0.4205 | 0.0275 | 0.4229 |
| 37 | Cu | 0.8674 | 0.3871 | 0.0142 |
| 38 | Se | 0.2412 | 0.4556 | 0.2725 |
| 39 | Se | 0.5027 | 0.6051 | 0.5026 |
| 40 | Se | 0.7169 | 0.1143 | 0.2043 |
| 41 | Sr | 0.5612 | 0.7269 | 0.7898 |
| 42 | Sr | 0.9172 | 0.2643 | 0.3953 |
| 43 | Sr | 0.9549 | 0.6899 | 0.4964 |
| 44 | Sr | 0.0018 | 0.8491 | 0.0130 |

It was repeated 2×2×2 times, which gives 352 atoms and a box 13.8 Å wide at its narrowest. The time step was 2 fs, set by the lightest atom.

### Heating until it flows

Three independent runs began at 100 K and were heated at 20 K/ps at zero pressure, with the cell free to change size and shape. The first run's table has every element. Each row is a mean over 2 ps. An element's order is the projection of its 20 strongest Bragg amplitudes on those of the crystal at rest, Re Σ F(hkl) F₀(hkl)* / Σ |F₀(hkl)|². Vibration lowers it gently, and melting takes it to 0. Its move is the mean squared shift, in Å², of its atoms' mean positions since two rows before. The order counts as lost from where its mean over the atoms stays under 0.25, which sliding layers or turning groups can bring about too. The box flows from where every element's move stays over 1.5 Å².

| T (K) | Enthalpy (meV/atom) | V (Å³/atom) | O order | Si order | Cu order | Se order | Sr order | Mean order | O move | Si move | Cu move | Se move | Sr move |
| --- | --- | --- | --- | --- | --- | --- | --- | --- | --- | --- | --- | --- | --- |
| 120 | 0.0 | 14.082 | 0.98 | 0.99 | 0.99 | 0.99 | 0.99 | 0.99 | 0.00 | 0.00 | 0.00 | 0.00 | 0.00 |
| 160 | 10.1 | 14.090 | 0.98 | 0.99 | 0.98 | 0.99 | 0.99 | 0.98 | 0.00 | 0.00 | 0.00 | 0.00 | 0.00 |
| 200 | 20.2 | 14.084 | 0.98 | 0.99 | 0.98 | 0.99 | 0.99 | 0.98 | 0.00 | 0.00 | 0.00 | 0.00 | 0.00 |
| 240 | 31.1 | 14.109 | 0.97 | 0.99 | 0.97 | 0.99 | 0.99 | 0.97 | 0.00 | 0.00 | 0.00 | 0.00 | 0.00 |
| 280 | 41.3 | 14.178 | 0.96 | 0.98 | 0.96 | 0.98 | 0.98 | 0.97 | 0.00 | 0.00 | 0.00 | 0.00 | 0.00 |
| 320 | 52.8 | 14.215 | 0.93 | 0.98 | 0.94 | 0.98 | 0.98 | 0.95 | 0.01 | 0.00 | 0.03 | 0.00 | 0.00 |
| 360 | 61.1 | 14.306 | 0.90 | 0.96 | 0.93 | 0.98 | 0.98 | 0.93 | 0.01 | 0.01 | 0.07 | 0.00 | 0.01 |
| 400 | 73.9 | 14.517 | 0.89 | 0.96 | 0.92 | 0.97 | 0.98 | 0.92 | 0.01 | 0.01 | 0.05 | 0.00 | 0.00 |
| 440 | 86.5 | 14.529 | 0.88 | 0.96 | 0.92 | 0.97 | 0.98 | 0.91 | 0.01 | 0.01 | 0.04 | 0.01 | 0.01 |
| 480 | 98.6 | 14.497 | 0.87 | 0.95 | 0.91 | 0.97 | 0.97 | 0.90 | 0.01 | 0.00 | 0.03 | 0.00 | 0.01 |
| 520 | 108.8 | 14.437 | 0.89 | 0.96 | 0.91 | 0.96 | 0.97 | 0.91 | 0.02 | 0.01 | 0.07 | 0.01 | 0.01 |
| 560 | 120.8 | 14.342 | 0.88 | 0.96 | 0.90 | 0.96 | 0.96 | 0.91 | 0.01 | 0.00 | 0.04 | 0.01 | 0.01 |
| 600 | 128.6 | 14.566 | 0.86 | 0.95 | 0.88 | 0.95 | 0.95 | 0.89 | 0.02 | 0.01 | 0.08 | 0.01 | 0.01 |
| 640 | 143.2 | 14.575 | 0.84 | 0.95 | 0.81 | 0.94 | 0.94 | 0.86 | 0.04 | 0.01 | 0.22 | 0.02 | 0.02 |
| 680 | 145.2 | 14.517 | 0.82 | 0.95 | 0.79 | 0.94 | 0.94 | 0.85 | 0.03 | 0.01 | 0.23 | 0.01 | 0.02 |
| 720 | 158.4 | 14.533 | 0.83 | 0.95 | 0.80 | 0.93 | 0.94 | 0.86 | 0.03 | 0.01 | 0.13 | 0.02 | 0.01 |
| 760 | 166.7 | 14.453 | 0.84 | 0.94 | 0.77 | 0.94 | 0.94 | 0.85 | 0.04 | 0.02 | 0.22 | 0.02 | 0.02 |
| 800 | 180.3 | 14.553 | 0.82 | 0.93 | 0.73 | 0.93 | 0.93 | 0.83 | 0.09 | 0.02 | 0.28 | 0.02 | 0.03 |
| 840 | 198.2 | 14.398 | 0.80 | 0.93 | 0.73 | 0.92 | 0.92 | 0.82 | 0.06 | 0.01 | 0.11 | 0.02 | 0.02 |
| 880 | 210.1 | 14.350 | 0.78 | 0.93 | 0.68 | 0.91 | 0.92 | 0.80 | 0.04 | 0.01 | 0.25 | 0.02 | 0.03 |
| 920 | 221.5 | 14.568 | 0.78 | 0.93 | 0.60 | 0.91 | 0.90 | 0.78 | 0.08 | 0.02 | 0.44 | 0.03 | 0.05 |
| 960 | 232.2 | 14.785 | 0.75 | 0.92 | 0.66 | 0.89 | 0.90 | 0.78 | 0.09 | 0.03 | 0.24 | 0.04 | 0.05 |
| 1000 | 244.9 | 14.776 | 0.72 | 0.91 | 0.64 | 0.87 | 0.88 | 0.75 | 0.13 | 0.03 | 0.34 | 0.06 | 0.06 |
| 1040 | 252.6 | 14.715 | 0.72 | 0.91 | 0.66 | 0.88 | 0.87 | 0.76 | 0.11 | 0.03 | 0.29 | 0.05 | 0.05 |
| 1080 | 265.5 | 14.696 | 0.69 | 0.91 | 0.60 | 0.85 | 0.87 | 0.73 | 0.12 | 0.04 | 0.36 | 0.08 | 0.07 |
| 1120 | 274.1 | 14.817 | 0.68 | 0.89 | 0.62 | 0.84 | 0.86 | 0.72 | 0.14 | 0.03 | 0.57 | 0.09 | 0.08 |
| 1160 | 312.6 | 14.978 | 0.54 | 0.87 | 0.55 | 0.73 | 0.77 | 0.61 | 0.40 | 0.05 | 0.76 | 0.28 | 0.23 |
| 1200 | 308.2 | 15.120 | 0.55 | 0.85 | 0.51 | 0.73 | 0.77 | 0.61 | 0.38 | 0.07 | 0.61 | 0.17 | 0.17 |
| 1240 | 332.2 | 15.194 | 0.51 | 0.83 | 0.50 | 0.71 | 0.76 | 0.58 | 0.46 | 0.10 | 0.76 | 0.25 | 0.25 |
| 1280 | 337.0 | 15.261 | 0.50 | 0.82 | 0.52 | 0.72 | 0.78 | 0.58 | 0.40 | 0.07 | 0.66 | 0.12 | 0.15 |
| 1320 | 354.9 | 15.295 | 0.49 | 0.82 | 0.44 | 0.69 | 0.75 | 0.56 | 0.52 | 0.12 | 0.97 | 0.30 | 0.24 |
| 1360 | 378.9 | 15.312 | 0.41 | 0.76 | 0.37 | 0.69 | 0.68 | 0.49 | 0.85 | 0.20 | 1.35 | 0.32 | 0.41 |
| 1400 | 379.3 | 15.654 | 0.36 | 0.78 | 0.31 | 0.62 | 0.62 | 0.44 | 1.07 | 0.14 | 2.59 | 0.49 | 0.65 |
| 1440 | 389.7 | 15.379 | 0.33 | 0.78 | 0.29 | 0.49 | 0.54 | 0.41 | 0.97 | 0.32 | 2.30 | 0.75 | 0.77 |
| 1480 | 415.7 | 15.400 | 0.29 | 0.71 | 0.25 | 0.51 | 0.50 | 0.36 | 0.83 | 0.32 | 2.22 | 0.31 | 0.74 |
| 1520 | 434.3 | 15.571 | 0.23 | 0.71 | 0.23 | 0.46 | 0.51 | 0.33 | 1.19 | 0.19 | 2.52 | 0.72 | 0.68 |
| 1560 | 444.5 | 15.712 | 0.23 | 0.71 | 0.20 | 0.43 | 0.54 | 0.32 | 1.43 | 0.31 | 4.26 | 1.01 | 1.08 |
| 1600 | 453.1 | 15.980 | 0.12 | 0.65 | 0.14 | 0.34 | 0.31 | 0.22 | 1.84 | 0.38 | 5.87 | 1.27 | 1.69 |
| 1640 | 465.8 | 15.892 | 0.10 | 0.63 | 0.11 | 0.32 | 0.29 | 0.20 | 1.49 | 0.25 | 4.57 | 1.26 | 1.53 |
| 1680 | 498.4 | 15.875 | 0.11 | 0.57 | 0.09 | 0.25 | 0.26 | 0.18 | 1.54 | 0.26 | 6.33 | 1.48 | 1.62 |
| 1720 | 505.7 | 15.939 | 0.08 | 0.48 | 0.07 | 0.26 | 0.17 | 0.14 | 2.18 | 0.48 | 7.75 | 1.87 | 3.05 |
| 1760 | 526.8 | 16.313 | 0.10 | 0.55 | 0.12 | 0.26 | 0.24 | 0.18 | 1.71 | 0.28 | 7.86 | 1.40 | 1.85 |
| 1800 | 558.3 | 16.527 | 0.05 | 0.42 | 0.08 | 0.21 | 0.14 | 0.12 | 2.60 | 0.82 | 11.23 | 1.90 | 2.75 |
| 1840 | 570.2 | 16.637 | 0.05 | 0.22 | 0.04 | 0.15 | 0.13 | 0.08 | 2.97 | 1.14 | 10.97 | 2.40 | 4.41 |
| 1880 | 574.3 | 16.433 | 0.00 | 0.21 | 0.05 | 0.06 | 0.04 | 0.04 | 3.08 | 1.09 | 11.91 | 3.22 | 4.91 |
| 1920 | 583.5 | 16.385 | 0.01 | 0.18 | 0.05 | 0.11 | -0.03 | 0.04 | 4.37 | 2.15 | 14.20 | 4.08 | 6.61 |
| 1960 | 607.5 | 16.903 | 0.03 | 0.20 | 0.05 | 0.05 | 0.01 | 0.05 | 3.64 | 1.38 | 15.17 | 3.55 | 5.95 |
| 2000 | 605.7 | 16.600 | 0.02 | 0.11 | 0.00 | 0.04 | 0.04 | 0.03 | 4.18 | 1.83 | 12.61 | 4.12 | 5.57 |
| 2040 | 616.6 | 16.557 | 0.03 | 0.12 | 0.01 | 0.04 | 0.05 | 0.04 | 3.22 | 1.05 | 16.44 | 2.83 | 4.96 |
| 2080 | 642.9 | 16.456 | 0.00 | 0.09 | -0.01 | 0.06 | 0.00 | 0.02 | 3.28 | 1.14 | 16.62 | 2.60 | 4.99 |
| 2120 | 643.1 | 16.882 | 0.00 | 0.08 | 0.00 | 0.05 | 0.00 | 0.01 | 3.67 | 1.60 | 17.99 | 2.61 | 6.18 |
| 2160 | 678.2 | 16.936 | 0.01 | 0.05 | 0.01 | 0.08 | 0.01 | 0.02 | 3.73 | 1.69 | 18.62 | 3.72 | 8.85 |
| 2200 | 670.3 | 17.113 | -0.01 | 0.00 | -0.02 | -0.01 | 0.02 | -0.01 | 5.21 | 2.29 | 19.26 | 6.73 | 10.35 |
| 2240 | 683.7 | 17.063 | 0.01 | 0.02 | 0.00 | 0.04 | 0.01 | 0.01 | 5.19 | 1.77 | 17.25 | 5.63 | 10.01 |
| 2280 | 703.5 | 17.259 | 0.00 | 0.04 | -0.01 | 0.01 | 0.05 | 0.01 | 4.94 | 2.13 | 19.16 | 4.58 | 5.64 |

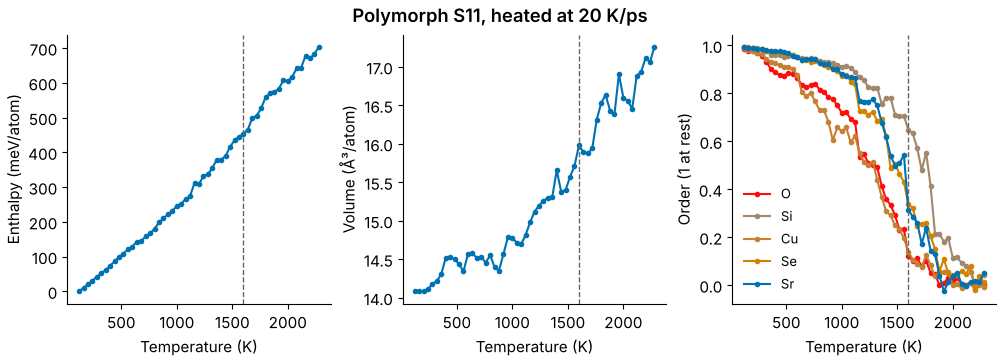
The enthalpy (from the first point), volume and each element's order as polymorph S11 is heated at 20 K/ps in the learned potential. The dashed line, at 1600 K, is where the order's mean over the atoms falls under 0.25 for good.

Heated at 20 K/ps, the crystal lost its order at about 1600 K, and all its atoms flowed from about 2120 K.

Another run, with the order's mean over the atoms, and the least move among the elements:

| T (K) | Enthalpy (meV/atom) | V (Å³/atom) | Mean order | Move |
| --- | --- | --- | --- | --- |
| 120 | 0.0 | 14.039 | 0.99 | 0.00 |
| 160 | 11.3 | 14.112 | 0.98 | 0.00 |
| 200 | 20.3 | 14.128 | 0.97 | 0.00 |
| 240 | 33.2 | 14.136 | 0.96 | 0.00 |
| 280 | 40.7 | 14.309 | 0.95 | 0.00 |
| 320 | 51.1 | 14.517 | 0.91 | 0.01 |
| 360 | 60.0 | 14.492 | 0.91 | 0.00 |
| 400 | 70.4 | 14.538 | 0.90 | 0.00 |
| 440 | 84.4 | 14.630 | 0.89 | 0.00 |
| 480 | 94.6 | 14.642 | 0.88 | 0.00 |
| 520 | 107.1 | 14.740 | 0.86 | 0.00 |
| 560 | 119.5 | 14.785 | 0.84 | 0.01 |
| 600 | 131.3 | 14.901 | 0.84 | 0.01 |
| 640 | 139.0 | 14.892 | 0.82 | 0.01 |
| 680 | 151.8 | 15.030 | 0.81 | 0.00 |
| 720 | 154.6 | 14.965 | 0.81 | 0.01 |
| 760 | 175.7 | 15.070 | 0.78 | 0.01 |
| 800 | 187.7 | 14.985 | 0.78 | 0.02 |
| 840 | 196.3 | 14.967 | 0.78 | 0.02 |
| 880 | 207.1 | 14.998 | 0.75 | 0.03 |
| 920 | 222.5 | 14.897 | 0.76 | 0.02 |
| 960 | 241.3 | 14.853 | 0.76 | 0.04 |
| 1000 | 235.1 | 14.751 | 0.76 | 0.03 |
| 1040 | 252.0 | 14.853 | 0.74 | 0.03 |
| 1080 | 271.9 | 14.892 | 0.74 | 0.01 |
| 1120 | 275.8 | 14.702 | 0.75 | 0.04 |
| 1160 | 289.0 | 14.932 | 0.74 | 0.03 |
| 1200 | 312.4 | 14.979 | 0.66 | 0.05 |
| 1240 | 312.8 | 15.081 | 0.64 | 0.04 |
| 1280 | 326.3 | 15.383 | 0.60 | 0.09 |
| 1320 | 355.3 | 15.333 | 0.49 | 0.12 |
| 1360 | 378.9 | 15.649 | 0.43 | 0.20 |
| 1400 | 375.3 | 15.775 | 0.47 | 0.11 |
| 1440 | 401.5 | 15.808 | 0.42 | 0.18 |
| 1480 | 427.3 | 15.536 | 0.35 | 0.25 |
| 1520 | 426.8 | 15.847 | 0.29 | 0.49 |
| 1560 | 452.7 | 16.070 | 0.27 | 0.24 |
| 1600 | 457.5 | 15.923 | 0.19 | 0.61 |
| 1640 | 480.5 | 15.837 | 0.19 | 0.51 |
| 1680 | 487.0 | 16.099 | 0.11 | 0.56 |
| 1720 | 511.5 | 16.430 | 0.08 | 0.75 |
| 1760 | 491.3 | 15.960 | 0.07 | 1.14 |
| 1800 | 531.7 | 16.230 | 0.05 | 0.96 |
| 1840 | 570.3 | 16.523 | 0.04 | 1.26 |
| 1880 | 564.4 | 16.651 | 0.03 | 1.87 |
| 1920 | 576.7 | 16.714 | 0.05 | 1.63 |
| 1960 | 607.7 | 17.031 | 0.02 | 0.94 |
| 2000 | 630.2 | 16.737 | 0.01 | 0.94 |
| 2040 | 617.4 | 16.677 | 0.03 | 1.45 |
| 2080 | 630.1 | 16.763 | 0.04 | 3.44 |
| 2120 | 632.8 | 16.196 | 0.02 | 1.34 |
| 2160 | 663.7 | 16.360 | 0.03 | 1.12 |
| 2200 | 664.4 | 17.061 | 0.03 | 1.66 |
| 2240 | 659.9 | 16.947 | 0.02 | 1.52 |
| 2280 | 678.5 | 16.929 | 0.04 | 2.30 |
| 2320 | 734.5 | 17.222 | 0.03 | 2.85 |
| 2360 | 726.0 | 17.422 | 0.00 | 3.16 |

Another run, with the order's mean over the atoms, and the least move among the elements:

| T (K) | Enthalpy (meV/atom) | V (Å³/atom) | Mean order | Move |
| --- | --- | --- | --- | --- |
| 120 | 0.0 | 14.043 | 0.99 | 0.00 |
| 160 | 9.7 | 14.128 | 0.98 | 0.00 |
| 200 | 20.4 | 14.126 | 0.97 | 0.00 |
| 240 | 30.2 | 14.142 | 0.96 | 0.00 |
| 280 | 41.7 | 14.250 | 0.95 | 0.00 |
| 320 | 52.0 | 14.260 | 0.94 | 0.00 |
| 360 | 63.0 | 14.409 | 0.92 | 0.00 |
| 400 | 72.0 | 14.544 | 0.90 | 0.00 |
| 440 | 82.5 | 14.509 | 0.90 | 0.01 |
| 480 | 95.8 | 14.575 | 0.89 | 0.00 |
| 520 | 105.0 | 14.656 | 0.88 | 0.00 |
| 560 | 117.3 | 14.499 | 0.88 | 0.01 |
| 600 | 123.6 | 14.493 | 0.88 | 0.01 |
| 640 | 133.1 | 14.530 | 0.89 | 0.00 |
| 680 | 146.8 | 14.452 | 0.86 | 0.01 |
| 720 | 159.3 | 14.764 | 0.82 | 0.01 |
| 760 | 174.7 | 14.760 | 0.81 | 0.01 |
| 800 | 171.6 | 14.763 | 0.80 | 0.01 |
| 840 | 193.8 | 14.858 | 0.78 | 0.02 |
| 880 | 201.5 | 14.765 | 0.77 | 0.02 |
| 920 | 214.4 | 14.782 | 0.77 | 0.02 |
| 960 | 225.6 | 14.866 | 0.74 | 0.02 |
| 1000 | 239.0 | 14.757 | 0.76 | 0.03 |
| 1040 | 261.7 | 14.847 | 0.73 | 0.04 |
| 1080 | 270.1 | 14.841 | 0.74 | 0.03 |
| 1120 | 281.5 | 15.068 | 0.72 | 0.04 |
| 1160 | 287.7 | 15.182 | 0.70 | 0.04 |
| 1200 | 308.4 | 15.245 | 0.66 | 0.04 |
| 1240 | 333.7 | 15.363 | 0.59 | 0.05 |
| 1280 | 340.6 | 15.563 | 0.56 | 0.07 |
| 1320 | 364.8 | 15.550 | 0.49 | 0.17 |
| 1360 | 368.2 | 15.461 | 0.53 | 0.13 |
| 1400 | 391.5 | 15.321 | 0.51 | 0.16 |
| 1440 | 399.2 | 15.367 | 0.50 | 0.16 |
| 1480 | 399.0 | 15.516 | 0.46 | 0.18 |
| 1520 | 413.0 | 15.654 | 0.40 | 0.24 |
| 1560 | 437.9 | 15.857 | 0.30 | 0.40 |
| 1600 | 449.6 | 16.279 | 0.28 | 0.37 |
| 1640 | 467.6 | 16.429 | 0.23 | 0.43 |
| 1680 | 499.9 | 16.349 | 0.16 | 0.38 |
| 1720 | 511.1 | 16.360 | 0.17 | 0.62 |
| 1760 | 517.1 | 16.378 | 0.11 | 0.93 |
| 1800 | 529.4 | 16.436 | 0.09 | 1.11 |
| 1840 | 538.0 | 16.375 | 0.07 | 0.66 |
| 1880 | 565.6 | 16.265 | 0.05 | 0.76 |
| 1920 | 573.9 | 16.669 | 0.05 | 0.80 |
| 1960 | 572.9 | 16.890 | 0.03 | 1.61 |
| 2000 | 603.6 | 16.671 | 0.04 | 1.67 |
| 2040 | 627.6 | 16.400 | 0.05 | 2.23 |
| 2080 | 626.0 | 16.793 | 0.03 | 1.15 |
| 2120 | 653.2 | 17.054 | 0.05 | 1.18 |
| 2160 | 646.7 | 16.660 | 0.04 | 1.94 |
| 2200 | 669.7 | 16.731 | 0.03 | 2.73 |
| 2240 | 685.1 | 16.750 | 0.01 | 2.30 |
| 2280 | 671.3 | 16.477 | 0.01 | 2.63 |
| 2320 | 706.8 | 16.427 | 0.01 | 1.49 |
| 2360 | 736.6 | 16.968 | 0.00 | 2.61 |
| 2400 | 742.1 | 17.455 | 0.02 | 1.95 |
| 2440 | 755.2 | 17.061 | 0.02 | 2.33 |
| 2480 | 796.1 | 17.386 | 0.01 | 4.69 |
| 2520 | 797.2 | 17.147 | 0.02 | 4.53 |

Read in the same way, the runs give:

| Run | Order lost (K) | Flows (K) |
| --- | --- | --- |
| 1 | 1600 | 2120 |
| 2 | 1600 | 2200 |
| 3 | 1640 | 2360 |

Over 3 independent heating runs the order was lost at 1613 ± 20 K. That error is the runs' scatter, and leaves out the potential's own. It is the standard error of the mean, or half the step between rows if that is larger.

### The crystal beside its own melt

A second copy of the box was melted, and cooled to 1280 K. That melt and the crystal were each followed there for 8 ps at zero pressure. The enthalpy is from the crystal at rest. Errors are from five blocks, and are doubled, since blocks so short are correlated.

|  | Enthalpy (meV/atom) | V (Å³/atom) |
| --- | --- | --- |
| Crystal | 371.6 ± 10.7 | 15.445 ± 0.067 |
| Melt | 410.9 ± 7.4 | 16.243 ± 0.156 |

So the heat of melting at that temperature is 410.9 − 371.6 = 39 ± 13 meV per atom, and the volume changes by 16.243/15.445 − 1 = 5%. A melt that is thick at that temperature may not have had time to settle, which those errors leave out.

A surface takes away the barrier to melting, so such a melt was stacked on a slab of the crystal 28.9 Å thick, cut across the a axis where that leaves the least dipole. That gave 1056 atoms, 45.2 Å long, with two interfaces of 371 Å². Copies settled for 4 ps at each temperature and then ran for 40 ps at zero pressure. Melting takes up heat and freezing gives it out, so the enthalpy shows which side grows. The table has it in meV per atom, from the mean of each run's first three values.

| Time (ps) | 1030 K | 1160 K | 1290 K | 1420 K | 1550 K | 1670 K |
| --- | --- | --- | --- | --- | --- | --- |
| 1 | 2.3 | 0.3 | 4.4 | -7.2 | 4.3 | 0.1 |
| 3 | -4.4 | -0.2 | -2.5 | -0.7 | 4.7 | -2.1 |
| 5 | 2.1 | -0.2 | -1.9 | 8.0 | -8.9 | 1.9 |
| 7 | -7.5 | -7.1 | -5.7 | -0.2 | -8.3 | -7.7 |
| 9 | -6.5 | 2.6 | -2.9 | -5.0 | -9.0 | -1.3 |
| 11 | -8.6 | -7.7 | -6.7 | -0.1 | -9.3 | -4.6 |
| 13 | -9.9 | -3.0 | -9.5 | -9.8 | -9.3 | -4.3 |
| 15 | -11.1 | -0.7 | -6.1 | -10.6 | 0.5 | -5.7 |
| 17 | -10.4 | -2.3 | -10.0 | -16.7 | -6.7 | -2.3 |
| 19 | -11.4 | -0.5 | -12.0 | -7.2 | -4.6 | 2.8 |
| 21 | -12.6 | -5.3 | -7.5 | -7.8 | -7.9 | 4.3 |
| 23 | -9.7 | -4.7 | -5.8 | -10.9 | -1.9 | -1.4 |
| 25 | -12.7 | -5.9 | -17.3 | -9.7 | -12.4 | -8.5 |
| 27 | -17.6 | -5.5 | -13.8 | 1.0 | -4.8 | -6.3 |
| 29 | -18.8 | -0.9 | -15.1 | -5.0 | -4.1 | -7.7 |
| 31 | -20.5 | -2.9 | -20.1 | -10.6 | 10.5 | -8.8 |
| 33 | -18.8 | 3.8 | -18.9 | -4.9 | -9.5 | -5.1 |
| 35 | -15.7 | -5.9 | -16.8 | -6.7 | -3.3 | -6.1 |
| 37 | -17.0 | 1.0 | -23.3 | -6.9 | -6.3 | -3.0 |
| 39 | -16.6 | -5.8 | -15.2 | -6.2 | -0.1 | 0.7 |

The mean of the last three values, over the heat of melting of 39 meV per atom, is the run's rise, which is about the share of the box that melted between those times. It misses what melted sooner, so it can be small in a hot run whose slab has gone. Its error is from the scatter between successive values, taken 1.6 times since they are correlated. The table also gives the share of each element's atoms in the slab that ended within 1.5 Å of where they began, and the share of the melt's atoms within 0.7 Å of the crystal's lattice, carried on beyond its faces, at the start and at the end. A run melts if its rise is over 6% and over twice its error. If instead no element kept 30% of its places, its slab counts as gone, by melting while it settled, provided that a colder run melted. Otherwise it has only left its places, as sliding would do too. It grows if half the melt ends on the lattice, or if the enthalpy fell by 6% and the share on the lattice rose by 10 points, since a cold melt also gives out heat by relaxing.

| T (K) | Rise (%) | O kept (%) | Si kept (%) | Cu kept (%) | Se kept (%) | Sr kept (%) | Melt on the lattice (%) | Verdict |
| --- | --- | --- | --- | --- | --- | --- | --- | --- |
| 1030 | -42 ± 8 | 77 | 92 | 50 | 96 | 88 | 4 to 6 | steady |
| 1160 | -9 ± 13 | 64 | 95 | 34 | 79 | 64 | 5 to 4 | steady |
| 1290 | -47 ± 11 | 45 | 79 | 9 | 60 | 38 | 6 to 3 | steady |
| 1420 | -17 ± 14 | 27 | 49 | 1 | 12 | 12 | 2 to 3 | steady |
| 1550 | -8 ± 19 | 22 | 42 | 2 | 12 | 17 | 3 to 2 | steady |
| 1670 | -7 ± 10 | 8 | 18 | 0 | 6 | 11 | 6 to 3 | left its places |

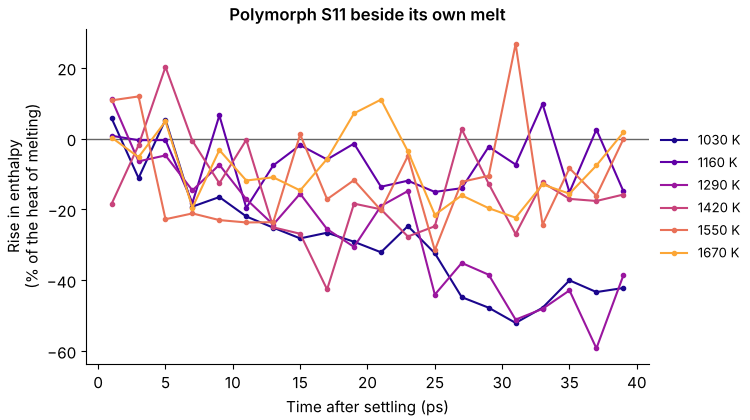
The enthalpy of a box of polymorph S11 and its melt against time, at 6 temperatures, from each run's start and as a share of the heat of melting. A rising line is melting, and a falling one is growth or a relaxing melt. A level line is a slab that neither melts nor grows, or one that has already gone.

Beside its own melt the slab's atoms left their places from 1670 K, but with no clear rise in the enthalpy. That may be melting, sliding or a change of structure, so the test gave no firm bound. A complex crystal grows far more slowly than it melts, and a slab this thin can melt a little below the bulk. This is melting to a liquid of the same composition, and a real sample may first split into other compounds, which takes longer than any of these runs.

### Runs at fixed temperatures

Independent runs began from the crystal at rest. Each settled for 10 ps and was measured for 20 ps at zero pressure, and then ran for 20 ps in its mean cell with a weak thermostat, so that the vibrations are undisturbed. The temperatures were chosen from the runs above. The enthalpy is measured from the crystal at rest, and errors are from five blocks.

| T set (K) | T found (K) | Enthalpy (meV/atom) | V (Å³/atom) | a (Å) | b (Å) | c (Å) | α (°) | β (°) | γ (°) |
| --- | --- | --- | --- | --- | --- | --- | --- | --- | --- |
| 300 | 304 | 79.0 ± 0.9 | 14.520 ± 0.025 | 7.437 ± 0.020 | 7.952 ± 0.020 | 12.009 ± 0.018 | 70.73 ± 0.14 | 88.66 ± 0.14 | 72.99 ± 0.21 |
| 600 | 609 | 162.8 ± 0.6 | 14.676 ± 0.050 | 7.475 ± 0.021 | 7.972 ± 0.007 | 12.040 ± 0.029 | 71.00 ± 0.21 | 89.37 ± 0.11 | 72.98 ± 0.15 |
| 900 | 889 | 244.9 ± 1.4 | 14.726 ± 0.037 | 7.436 ± 0.021 | 7.909 ± 0.025 | 12.138 ± 0.027 | 71.78 ± 0.45 | 89.53 ± 0.26 | 73.67 ± 0.18 |
| 1225 | 1238 | 363.0 ± 4.2 | 15.378 ± 0.129 | 7.693 ± 0.046 | 7.908 ± 0.003 | 12.433 ± 0.060 | 70.62 ± 0.44 | 89.39 ± 0.21 | 72.46 ± 0.39 |
| 1525 | 1527 | 477.3 ± 2.3 | 16.197 ± 0.066 | 7.955 ± 0.029 | 7.793 ± 0.046 | 12.712 ± 0.114 | 71.04 ± 0.72 | 86.91 ± 1.31 | 73.53 ± 0.32 |

A run that is still changing shows a drift. These are successive tenths of each measured stretch, as the enthalpy in meV per atom and V in Å³ per atom.

| Tenth | 300 K | 600 K | 900 K | 1225 K | 1525 K |
| --- | --- | --- | --- | --- | --- |
| 1 | 80.8, 14.536 | 162.7, 14.753 | 251.5, 14.842 | 352.3, 15.037 | 476.8, 16.001 |
| 2 | 79.1, 14.434 | 165.0, 14.782 | 241.1, 14.825 | 352.2, 15.085 | 470.1, 16.157 |
| 3 | 81.4, 14.412 | 157.9, 14.810 | 238.0, 14.694 | 370.7, 15.204 | 467.2, 16.356 |
| 4 | 79.7, 14.513 | 163.4, 14.824 | 240.7, 14.832 | 352.7, 15.118 | 486.3, 16.110 |
| 5 | 75.5, 14.626 | 165.5, 14.715 | 245.9, 14.681 | 349.9, 15.279 | 472.9, 15.865 |
| 6 | 75.2, 14.559 | 160.7, 14.563 | 248.8, 14.709 | 362.0, 15.366 | 471.7, 16.176 |
| 7 | 77.8, 14.558 | 162.8, 14.670 | 249.6, 14.486 | 369.2, 15.482 | 479.2, 16.402 |
| 8 | 82.1, 14.574 | 162.5, 14.540 | 241.6, 14.728 | 371.3, 15.737 | 490.9, 16.369 |
| 9 | 81.2, 14.493 | 164.7, 14.519 | 242.6, 14.719 | 371.0, 15.683 | 485.1, 16.368 |
| 10 | 77.4, 14.498 | 163.0, 14.583 | 249.7, 14.739 | 378.5, 15.786 | 472.8, 16.167 |

Straight lines were put through the runs at 300, 600 and 900 K. They take the two coldest runs, and further ones for as long as the framework stands, no element diffuses and the relaxed frame stays within 3 meV per atom of the coldest's (below). A line's slope is Σ (T − T̄) y / Σ (T − T̄)², where T is the temperature found and Σ (T − T̄)² = 171217 K². With y = ln V, the volume's expansion is 4.134/171217 = 24 ± 7 × 10⁻⁶/K. The same for a, b and c gives 0 ± 10, -9 ± 10 and 18 ± 6 × 10⁻⁶/K. With y the enthalpy in meV, the heat capacity is 48536/171217 = 0.2835 meV/K per atom, or 3.29 ± 0.06 k. The errors are from the blocks' errors, or from the points' scatter about the line where that is larger. These are means over that range with classical nuclei, and a classical harmonic crystal has exactly 3 k.

### Whether it survives

The last frame of each run was relaxed at 0 K, cell and all. A crystal that only vibrated returns to its starting energy, one that gathered defects ends above it, and an end below it is a lower structure or distortion that this box can hold. The framework counts as standing if the order's mean over the atoms is over 0.2 and some element's is over 0.3.

| T (K) | O order | Si order | Cu order | Se order | Sr order | Mean order | Relaxed energy (meV/atom) | Relaxed V (Å³/atom) | Atoms off their sites |
| --- | --- | --- | --- | --- | --- | --- | --- | --- | --- |
| 300 | 0.88 | 0.95 | 0.92 | 0.97 | 0.98 | 0.91 | -1.1 | 14.293 | 8 Cu |
| 600 | 0.80 | 0.93 | 0.79 | 0.93 | 0.93 | 0.84 | -0.5 | 14.223 | 10 O, 16 Cu |
| 900 | 0.74 | 0.92 | 0.66 | 0.89 | 0.89 | 0.77 | 1.1 | 14.163 | 13 O, 17 Cu |
| 1225 | 0.22 | 0.63 | 0.20 | 0.49 | 0.42 | 0.30 | 28.8 | 15.042 | 118 O, 9 Si, 51 Cu, 15 Se, 24 Sr |
| 1525 | 0.04 | 0.23 | 0.01 | 0.12 | 0.06 | 0.06 | 59.3 | 15.421 | 182 O, 32 Si, 64 Cu, 22 Se, 31 Sr |

The framework stood for 50 ps at 300, 600, 900 and 1225 K. It lost most or all of its order at 1525 K, whether by melting, by groups that turn or slide, or by a change of structure. That from 300 K ended 1.1 meV per atom below the starting structure, with 8 atoms more than 0.7 Å from any starting site of their element. That from 1525 K ended 59.3 meV per atom above the starting structure, with 331 atoms more than 0.7 Å from any starting site of their element, and 900 and 1225 K gave a higher state too. That from 600 K ended level with the starting structure, with 26 atoms more than 0.7 Å from any starting site of their element. O changed place at 1225 K without travelling far, whether by hops, by groups that turn or by a part that slid. Cu diffused through the standing framework at 1225 K, with D = 8.2 × 10⁻⁶ cm²/s at 1225 K. Most Cu atoms were at some time over 1 Å from their first site at 900 K, though no D was resolved. Wide swings, groups that turn or tilt, and a few hops can each do that. Most Se atoms were at some time over 1 Å from their first site at 1225 K, though no D was resolved. Wide swings, groups that turn or tilt, and a few hops can each do that. Most Sr atoms were at some time over 1 Å from their first site at 1225 K, though no D was resolved. Wide swings, groups that turn or tilt, and a few hops can each do that.

Lost order needn't be melting: an element whose atoms stay, or that keeps a reflection well above chance (2/√atoms), is still ordered, as when groups turn or layers or chains slide. Its size is the Bragg amplitude per atom, at most 1, over three frames from the last fifth of the run, and only reflections over chance or 0.5 at rest are searched.

| T (K) | element | atoms | beyond 2 Å | beyond 6 Å | its strongest reflection | at rest | at the end | chance can give |
| --- | --- | --- | --- | --- | --- | --- | --- | --- |
| 1525 | O | 192 | 96 | 14 | 0 1 -2 | 0.24 | 0.19 | 0.14 |
| 1525 | Si | 40 | 3 | 0 | 0 0 1 | 0.67 | 0.68 | 0.32 |
| 1525 | Cu | 64 | 63 | 39 | 2 2 4 | 0.57 | 0.22 | 0.25 |
| 1525 | Se | 24 | 17 | 4 | 0 0 1 | 0.70 | 0.70 | 0.41 |
| 1525 | Sr | 32 | 26 | 8 | 4 2 4 | 0.56 | 0.30 | 0.35 |

### Thermal motion

The atoms' paths were followed over the last 40 ps of each run.

The mean squared displacement of O, in Å²:

| Time (ps) | 300 K | 600 K | 900 K | 1225 K | 1525 K |
| --- | --- | --- | --- | --- | --- |
| 0.05 | 0.041 | 0.083 | 0.126 | 0.181 | 0.234 |
| 0.10 | 0.073 | 0.151 | 0.231 | 0.350 | 0.455 |
| 0.15 | 0.092 | 0.193 | 0.297 | 0.473 | 0.632 |
| 0.25 | 0.116 | 0.243 | 0.368 | 0.630 | 0.888 |
| 0.45 | 0.110 | 0.253 | 0.394 | 0.781 | 1.223 |
| 0.75 | 0.091 | 0.221 | 0.387 | 0.883 | 1.541 |
| 1.35 | 0.100 | 0.231 | 0.405 | 1.053 | 2.032 |
| 2.30 | 0.092 | 0.235 | 0.433 | 1.223 | 2.640 |
| 4.00 | 0.096 | 0.242 | 0.452 | 1.505 | 3.463 |
| 6.00 | 0.101 | 0.247 | 0.501 | 1.757 | 4.167 |
| 8.00 | 0.099 | 0.247 | 0.517 | 1.916 | 4.742 |
| 10.00 | 0.100 | 0.265 | 0.528 | 2.063 | 5.262 |
| 12.00 | 0.093 | 0.262 | 0.578 | 2.202 | 5.583 |
| 14.00 | 0.094 | 0.272 | 0.606 | 2.294 | 6.113 |
| 16.00 | 0.100 | 0.272 | 0.620 | 2.249 | 6.560 |

The mean squared displacement of Si, in Å²:

| Time (ps) | 300 K | 600 K | 900 K | 1225 K | 1525 K |
| --- | --- | --- | --- | --- | --- |
| 0.05 | 0.018 | 0.035 | 0.052 | 0.073 | 0.094 |
| 0.10 | 0.031 | 0.061 | 0.090 | 0.132 | 0.172 |
| 0.15 | 0.040 | 0.080 | 0.116 | 0.177 | 0.236 |
| 0.25 | 0.057 | 0.112 | 0.153 | 0.243 | 0.335 |
| 0.45 | 0.061 | 0.126 | 0.169 | 0.301 | 0.454 |
| 0.75 | 0.046 | 0.104 | 0.162 | 0.326 | 0.573 |
| 1.35 | 0.050 | 0.104 | 0.154 | 0.372 | 0.745 |
| 2.30 | 0.044 | 0.106 | 0.168 | 0.408 | 0.935 |
| 4.00 | 0.049 | 0.111 | 0.173 | 0.474 | 1.208 |
| 6.00 | 0.053 | 0.108 | 0.180 | 0.537 | 1.468 |
| 8.00 | 0.051 | 0.109 | 0.180 | 0.541 | 1.717 |
| 10.00 | 0.049 | 0.122 | 0.185 | 0.556 | 1.903 |
| 12.00 | 0.043 | 0.116 | 0.186 | 0.610 | 2.032 |
| 14.00 | 0.045 | 0.117 | 0.202 | 0.654 | 2.270 |
| 16.00 | 0.049 | 0.118 | 0.190 | 0.588 | 2.548 |

The mean squared displacement of Cu, in Å²:

| Time (ps) | 300 K | 600 K | 900 K | 1225 K | 1525 K |
| --- | --- | --- | --- | --- | --- |
| 0.05 | 0.025 | 0.050 | 0.075 | 0.105 | 0.136 |
| 0.10 | 0.074 | 0.151 | 0.230 | 0.324 | 0.416 |
| 0.15 | 0.115 | 0.242 | 0.381 | 0.549 | 0.715 |
| 0.25 | 0.138 | 0.313 | 0.539 | 0.847 | 1.179 |
| 0.45 | 0.118 | 0.301 | 0.573 | 1.085 | 1.735 |
| 0.75 | 0.100 | 0.281 | 0.597 | 1.285 | 2.377 |
| 1.35 | 0.111 | 0.306 | 0.675 | 1.696 | 3.411 |
| 2.30 | 0.105 | 0.325 | 0.777 | 2.242 | 4.928 |
| 4.00 | 0.107 | 0.345 | 0.899 | 3.123 | 7.610 |
| 6.00 | 0.112 | 0.359 | 0.989 | 3.988 | 10.552 |
| 8.00 | 0.112 | 0.368 | 1.060 | 4.968 | 13.853 |
| 10.00 | 0.112 | 0.390 | 1.134 | 5.938 | 16.529 |
| 12.00 | 0.111 | 0.429 | 1.158 | 7.081 | 19.170 |
| 14.00 | 0.112 | 0.416 | 1.285 | 7.991 | 21.935 |
| 16.00 | 0.111 | 0.460 | 1.217 | 8.917 | 24.827 |

The mean squared displacement of Se, in Å²:

| Time (ps) | 300 K | 600 K | 900 K | 1225 K | 1525 K |
| --- | --- | --- | --- | --- | --- |
| 0.05 | 0.016 | 0.033 | 0.048 | 0.069 | 0.090 |
| 0.10 | 0.044 | 0.088 | 0.131 | 0.193 | 0.254 |
| 0.15 | 0.067 | 0.135 | 0.202 | 0.311 | 0.420 |
| 0.25 | 0.089 | 0.181 | 0.274 | 0.464 | 0.681 |
| 0.45 | 0.083 | 0.178 | 0.282 | 0.565 | 0.988 |
| 0.75 | 0.067 | 0.145 | 0.255 | 0.601 | 1.235 |
| 1.35 | 0.075 | 0.159 | 0.269 | 0.689 | 1.588 |
| 2.30 | 0.067 | 0.159 | 0.277 | 0.778 | 2.026 |
| 4.00 | 0.068 | 0.162 | 0.276 | 0.925 | 2.789 |
| 6.00 | 0.073 | 0.162 | 0.294 | 1.092 | 3.480 |
| 8.00 | 0.067 | 0.157 | 0.300 | 1.179 | 4.218 |
| 10.00 | 0.073 | 0.164 | 0.300 | 1.235 | 4.923 |
| 12.00 | 0.069 | 0.159 | 0.305 | 1.287 | 5.328 |
| 14.00 | 0.069 | 0.171 | 0.323 | 1.298 | 6.090 |
| 16.00 | 0.071 | 0.177 | 0.324 | 1.247 | 6.664 |

The mean squared displacement of Sr, in Å²:

| Time (ps) | 300 K | 600 K | 900 K | 1225 K | 1525 K |
| --- | --- | --- | --- | --- | --- |
| 0.05 | 0.020 | 0.038 | 0.058 | 0.079 | 0.104 |
| 0.10 | 0.056 | 0.110 | 0.166 | 0.232 | 0.303 |
| 0.15 | 0.081 | 0.159 | 0.244 | 0.356 | 0.479 |
| 0.25 | 0.091 | 0.182 | 0.285 | 0.476 | 0.706 |
| 0.45 | 0.090 | 0.187 | 0.302 | 0.589 | 1.001 |
| 0.75 | 0.069 | 0.155 | 0.282 | 0.654 | 1.289 |
| 1.35 | 0.076 | 0.167 | 0.294 | 0.786 | 1.733 |
| 2.30 | 0.072 | 0.164 | 0.311 | 0.927 | 2.325 |
| 4.00 | 0.073 | 0.167 | 0.328 | 1.127 | 3.256 |
| 6.00 | 0.077 | 0.171 | 0.325 | 1.286 | 4.313 |
| 8.00 | 0.076 | 0.164 | 0.360 | 1.455 | 5.490 |
| 10.00 | 0.078 | 0.182 | 0.339 | 1.530 | 6.651 |
| 12.00 | 0.079 | 0.179 | 0.349 | 1.677 | 7.576 |
| 14.00 | 0.072 | 0.180 | 0.371 | 1.771 | 8.878 |
| 16.00 | 0.081 | 0.185 | 0.350 | 1.831 | 10.885 |

U is the variance of an atom's position along one direction, for the atoms that kept to one site, with their mean position over each picosecond within 1 Å of it, and B = 8π²U is the thermal factor that diffraction would measure. Their errors are from the scatter among copies of one site, and from how far the run was off its temperature, and are doubled, since the copies don't move independently. The counts and the furthest move compare an atom's mean position in the last picosecond with that in the first, so they leave out vibration and fast turning. D is a sixth of the slope of the mean squared displacement, between a tenth and four tenths of the run. It is resolved if it's over three times its error, from resampling the atoms, and ten atoms went beyond 2 Å, or if it's over twice its error and five went beyond 6 Å. The element then diffuses if two went beyond 6 Å, and otherwise D is an upper limit. Short of that, it changes place if any atom went beyond 2 Å, and strays if over a quarter of its atoms didn't keep to one site. Otherwise it vibrates, off its site if half its atoms ended over 0.5 Å from any. The box counts as shifted if a fifth of every element went beyond 2 Å, or lay off its sites once relaxed (half, if that changed the energy by over 1.5 meV per atom). U and B are then upper limits, and only an element that went half as far again as any other gets a D. A run that lost its order gets no D, which would not be this crystal's.

| T (K) | Element | Atoms | Kept one site | Median from a site (Å) | U (Å²) | B (Å²) | Over 2 Å | Over 6 Å | Furthest (Å) | D (cm²/s) | Verdict |
| --- | --- | --- | --- | --- | --- | --- | --- | --- | --- | --- | --- |
| 300 | O | 192 | 192 | 0.14 | 0.0160 ± 0.0005 | 1.26 ± 0.04 | 0 | 0 | 0.3 | not resolved | vibrates |
| 300 | Si | 40 | 40 | 0.14 | 0.0080 ± 0.0003 | 0.63 ± 0.02 | 0 | 0 | 0.2 | not resolved | vibrates |
| 300 | Cu | 64 | 56 | 0.12 | 0.0172 ± 0.0006 | 1.36 ± 0.05 | 0 | 0 | 1.0 | not resolved | vibrates |
| 300 | Se | 24 | 24 | 0.14 | 0.0114 ± 0.0004 | 0.90 ± 0.03 | 0 | 0 | 0.1 | not resolved | vibrates |
| 300 | Sr | 32 | 32 | 0.09 | 0.0124 ± 0.0004 | 0.98 ± 0.03 | 0 | 0 | 0.1 | not resolved | vibrates |
| 600 | O | 192 | 180 | 0.22 | 0.0412 ± 0.0018 | 3.25 ± 0.14 | 0 | 0 | 1.1 | not resolved | vibrates |
| 600 | Si | 40 | 40 | 0.14 | 0.0191 ± 0.0008 | 1.51 ± 0.07 | 0 | 0 | 0.4 | not resolved | vibrates |
| 600 | Cu | 64 | 42 | 0.22 | 0.0465 ± 0.0031 | 3.68 ± 0.24 | 0 | 0 | 1.5 | not resolved | strays |
| 600 | Se | 24 | 24 | 0.22 | 0.0278 ± 0.0015 | 2.19 ± 0.12 | 0 | 0 | 0.4 | not resolved | vibrates |
| 600 | Sr | 32 | 32 | 0.19 | 0.0300 ± 0.0020 | 2.36 ± 0.16 | 0 | 0 | 0.4 | not resolved | vibrates |
| 900 | O | 192 | 160 | 0.23 | 0.0677 ± 0.0021 | 5.35 ± 0.17 | 9 | 0 | 2.8 | not resolved | changes place |
| 900 | Si | 40 | 40 | 0.14 | 0.0300 ± 0.0011 | 2.37 ± 0.09 | 0 | 0 | 0.4 | not resolved | vibrates |
| 900 | Cu | 64 | 9 | 0.27 | 0.1017 ± 0.0144 | 8.03 ± 1.14 | 2 | 0 | 2.6 | not resolved | changes place |
| 900 | Se | 24 | 24 | 0.20 | 0.0491 ± 0.0025 | 3.87 ± 0.20 | 0 | 0 | 0.4 | not resolved | vibrates |
| 900 | Sr | 32 | 29 | 0.20 | 0.0512 ± 0.0035 | 4.04 ± 0.28 | 0 | 0 | 0.6 | not resolved | vibrates |
| 1225 | O | 192 | 18 | 0.87 | 0.1342 ± 0.0084 | 10.60 ± 0.66 | 36 | 0 | 3.8 | at most 1.07e-6 ± 1.19e-7 | changes place |
| 1225 | Si | 40 | 26 | 0.57 | 0.0850 ± 0.0077 | 6.71 ± 0.61 | 0 | 0 | 1.3 | not resolved | strays |
| 1225 | Cu | 64 | 0 | 1.17 | none | none | 44 | 4 | 14.6 | 8.19e-6 ± 2.03e-6 | diffuses |
| 1225 | Se | 24 | 4 | 0.89 | 0.1120 ± 0.0065 | 8.84 ± 0.52 | 1 | 0 | 2.5 | not resolved | changes place |
| 1225 | Sr | 32 | 3 | 1.06 | none | none | 4 | 0 | 2.7 | not resolved | changes place |
| 1525 | O | 192 | 0 | 1.29 | none | none | 96 | 14 | 9.6 | not given | order lost |
| 1525 | Si | 40 | 0 | 1.18 | none | none | 3 | 0 | 2.6 | not given | order lost |
| 1525 | Cu | 64 | 0 | 2.18 | none | none | 63 | 39 | 16.7 | not given | order lost |
| 1525 | Se | 24 | 0 | 1.92 | none | none | 17 | 4 | 8.5 | not given | order lost |
| 1525 | Sr | 32 | 0 | 2.51 | none | none | 26 | 8 | 9.0 | not given | order lost |

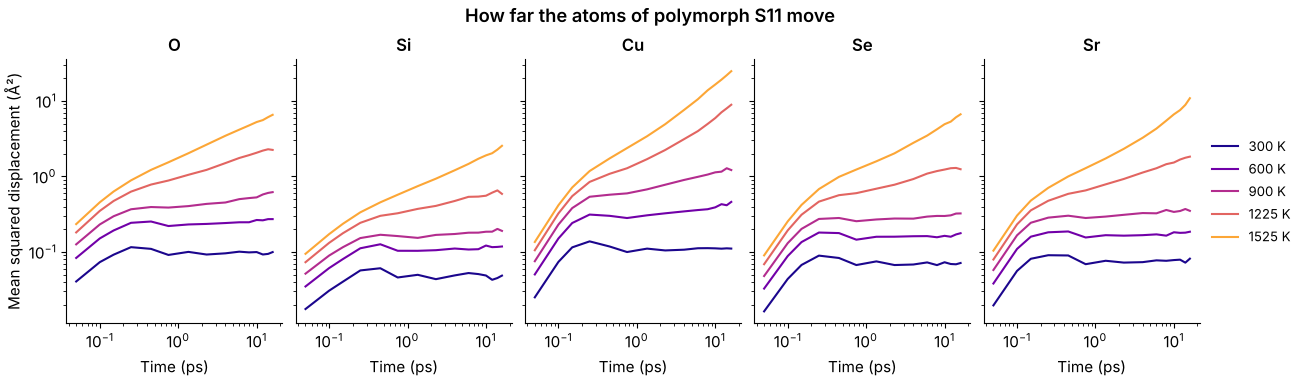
Each element's mean squared displacement against time in polymorph S11, with no defects put in. A level line is bounded motion, such as vibration or a group's turning, and one that keeps rising is hopping, diffusion or the sliding of layers or chains, or, in a run that lost its order, flow.

### Radial distributions

g(r) is the density of one element's atoms at a distance r from another's, over their mean density. It was gathered in the mean cell in steps of 0.05 Å, and is printed in steps of 0.1 Å from the first that isn't empty.

At 300 K:

| r (Å) | O–O | O–Si | O–Cu | O–Se | O–Sr | Si–Si | Si–Cu | Si–Se | Si–Sr | Cu–Cu | Cu–Se | Cu–Sr | Se–Se | Se–Sr | Sr–Sr |
| --- | --- | --- | --- | --- | --- | --- | --- | --- | --- | --- | --- | --- | --- | --- | --- |
| 1.55 | 0 | 8.04 | 0 | 0.01 | 0 | 0 | 0 | 0 | 0 | 0 | 0 | 0 | 0 | 0 | 0 |
| 1.65 | 0 | 23.04 | 0 | 9.62 | 0 | 0 | 0 | 0 | 0 | 0 | 0 | 0 | 0 | 0 | 0 |
| 1.75 | 0 | 0.97 | 1.21 | 12.01 | 0 | 0 | 0 | 0 | 0 | 0 | 0 | 0 | 0 | 0 | 0 |
| 1.85 | 0 | 0 | 6.17 | 0.17 | 0 | 0 | 0 | 0 | 0 | 0 | 0 | 0 | 0 | 0 | 0 |
| 1.95 | 0 | 0 | 4.00 | 0 | 0 | 0 | 0 | 0 | 0 | 0 | 0 | 0 | 0 | 0 | 0 |
| 2.05 | 0 | 0 | 0.68 | 0 | 0 | 0 | 0 | 0 | 0 | 0 | 0 | 0 | 0 | 0 | 0 |
| 2.15 | 0 | 0 | 0.28 | 0 | 0 | 0 | 0 | 0 | 0 | 0 | 0 | 0 | 0 | 0 | 0 |
| 2.25 | 0 | 0 | 0.28 | 0 | 0.13 | 0 | 0 | 0 | 0 | 0 | 0 | 0 | 0 | 0 | 0 |
| 2.35 | 0 | 0 | 0.33 | 0 | 1.90 | 0 | 0 | 0 | 0 | 0.06 | 0 | 0 | 0 | 0 | 0 |
| 2.45 | 0.31 | 0 | 0.41 | 0 | 4.07 | 0 | 0 | 0 | 0 | 0.38 | 0 | 0 | 0 | 0 | 0 |
| 2.55 | 2.75 | 0 | 0.45 | 0 | 4.35 | 0 | 0.02 | 0 | 0 | 1.39 | 0 | 0 | 0 | 0 | 0 |
| 2.65 | 4.48 | 0 | 0.40 | 0 | 3.30 | 0 | 0.51 | 0 | 0 | 2.39 | 0 | 0 | 0 | 0 | 0 |
| 2.75 | 2.06 | 0 | 0.47 | 0.04 | 2.42 | 0.01 | 2.23 | 0 | 0 | 2.57 | 0.03 | 0.04 | 0 | 0 | 0 |
| 2.85 | 0.55 | 0 | 0.62 | 0.21 | 1.73 | 2.08 | 2.90 | 0 | 0 | 2.40 | 0.67 | 0.22 | 0 | 0 | 0 |
| 2.95 | 0.60 | 0.01 | 0.69 | 0.58 | 1.41 | 10.25 | 2.98 | 0 | 0 | 1.96 | 3.37 | 0.70 | 0 | 0 | 0 |
| 3.05 | 0.98 | 0.06 | 0.85 | 0.87 | 1.10 | 6.94 | 3.24 | 0 | 0 | 1.54 | 6.37 | 0.56 | 0 | 0.09 | 0 |
| 3.15 | 1.10 | 0.29 | 1.01 | 1.06 | 0.84 | 3.13 | 2.09 | 0 | 0.22 | 1.22 | 5.78 | 0.35 | 0 | 0.70 | 0 |
| 3.25 | 0.99 | 0.61 | 1.17 | 0.90 | 0.69 | 0.15 | 0.89 | 0 | 0.95 | 0.95 | 3.32 | 0.65 | 0 | 2.69 | 0 |
| 3.35 | 0.85 | 0.83 | 1.32 | 0.68 | 0.58 | 0 | 0.58 | 0.03 | 1.79 | 0.63 | 1.56 | 1.55 | 0 | 3.81 | 0 |
| 3.45 | 0.79 | 1.16 | 1.44 | 0.49 | 0.46 | 0 | 0.48 | 0.17 | 3.71 | 0.73 | 1.34 | 2.62 | 0 | 2.98 | 0 |
| 3.55 | 0.84 | 1.26 | 1.34 | 0.38 | 0.29 | 0 | 0.49 | 0.62 | 5.56 | 0.77 | 1.50 | 3.38 | 0.02 | 2.19 | 0 |
| 3.65 | 0.98 | 1.30 | 1.24 | 0.36 | 0.27 | 0 | 0.46 | 1.15 | 4.64 | 0.95 | 1.31 | 2.64 | 0.13 | 1.96 | 0.02 |
| 3.75 | 1.04 | 1.04 | 1.05 | 0.44 | 0.29 | 0 | 0.38 | 1.39 | 3.61 | 0.98 | 1.12 | 1.93 | 0.74 | 2.96 | 0.10 |
| 3.85 | 1.01 | 0.86 | 0.99 | 0.66 | 0.41 | 0 | 0.30 | 1.68 | 3.02 | 0.95 | 0.99 | 1.56 | 1.40 | 4.28 | 0.42 |
| 3.95 | 0.89 | 1.03 | 1.06 | 0.84 | 0.55 | 0 | 0.42 | 1.72 | 1.62 | 0.72 | 1.00 | 1.73 | 2.51 | 4.27 | 0.97 |
| 4.05 | 0.85 | 1.52 | 1.05 | 0.96 | 0.65 | 0 | 0.55 | 1.41 | 0.75 | 0.57 | 1.37 | 1.77 | 3.19 | 2.53 | 1.37 |
| 4.15 | 0.81 | 1.97 | 1.12 | 1.04 | 0.73 | 0.01 | 0.91 | 0.67 | 0.38 | 0.51 | 1.76 | 1.86 | 2.71 | 1.08 | 1.51 |
| 4.25 | 0.73 | 1.54 | 1.31 | 1.06 | 0.91 | 0.19 | 0.89 | 0.20 | 0.52 | 0.54 | 1.74 | 1.82 | 1.86 | 0.62 | 1.41 |
| 4.35 | 0.74 | 0.92 | 1.32 | 1.19 | 1.05 | 0.94 | 0.99 | 0.05 | 0.73 | 0.56 | 1.71 | 1.49 | 0.75 | 0.35 | 1.66 |
| 4.45 | 0.78 | 0.91 | 1.13 | 1.47 | 1.14 | 1.56 | 1.06 | 0.09 | 0.87 | 0.51 | 1.46 | 1.17 | 0.27 | 0.21 | 1.46 |
| 4.55 | 0.90 | 1.10 | 0.90 | 1.72 | 1.07 | 1.86 | 1.02 | 0.29 | 1.19 | 0.47 | 1.27 | 1.07 | 0.07 | 0.06 | 1.02 |
| 4.65 | 1.09 | 1.23 | 0.84 | 1.72 | 1.07 | 1.56 | 0.94 | 0.50 | 1.07 | 0.35 | 0.93 | 0.92 | 0.01 | 0.12 | 0.82 |
| 4.75 | 1.27 | 1.22 | 0.78 | 1.68 | 1.28 | 1.65 | 0.98 | 0.72 | 0.68 | 0.39 | 0.95 | 0.76 | 0.14 | 0.29 | 1.06 |
| 4.85 | 1.28 | 1.15 | 0.76 | 1.66 | 1.58 | 1.35 | 0.89 | 0.68 | 0.30 | 0.51 | 0.83 | 0.57 | 0.49 | 0.42 | 1.20 |
| 4.95 | 1.21 | 0.97 | 0.85 | 1.55 | 1.75 | 0.50 | 0.70 | 0.82 | 0.17 | 0.73 | 0.69 | 0.49 | 1.05 | 0.52 | 1.14 |
| 5.05 | 1.16 | 0.86 | 0.98 | 1.48 | 1.54 | 0.76 | 0.67 | 0.96 | 0.37 | 0.91 | 0.55 | 0.47 | 1.51 | 0.32 | 1.10 |
| 5.15 | 1.19 | 0.90 | 1.06 | 1.33 | 1.44 | 1.44 | 0.77 | 1.14 | 0.59 | 0.87 | 0.53 | 0.51 | 1.30 | 0.08 | 0.99 |
| 5.25 | 1.15 | 0.95 | 1.12 | 1.08 | 1.30 | 1.42 | 0.92 | 1.50 | 0.88 | 0.77 | 0.56 | 0.68 | 1.56 | 0.04 | 0.97 |
| 5.35 | 1.11 | 0.96 | 1.02 | 0.83 | 1.07 | 1.14 | 1.27 | 1.79 | 0.91 | 0.71 | 0.73 | 0.89 | 2.11 | 0.12 | 0.88 |
| 5.45 | 1.10 | 0.93 | 0.98 | 0.67 | 0.87 | 0.81 | 1.28 | 1.83 | 0.82 | 0.80 | 0.76 | 0.85 | 2.15 | 0.32 | 0.92 |
| 5.55 | 1.10 | 0.92 | 0.91 | 0.64 | 0.77 | 0.99 | 0.96 | 1.56 | 0.61 | 0.91 | 0.73 | 0.75 | 1.35 | 0.53 | 0.92 |
| 5.65 | 1.07 | 0.89 | 0.95 | 0.72 | 0.78 | 1.83 | 0.84 | 1.40 | 0.68 | 1.01 | 0.68 | 0.75 | 0.66 | 0.75 | 0.70 |
| 5.75 | 1.05 | 0.92 | 0.96 | 0.79 | 0.79 | 2.12 | 0.99 | 1.85 | 0.98 | 1.09 | 0.66 | 0.94 | 0.72 | 0.71 | 0.60 |
| 5.85 | 0.98 | 0.99 | 1.06 | 0.83 | 0.77 | 1.16 | 1.18 | 2.08 | 1.31 | 1.29 | 0.60 | 1.12 | 1.09 | 0.58 | 0.46 |
| 5.95 | 0.91 | 1.09 | 1.06 | 0.86 | 0.71 | 0.40 | 1.27 | 1.57 | 1.33 | 1.27 | 0.63 | 1.23 | 2.00 | 0.80 | 0.27 |

At 600 K:

| r (Å) | O–O | O–Si | O–Cu | O–Se | O–Sr | Si–Si | Si–Cu | Si–Se | Si–Sr | Cu–Cu | Cu–Se | Cu–Sr | Se–Se | Se–Sr | Sr–Sr |
| --- | --- | --- | --- | --- | --- | --- | --- | --- | --- | --- | --- | --- | --- | --- | --- |
| 1.45 | 0 | 0.04 | 0 | 0 | 0 | 0 | 0 | 0 | 0 | 0 | 0 | 0 | 0 | 0 | 0 |
| 1.55 | 0 | 9.22 | 0 | 0.19 | 0 | 0 | 0 | 0 | 0 | 0 | 0 | 0 | 0 | 0 | 0 |
| 1.65 | 0 | 20.48 | 0.03 | 9.79 | 0 | 0 | 0 | 0 | 0 | 0 | 0 | 0 | 0 | 0 | 0 |
| 1.75 | 0 | 2.47 | 1.58 | 11.09 | 0 | 0 | 0 | 0 | 0 | 0 | 0 | 0 | 0 | 0 | 0 |
| 1.85 | 0 | 0.05 | 5.05 | 0.91 | 0 | 0 | 0 | 0 | 0 | 0 | 0 | 0 | 0 | 0 | 0 |
| 1.95 | 0 | 0 | 3.68 | 0.01 | 0 | 0 | 0 | 0 | 0 | 0 | 0 | 0 | 0 | 0 | 0 |
| 2.05 | 0 | 0 | 1.35 | 0 | 0 | 0 | 0 | 0 | 0 | 0 | 0 | 0 | 0 | 0 | 0 |
| 2.15 | 0 | 0 | 0.61 | 0 | 0.03 | 0 | 0 | 0 | 0 | 0 | 0 | 0 | 0 | 0 | 0 |
| 2.25 | 0 | 0 | 0.44 | 0 | 0.47 | 0 | 0 | 0 | 0 | 0.03 | 0 | 0 | 0 | 0 | 0 |
| 2.35 | 0.06 | 0 | 0.40 | 0 | 2.06 | 0 | 0 | 0 | 0 | 0.26 | 0 | 0 | 0 | 0 | 0 |
| 2.45 | 0.65 | 0 | 0.38 | 0 | 3.78 | 0 | 0.02 | 0 | 0 | 0.92 | 0.01 | 0 | 0 | 0 | 0 |
| 2.55 | 2.58 | 0 | 0.39 | 0.01 | 4.14 | 0 | 0.18 | 0 | 0 | 1.38 | 0.04 | 0 | 0 | 0 | 0 |
| 2.65 | 3.86 | 0 | 0.50 | 0.04 | 3.27 | 0.01 | 0.75 | 0 | 0 | 1.62 | 0.13 | 0.01 | 0 | 0 | 0 |
| 2.75 | 2.39 | 0 | 0.54 | 0.11 | 2.36 | 0.19 | 1.56 | 0 | 0 | 2.08 | 0.42 | 0.02 | 0 | 0 | 0 |
| 2.85 | 0.91 | 0.01 | 0.68 | 0.26 | 1.66 | 2.52 | 2.61 | 0 | 0 | 1.71 | 1.26 | 0.19 | 0 | 0 | 0 |
| 2.95 | 0.62 | 0.03 | 0.78 | 0.38 | 1.32 | 6.90 | 3.15 | 0 | 0.01 | 1.85 | 2.97 | 0.41 | 0 | 0.01 | 0 |
| 3.05 | 0.75 | 0.12 | 0.91 | 0.62 | 0.94 | 7.67 | 2.69 | 0 | 0.07 | 1.49 | 4.87 | 0.61 | 0 | 0.21 | 0 |
| 3.15 | 0.89 | 0.30 | 1.02 | 0.72 | 0.75 | 4.01 | 2.16 | 0 | 0.41 | 1.26 | 4.68 | 0.84 | 0 | 0.87 | 0 |
| 3.25 | 0.93 | 0.50 | 1.20 | 0.73 | 0.62 | 1.16 | 1.51 | 0.01 | 0.98 | 1.11 | 3.77 | 1.34 | 0.03 | 2.24 | 0 |
| 3.35 | 0.92 | 0.77 | 1.17 | 0.72 | 0.62 | 0.01 | 0.96 | 0.07 | 2.06 | 0.84 | 2.30 | 2.08 | 0.05 | 2.82 | 0 |
| 3.45 | 0.89 | 0.99 | 1.24 | 0.63 | 0.50 | 0 | 0.80 | 0.22 | 3.32 | 0.94 | 1.77 | 2.24 | 0.14 | 2.71 | 0 |
| 3.55 | 0.95 | 1.20 | 1.21 | 0.58 | 0.47 | 0 | 0.71 | 0.56 | 4.59 | 0.86 | 1.41 | 2.58 | 0.38 | 2.63 | 0.03 |
| 3.65 | 1.01 | 1.24 | 1.18 | 0.59 | 0.47 | 0 | 0.63 | 0.95 | 5.16 | 0.82 | 1.46 | 2.62 | 0.56 | 2.99 | 0.07 |
| 3.75 | 1.02 | 1.18 | 1.12 | 0.58 | 0.48 | 0 | 0.62 | 1.25 | 4.08 | 0.92 | 1.35 | 2.36 | 1.22 | 3.38 | 0.25 |
| 3.85 | 0.93 | 1.04 | 1.04 | 0.67 | 0.48 | 0 | 0.53 | 1.31 | 2.81 | 0.85 | 1.31 | 2.07 | 1.66 | 3.48 | 0.61 |
| 3.95 | 0.81 | 1.18 | 1.03 | 0.81 | 0.59 | 0.01 | 0.56 | 1.17 | 1.65 | 0.77 | 1.33 | 1.82 | 1.52 | 3.23 | 0.98 |
| 4.05 | 0.78 | 1.46 | 1.05 | 0.93 | 0.70 | 0.02 | 0.62 | 1.24 | 0.97 | 0.73 | 1.37 | 1.68 | 2.18 | 2.48 | 1.10 |
| 4.15 | 0.78 | 1.65 | 1.12 | 1.02 | 0.79 | 0.07 | 0.65 | 0.97 | 0.57 | 0.60 | 1.30 | 1.56 | 1.86 | 1.49 | 1.47 |
| 4.25 | 0.81 | 1.52 | 1.25 | 1.14 | 0.88 | 0.35 | 0.72 | 0.68 | 0.54 | 0.53 | 1.35 | 1.44 | 1.71 | 0.81 | 1.45 |
| 4.35 | 0.81 | 1.12 | 1.28 | 1.30 | 0.98 | 0.79 | 0.83 | 0.43 | 0.62 | 0.48 | 1.50 | 1.19 | 1.24 | 0.51 | 1.52 |
| 4.45 | 0.87 | 1.03 | 1.09 | 1.46 | 1.05 | 1.31 | 0.74 | 0.33 | 0.87 | 0.58 | 1.30 | 1.07 | 0.75 | 0.35 | 1.36 |
| 4.55 | 0.94 | 1.12 | 0.94 | 1.50 | 1.09 | 1.36 | 0.81 | 0.41 | 0.76 | 0.46 | 1.16 | 0.88 | 0.26 | 0.29 | 1.00 |
| 4.65 | 1.07 | 1.18 | 0.87 | 1.66 | 1.17 | 1.62 | 0.71 | 0.56 | 1.04 | 0.48 | 1.00 | 0.73 | 0.29 | 0.31 | 1.09 |
| 4.75 | 1.18 | 1.18 | 0.84 | 1.56 | 1.32 | 1.71 | 0.72 | 0.66 | 0.81 | 0.51 | 0.93 | 0.64 | 0.16 | 0.29 | 1.08 |
| 4.85 | 1.21 | 1.08 | 0.86 | 1.61 | 1.50 | 1.28 | 0.75 | 0.75 | 0.59 | 0.55 | 0.73 | 0.56 | 0.42 | 0.31 | 0.87 |
| 4.95 | 1.23 | 1.03 | 0.87 | 1.52 | 1.64 | 1.14 | 0.75 | 0.82 | 0.46 | 0.61 | 0.72 | 0.51 | 0.63 | 0.31 | 1.05 |
| 5.05 | 1.22 | 0.94 | 0.93 | 1.40 | 1.58 | 0.94 | 0.82 | 0.98 | 0.36 | 0.71 | 0.72 | 0.57 | 1.08 | 0.30 | 0.94 |
| 5.15 | 1.18 | 0.90 | 0.94 | 1.25 | 1.35 | 1.10 | 0.87 | 1.28 | 0.45 | 0.71 | 0.62 | 0.54 | 1.49 | 0.21 | 0.83 |
| 5.25 | 1.12 | 0.88 | 0.97 | 1.18 | 1.12 | 1.16 | 0.98 | 1.32 | 0.59 | 0.78 | 0.61 | 0.67 | 1.99 | 0.23 | 0.94 |
| 5.35 | 1.08 | 0.92 | 0.96 | 0.96 | 1.05 | 1.13 | 1.08 | 1.66 | 0.75 | 0.85 | 0.64 | 0.74 | 2.05 | 0.23 | 0.92 |
| 5.45 | 1.08 | 0.90 | 0.98 | 0.86 | 0.91 | 1.15 | 1.15 | 1.74 | 0.83 | 0.95 | 0.75 | 0.86 | 1.50 | 0.39 | 0.90 |
| 5.55 | 1.06 | 0.91 | 0.99 | 0.78 | 0.86 | 1.42 | 1.17 | 1.80 | 0.84 | 0.99 | 0.76 | 0.95 | 1.32 | 0.50 | 0.99 |
| 5.65 | 1.07 | 0.95 | 1.01 | 0.74 | 0.83 | 1.54 | 1.08 | 1.82 | 0.94 | 1.08 | 0.72 | 1.04 | 1.02 | 0.59 | 0.95 |
| 5.75 | 1.02 | 0.95 | 1.04 | 0.76 | 0.76 | 1.64 | 1.07 | 1.52 | 0.97 | 1.14 | 0.67 | 1.17 | 1.28 | 0.66 | 0.72 |
| 5.85 | 0.99 | 1.00 | 1.05 | 0.80 | 0.77 | 1.22 | 1.06 | 1.46 | 1.04 | 1.31 | 0.66 | 1.23 | 1.43 | 0.76 | 0.68 |
| 5.95 | 0.95 | 1.03 | 1.04 | 0.82 | 0.74 | 0.97 | 1.07 | 1.28 | 1.08 | 1.39 | 0.70 | 1.21 | 1.84 | 0.78 | 0.59 |

At 900 K:

| r (Å) | O–O | O–Si | O–Cu | O–Se | O–Sr | Si–Si | Si–Cu | Si–Se | Si–Sr | Cu–Cu | Cu–Se | Cu–Sr | Se–Se | Se–Sr | Sr–Sr |
| --- | --- | --- | --- | --- | --- | --- | --- | --- | --- | --- | --- | --- | --- | --- | --- |
| 1.45 | 0 | 0.19 | 0 | 0 | 0 | 0 | 0 | 0 | 0 | 0 | 0 | 0 | 0 | 0 | 0 |
| 1.55 | 0 | 9.92 | 0 | 0.37 | 0 | 0 | 0 | 0 | 0 | 0 | 0 | 0 | 0 | 0 | 0 |
| 1.65 | 0 | 18.08 | 0.11 | 9.55 | 0 | 0 | 0 | 0 | 0 | 0 | 0 | 0 | 0 | 0 | 0 |
| 1.75 | 0 | 3.84 | 1.70 | 10.28 | 0 | 0 | 0 | 0 | 0 | 0 | 0 | 0 | 0 | 0 | 0 |
| 1.85 | 0 | 0.19 | 4.05 | 1.67 | 0 | 0 | 0 | 0 | 0 | 0 | 0 | 0 | 0 | 0 | 0 |
| 1.95 | 0 | 0.01 | 3.53 | 0.11 | 0 | 0 | 0 | 0 | 0 | 0 | 0 | 0 | 0 | 0 | 0 |
| 2.05 | 0 | 0 | 1.79 | 0 | 0 | 0 | 0 | 0 | 0 | 0 | 0 | 0 | 0 | 0 | 0 |
| 2.15 | 0 | 0 | 0.89 | 0 | 0.11 | 0 | 0 | 0 | 0 | 0.03 | 0 | 0 | 0 | 0 | 0 |
| 2.25 | 0.01 | 0 | 0.59 | 0 | 0.77 | 0 | 0 | 0 | 0 | 0.06 | 0 | 0 | 0 | 0 | 0 |
| 2.35 | 0.13 | 0 | 0.46 | 0 | 2.12 | 0 | 0.01 | 0 | 0 | 0.41 | 0 | 0 | 0 | 0 | 0 |
| 2.45 | 0.88 | 0 | 0.49 | 0.01 | 3.74 | 0 | 0.10 | 0 | 0 | 1.04 | 0.04 | 0 | 0 | 0 | 0 |
| 2.55 | 2.41 | 0 | 0.50 | 0.02 | 3.57 | 0 | 0.26 | 0 | 0 | 1.55 | 0.07 | 0.01 | 0 | 0 | 0 |
| 2.65 | 3.41 | 0 | 0.56 | 0.04 | 3.01 | 0.04 | 0.78 | 0 | 0 | 1.47 | 0.19 | 0.03 | 0 | 0 | 0 |
| 2.75 | 2.49 | 0.01 | 0.63 | 0.12 | 2.48 | 0.43 | 1.59 | 0 | 0.01 | 1.67 | 0.57 | 0.13 | 0 | 0 | 0 |
| 2.85 | 1.15 | 0.03 | 0.75 | 0.23 | 1.75 | 2.57 | 2.24 | 0 | 0 | 1.71 | 1.39 | 0.23 | 0 | 0 | 0 |
| 2.95 | 0.69 | 0.07 | 0.81 | 0.35 | 1.24 | 5.77 | 2.80 | 0 | 0.01 | 1.54 | 2.51 | 0.47 | 0 | 0.06 | 0 |
| 3.05 | 0.73 | 0.13 | 0.94 | 0.48 | 0.95 | 7.01 | 2.82 | 0 | 0.19 | 1.33 | 3.76 | 0.76 | 0 | 0.26 | 0 |
| 3.15 | 0.84 | 0.27 | 1.07 | 0.63 | 0.70 | 4.68 | 2.32 | 0.02 | 0.47 | 1.36 | 4.24 | 1.15 | 0.06 | 0.87 | 0 |
| 3.25 | 0.88 | 0.47 | 1.11 | 0.67 | 0.63 | 1.62 | 1.73 | 0.09 | 1.15 | 1.02 | 3.99 | 1.63 | 0.08 | 2.02 | 0 |
| 3.35 | 0.92 | 0.73 | 1.09 | 0.63 | 0.56 | 0.25 | 1.27 | 0.12 | 2.12 | 1.05 | 2.70 | 1.90 | 0.33 | 2.51 | 0 |
| 3.45 | 0.91 | 0.95 | 1.15 | 0.64 | 0.51 | 0 | 1.07 | 0.35 | 3.32 | 0.79 | 2.14 | 2.28 | 0.36 | 2.76 | 0 |
| 3.55 | 0.99 | 1.12 | 1.12 | 0.65 | 0.51 | 0 | 0.88 | 0.53 | 4.22 | 0.92 | 1.67 | 2.48 | 0.55 | 2.56 | 0.13 |
| 3.65 | 1.01 | 1.24 | 1.11 | 0.71 | 0.56 | 0 | 0.74 | 0.64 | 4.73 | 0.79 | 1.50 | 2.39 | 1.05 | 3.18 | 0.22 |
| 3.75 | 1.02 | 1.26 | 1.03 | 0.70 | 0.59 | 0 | 0.74 | 0.82 | 3.96 | 0.91 | 1.44 | 2.33 | 1.22 | 3.36 | 0.42 |
| 3.85 | 0.94 | 1.13 | 1.11 | 0.78 | 0.61 | 0.01 | 0.59 | 0.99 | 3.04 | 0.67 | 1.38 | 2.14 | 1.68 | 3.33 | 0.80 |
| 3.95 | 0.81 | 1.27 | 1.07 | 0.84 | 0.69 | 0.05 | 0.60 | 1.02 | 1.84 | 0.68 | 1.38 | 1.78 | 1.30 | 2.96 | 1.07 |
| 4.05 | 0.81 | 1.45 | 1.08 | 0.91 | 0.74 | 0.08 | 0.70 | 1.05 | 1.09 | 0.68 | 1.38 | 1.63 | 1.89 | 2.07 | 1.23 |
| 4.15 | 0.78 | 1.58 | 1.15 | 1.03 | 0.80 | 0.20 | 0.68 | 1.07 | 0.78 | 0.61 | 1.06 | 1.36 | 1.52 | 1.42 | 1.30 |
| 4.25 | 0.82 | 1.52 | 1.23 | 1.20 | 0.91 | 0.44 | 0.70 | 0.90 | 0.65 | 0.65 | 1.22 | 1.13 | 1.06 | 1.07 | 1.32 |
| 4.35 | 0.80 | 1.20 | 1.18 | 1.33 | 0.99 | 0.71 | 0.68 | 0.83 | 0.62 | 0.53 | 1.35 | 1.16 | 1.27 | 0.60 | 1.58 |
| 4.45 | 0.86 | 1.10 | 1.11 | 1.40 | 1.02 | 1.06 | 0.74 | 0.72 | 0.76 | 0.58 | 1.20 | 0.87 | 0.94 | 0.50 | 1.13 |
| 4.55 | 0.92 | 1.04 | 1.00 | 1.53 | 1.10 | 1.21 | 0.68 | 0.66 | 0.81 | 0.52 | 1.09 | 0.85 | 0.51 | 0.35 | 0.98 |
| 4.65 | 1.06 | 1.20 | 0.90 | 1.49 | 1.16 | 1.28 | 0.70 | 0.62 | 0.86 | 0.60 | 1.04 | 0.78 | 0.27 | 0.40 | 0.95 |
| 4.75 | 1.13 | 1.08 | 0.87 | 1.55 | 1.30 | 1.58 | 0.65 | 0.69 | 0.71 | 0.58 | 0.90 | 0.67 | 0.34 | 0.29 | 0.90 |
| 4.85 | 1.19 | 1.10 | 0.89 | 1.50 | 1.45 | 1.43 | 0.74 | 0.76 | 0.68 | 0.64 | 0.78 | 0.64 | 0.63 | 0.43 | 0.90 |
| 4.95 | 1.22 | 1.02 | 0.88 | 1.45 | 1.51 | 1.27 | 0.76 | 0.85 | 0.57 | 0.59 | 0.67 | 0.61 | 0.70 | 0.29 | 0.91 |
| 5.05 | 1.21 | 0.96 | 0.92 | 1.33 | 1.47 | 1.17 | 0.75 | 0.95 | 0.51 | 0.69 | 0.67 | 0.59 | 0.98 | 0.37 | 0.98 |
| 5.15 | 1.18 | 0.90 | 0.89 | 1.26 | 1.29 | 1.07 | 0.82 | 1.14 | 0.49 | 0.72 | 0.68 | 0.63 | 1.38 | 0.26 | 0.73 |
| 5.25 | 1.16 | 0.86 | 0.91 | 1.15 | 1.14 | 1.25 | 0.95 | 1.27 | 0.63 | 0.77 | 0.67 | 0.75 | 1.86 | 0.27 | 0.87 |
| 5.35 | 1.13 | 0.85 | 0.93 | 1.03 | 1.07 | 1.21 | 1.01 | 1.49 | 0.76 | 0.86 | 0.61 | 0.75 | 1.77 | 0.29 | 0.90 |
| 5.45 | 1.08 | 0.86 | 0.96 | 0.92 | 0.93 | 1.49 | 1.11 | 1.71 | 0.82 | 1.01 | 0.65 | 0.92 | 1.44 | 0.36 | 0.87 |
| 5.55 | 1.08 | 0.87 | 0.97 | 0.82 | 0.88 | 1.60 | 1.10 | 1.83 | 0.89 | 1.04 | 0.70 | 0.96 | 1.57 | 0.52 | 1.02 |
| 5.65 | 1.05 | 0.94 | 1.01 | 0.81 | 0.84 | 1.43 | 1.05 | 1.73 | 0.97 | 1.15 | 0.73 | 1.03 | 1.04 | 0.56 | 0.88 |
| 5.75 | 1.01 | 0.96 | 1.02 | 0.77 | 0.85 | 1.48 | 1.06 | 1.62 | 0.88 | 1.13 | 0.70 | 1.20 | 1.32 | 0.69 | 0.79 |
| 5.85 | 0.99 | 1.03 | 1.03 | 0.79 | 0.75 | 1.45 | 1.10 | 1.30 | 0.97 | 1.19 | 0.69 | 1.21 | 1.31 | 0.84 | 0.79 |
| 5.95 | 0.98 | 1.04 | 1.07 | 0.86 | 0.75 | 1.12 | 1.07 | 1.23 | 0.90 | 1.33 | 0.63 | 1.23 | 1.60 | 0.88 | 0.75 |

At 1225 K:

| r (Å) | O–O | O–Si | O–Cu | O–Se | O–Sr | Si–Si | Si–Cu | Si–Se | Si–Sr | Cu–Cu | Cu–Se | Cu–Sr | Se–Se | Se–Sr | Sr–Sr |
| --- | --- | --- | --- | --- | --- | --- | --- | --- | --- | --- | --- | --- | --- | --- | --- |
| 1.45 | 0 | 0.42 | 0 | 0.01 | 0 | 0 | 0 | 0 | 0 | 0 | 0 | 0 | 0 | 0 | 0 |
| 1.55 | 0 | 10.03 | 0 | 1.13 | 0 | 0 | 0 | 0 | 0 | 0 | 0 | 0 | 0 | 0 | 0 |
| 1.65 | 0 | 17.24 | 0.19 | 9.66 | 0 | 0 | 0 | 0 | 0 | 0 | 0 | 0 | 0 | 0 | 0 |
| 1.75 | 0 | 5.13 | 1.90 | 9.23 | 0 | 0 | 0 | 0 | 0 | 0 | 0 | 0 | 0 | 0 | 0 |
| 1.85 | 0 | 0.58 | 3.81 | 2.55 | 0 | 0 | 0 | 0 | 0 | 0 | 0 | 0 | 0 | 0 | 0 |
| 1.95 | 0 | 0.03 | 3.22 | 0.29 | 0 | 0 | 0 | 0 | 0 | 0 | 0 | 0 | 0 | 0 | 0 |
| 2.05 | 0 | 0 | 2.04 | 0.05 | 0.03 | 0 | 0 | 0 | 0 | 0.02 | 0.03 | 0 | 0 | 0 | 0 |
| 2.15 | 0 | 0 | 1.15 | 0 | 0.22 | 0 | 0 | 0 | 0 | 0.14 | 0.04 | 0 | 0 | 0 | 0 |
| 2.25 | 0.04 | 0 | 0.72 | 0 | 1.20 | 0 | 0.01 | 0 | 0 | 0.38 | 0.14 | 0 | 0 | 0 | 0 |
| 2.35 | 0.32 | 0 | 0.54 | 0.01 | 2.49 | 0 | 0.05 | 0 | 0 | 0.81 | 0.19 | 0 | 0 | 0 | 0 |
| 2.45 | 1.11 | 0 | 0.52 | 0.02 | 3.31 | 0 | 0.23 | 0 | 0 | 1.25 | 0.25 | 0 | 0 | 0 | 0 |
| 2.55 | 2.31 | 0.01 | 0.53 | 0.04 | 3.48 | 0.02 | 0.60 | 0 | 0 | 1.44 | 0.42 | 0.01 | 0 | 0 | 0 |
| 2.65 | 3.04 | 0 | 0.57 | 0.09 | 2.81 | 0.03 | 1.08 | 0 | 0 | 1.61 | 0.83 | 0.05 | 0 | 0 | 0 |
| 2.75 | 2.48 | 0.01 | 0.61 | 0.12 | 2.27 | 0.52 | 1.67 | 0 | 0.02 | 1.61 | 1.15 | 0.19 | 0 | 0.01 | 0 |
| 2.85 | 1.50 | 0.05 | 0.73 | 0.20 | 1.73 | 2.02 | 2.26 | 0.01 | 0.09 | 1.36 | 1.87 | 0.33 | 0 | 0.04 | 0 |
| 2.95 | 0.84 | 0.08 | 0.75 | 0.25 | 1.11 | 4.61 | 2.75 | 0.01 | 0.33 | 1.28 | 2.60 | 0.57 | 0.03 | 0.12 | 0 |
| 3.05 | 0.67 | 0.12 | 0.84 | 0.37 | 0.95 | 5.97 | 2.55 | 0 | 0.68 | 1.24 | 3.18 | 0.89 | 0.10 | 0.60 | 0 |
| 3.15 | 0.72 | 0.28 | 0.89 | 0.44 | 0.82 | 5.94 | 2.34 | 0 | 1.41 | 1.18 | 2.81 | 1.32 | 0.30 | 0.92 | 0 |
| 3.25 | 0.74 | 0.47 | 0.98 | 0.49 | 0.63 | 2.94 | 1.94 | 0.04 | 1.91 | 1.03 | 2.81 | 1.57 | 0.25 | 1.84 | 0 |
| 3.35 | 0.82 | 0.66 | 1.04 | 0.55 | 0.61 | 0.70 | 1.42 | 0.08 | 2.76 | 0.87 | 2.37 | 1.98 | 0.51 | 2.75 | 0.01 |
| 3.45 | 0.89 | 0.79 | 1.11 | 0.55 | 0.53 | 0.11 | 1.04 | 0.11 | 3.12 | 0.95 | 1.87 | 2.04 | 0.63 | 2.73 | 0.07 |
| 3.55 | 0.95 | 1.01 | 1.07 | 0.70 | 0.60 | 0.01 | 0.95 | 0.21 | 3.33 | 0.79 | 1.57 | 2.11 | 0.71 | 3.04 | 0.20 |
| 3.65 | 1.04 | 1.08 | 1.14 | 0.73 | 0.59 | 0 | 0.76 | 0.34 | 3.38 | 0.81 | 1.38 | 1.97 | 1.01 | 3.08 | 0.35 |
| 3.75 | 1.00 | 1.17 | 1.07 | 0.80 | 0.57 | 0.01 | 0.72 | 0.37 | 2.93 | 0.73 | 1.19 | 1.90 | 1.15 | 2.90 | 0.55 |
| 3.85 | 0.94 | 1.25 | 1.17 | 0.82 | 0.69 | 0.03 | 0.69 | 0.51 | 2.38 | 0.73 | 1.31 | 1.68 | 1.15 | 2.84 | 0.81 |
| 3.95 | 0.86 | 1.38 | 1.14 | 0.90 | 0.75 | 0.08 | 0.70 | 0.52 | 2.11 | 0.66 | 1.09 | 1.54 | 1.00 | 2.39 | 0.97 |
| 4.05 | 0.82 | 1.66 | 1.18 | 0.98 | 0.76 | 0.16 | 0.72 | 0.76 | 1.47 | 0.68 | 1.17 | 1.33 | 1.22 | 2.18 | 1.16 |
| 4.15 | 0.81 | 1.62 | 1.25 | 1.10 | 0.83 | 0.26 | 0.67 | 0.72 | 1.18 | 0.66 | 1.17 | 1.29 | 1.15 | 1.41 | 1.41 |
| 4.25 | 0.84 | 1.54 | 1.29 | 1.23 | 0.94 | 0.49 | 0.68 | 0.86 | 0.81 | 0.72 | 1.02 | 1.17 | 1.01 | 1.29 | 1.04 |
| 4.35 | 0.87 | 1.30 | 1.22 | 1.30 | 0.96 | 0.63 | 0.72 | 0.80 | 0.63 | 0.65 | 0.99 | 1.10 | 1.14 | 0.71 | 1.39 |
| 4.45 | 0.91 | 1.13 | 1.09 | 1.30 | 1.09 | 1.00 | 0.75 | 0.84 | 0.62 | 0.73 | 0.97 | 0.96 | 1.45 | 0.71 | 1.29 |
| 4.55 | 0.97 | 1.14 | 1.00 | 1.29 | 1.24 | 1.02 | 0.78 | 0.87 | 0.64 | 0.78 | 0.89 | 0.90 | 1.08 | 0.54 | 1.27 |
| 4.65 | 1.01 | 1.07 | 0.94 | 1.37 | 1.27 | 1.25 | 0.78 | 0.91 | 0.62 | 0.79 | 0.97 | 0.85 | 1.47 | 0.52 | 1.03 |
| 4.75 | 1.11 | 1.08 | 0.88 | 1.32 | 1.36 | 1.19 | 0.80 | 0.98 | 0.56 | 0.88 | 0.92 | 0.85 | 1.09 | 0.42 | 1.17 |
| 4.85 | 1.13 | 1.06 | 0.86 | 1.23 | 1.37 | 1.44 | 0.92 | 1.04 | 0.71 | 0.75 | 0.98 | 0.83 | 1.22 | 0.43 | 0.84 |
| 4.95 | 1.15 | 1.01 | 0.87 | 1.24 | 1.36 | 1.24 | 0.89 | 1.14 | 0.70 | 0.87 | 0.83 | 0.83 | 1.20 | 0.41 | 0.93 |
| 5.05 | 1.19 | 0.93 | 0.87 | 1.13 | 1.23 | 1.33 | 0.94 | 1.18 | 0.73 | 0.91 | 0.85 | 0.83 | 1.40 | 0.47 | 0.85 |
| 5.15 | 1.16 | 0.92 | 0.91 | 1.14 | 1.18 | 1.19 | 0.95 | 1.32 | 0.71 | 0.86 | 0.83 | 0.84 | 1.48 | 0.50 | 0.84 |
| 5.25 | 1.13 | 0.89 | 0.91 | 1.09 | 1.07 | 1.41 | 1.04 | 1.39 | 0.76 | 1.02 | 0.79 | 0.84 | 1.52 | 0.55 | 0.70 |
| 5.35 | 1.07 | 0.81 | 0.92 | 1.08 | 0.95 | 1.32 | 1.02 | 1.35 | 0.77 | 1.00 | 0.82 | 0.96 | 1.45 | 0.56 | 0.64 |
| 5.45 | 1.05 | 0.85 | 0.91 | 1.00 | 0.87 | 1.43 | 1.09 | 1.31 | 0.79 | 0.97 | 0.78 | 0.91 | 1.33 | 0.56 | 0.69 |
| 5.55 | 1.02 | 0.87 | 0.93 | 1.02 | 0.82 | 1.41 | 1.09 | 1.36 | 0.90 | 1.02 | 0.69 | 1.00 | 1.49 | 0.63 | 0.73 |
| 5.65 | 1.04 | 0.88 | 0.98 | 1.01 | 0.85 | 1.51 | 1.11 | 1.46 | 0.89 | 1.03 | 0.78 | 1.03 | 1.45 | 0.73 | 0.71 |
| 5.75 | 1.04 | 0.91 | 0.99 | 1.00 | 0.85 | 1.47 | 1.07 | 1.48 | 0.88 | 1.08 | 0.71 | 1.03 | 1.36 | 0.73 | 0.69 |
| 5.85 | 1.03 | 0.96 | 1.00 | 0.96 | 0.84 | 1.15 | 1.01 | 1.41 | 0.95 | 1.02 | 0.75 | 1.11 | 1.26 | 0.91 | 0.77 |
| 5.95 | 1.00 | 1.03 | 1.01 | 0.98 | 0.84 | 1.04 | 0.98 | 1.32 | 0.97 | 1.10 | 0.79 | 1.10 | 1.39 | 0.88 | 0.80 |

At 1525 K:

| r (Å) | O–O | O–Si | O–Cu | O–Se | O–Sr | Si–Si | Si–Cu | Si–Se | Si–Sr | Cu–Cu | Cu–Se | Cu–Sr | Se–Se | Se–Sr | Sr–Sr |
| --- | --- | --- | --- | --- | --- | --- | --- | --- | --- | --- | --- | --- | --- | --- | --- |
| 1.45 | 0 | 0.58 | 0 | 0.03 | 0 | 0 | 0 | 0 | 0 | 0 | 0 | 0 | 0 | 0 | 0 |
| 1.55 | 0 | 10.82 | 0.01 | 1.65 | 0 | 0 | 0 | 0 | 0 | 0 | 0 | 0 | 0 | 0 | 0 |
| 1.65 | 0 | 16.18 | 0.23 | 9.62 | 0 | 0 | 0 | 0 | 0 | 0 | 0 | 0 | 0 | 0 | 0 |
| 1.75 | 0 | 6.25 | 1.83 | 8.63 | 0 | 0 | 0 | 0 | 0 | 0 | 0 | 0 | 0 | 0 | 0 |
| 1.85 | 0 | 1.02 | 3.61 | 3.04 | 0 | 0 | 0 | 0 | 0 | 0 | 0 | 0 | 0 | 0 | 0 |
| 1.95 | 0 | 0.17 | 3.36 | 0.51 | 0.01 | 0 | 0 | 0 | 0 | 0 | 0 | 0 | 0 | 0 | 0 |
| 2.05 | 0 | 0.02 | 2.21 | 0.10 | 0.06 | 0 | 0 | 0 | 0 | 0.04 | 0 | 0 | 0 | 0 | 0 |
| 2.15 | 0.01 | 0.01 | 1.30 | 0.03 | 0.48 | 0 | 0 | 0 | 0 | 0.18 | 0.13 | 0 | 0 | 0 | 0 |
| 2.25 | 0.09 | 0 | 0.87 | 0.02 | 1.52 | 0 | 0.02 | 0 | 0 | 0.51 | 0.08 | 0 | 0 | 0 | 0 |
| 2.35 | 0.40 | 0 | 0.61 | 0.03 | 2.61 | 0 | 0.11 | 0 | 0 | 1.15 | 0.32 | 0 | 0 | 0 | 0 |
| 2.45 | 1.25 | 0 | 0.52 | 0.03 | 3.22 | 0 | 0.28 | 0 | 0 | 1.52 | 0.40 | 0 | 0 | 0 | 0 |
| 2.55 | 2.35 | 0 | 0.60 | 0.07 | 3.09 | 0.02 | 0.72 | 0 | 0 | 1.68 | 0.51 | 0.01 | 0 | 0 | 0 |
| 2.65 | 2.89 | 0.02 | 0.58 | 0.12 | 2.61 | 0.24 | 1.07 | 0 | 0.02 | 1.75 | 0.75 | 0.10 | 0 | 0 | 0 |
| 2.75 | 2.46 | 0.03 | 0.62 | 0.20 | 1.99 | 0.85 | 1.60 | 0 | 0.07 | 1.78 | 1.19 | 0.17 | 0 | 0.02 | 0 |
| 2.85 | 1.61 | 0.07 | 0.70 | 0.22 | 1.58 | 2.16 | 2.25 | 0 | 0.28 | 1.77 | 1.63 | 0.34 | 0 | 0.06 | 0 |
| 2.95 | 1.00 | 0.12 | 0.71 | 0.39 | 1.24 | 4.50 | 2.58 | 0 | 0.60 | 1.66 | 2.20 | 0.60 | 0.18 | 0.30 | 0 |
| 3.05 | 0.72 | 0.22 | 0.75 | 0.37 | 0.98 | 5.71 | 2.53 | 0.02 | 1.09 | 1.58 | 2.47 | 0.94 | 0.17 | 0.76 | 0 |
| 3.15 | 0.68 | 0.33 | 0.83 | 0.44 | 0.87 | 5.93 | 2.46 | 0.07 | 1.68 | 1.39 | 2.38 | 1.00 | 0.35 | 1.53 | 0.02 |
| 3.25 | 0.74 | 0.49 | 0.87 | 0.46 | 0.72 | 3.03 | 2.18 | 0.08 | 2.13 | 1.29 | 2.20 | 1.21 | 0.51 | 2.07 | 0.13 |
| 3.35 | 0.79 | 0.65 | 0.91 | 0.58 | 0.69 | 1.19 | 1.79 | 0.13 | 2.53 | 1.24 | 1.91 | 1.54 | 1.01 | 3.06 | 0.13 |
| 3.45 | 0.84 | 0.76 | 0.96 | 0.57 | 0.65 | 0.36 | 1.41 | 0.26 | 2.71 | 1.15 | 1.46 | 1.63 | 0.89 | 3.03 | 0.36 |
| 3.55 | 0.93 | 0.94 | 1.00 | 0.65 | 0.64 | 0.05 | 1.08 | 0.26 | 2.75 | 1.13 | 1.38 | 1.55 | 0.62 | 3.06 | 0.42 |
| 3.65 | 0.95 | 1.06 | 1.07 | 0.70 | 0.62 | 0.03 | 0.82 | 0.36 | 2.66 | 0.97 | 1.07 | 1.53 | 0.73 | 3.12 | 0.73 |
| 3.75 | 0.98 | 1.16 | 1.13 | 0.77 | 0.65 | 0.02 | 0.78 | 0.40 | 2.30 | 0.96 | 1.06 | 1.49 | 0.81 | 3.03 | 0.87 |
| 3.85 | 0.94 | 1.30 | 1.10 | 0.76 | 0.76 | 0.08 | 0.84 | 0.48 | 2.08 | 0.90 | 0.96 | 1.39 | 1.00 | 2.88 | 1.22 |
| 3.95 | 0.86 | 1.43 | 1.16 | 0.84 | 0.77 | 0.08 | 0.81 | 0.46 | 1.64 | 0.88 | 0.80 | 1.41 | 0.99 | 2.58 | 1.48 |
| 4.05 | 0.84 | 1.51 | 1.18 | 0.96 | 0.77 | 0.17 | 0.73 | 0.54 | 1.38 | 0.83 | 0.86 | 1.13 | 1.35 | 1.92 | 1.56 |
| 4.15 | 0.80 | 1.59 | 1.24 | 1.01 | 0.90 | 0.37 | 0.84 | 0.67 | 1.13 | 0.81 | 0.83 | 1.12 | 1.17 | 1.56 | 1.51 |
| 4.25 | 0.83 | 1.48 | 1.29 | 1.14 | 0.95 | 0.47 | 0.80 | 0.71 | 0.85 | 0.83 | 0.90 | 1.03 | 1.49 | 1.19 | 1.57 |
| 4.35 | 0.87 | 1.31 | 1.28 | 1.22 | 1.04 | 0.58 | 0.83 | 0.81 | 0.81 | 0.83 | 0.88 | 0.97 | 1.55 | 1.06 | 1.38 |
| 4.45 | 0.92 | 1.10 | 1.22 | 1.17 | 1.10 | 0.73 | 0.79 | 0.58 | 0.76 | 0.83 | 0.86 | 0.84 | 1.37 | 0.72 | 1.46 |
| 4.55 | 0.94 | 1.06 | 1.09 | 1.27 | 1.16 | 0.81 | 0.86 | 0.64 | 0.67 | 0.84 | 0.87 | 0.87 | 1.40 | 0.65 | 1.31 |
| 4.65 | 1.01 | 1.02 | 1.00 | 1.25 | 1.23 | 0.83 | 0.90 | 0.89 | 0.58 | 0.83 | 0.88 | 0.79 | 1.30 | 0.57 | 1.17 |
| 4.75 | 1.06 | 1.02 | 0.94 | 1.28 | 1.32 | 1.02 | 0.90 | 0.90 | 0.66 | 0.84 | 0.80 | 0.80 | 1.22 | 0.46 | 0.97 |
| 4.85 | 1.13 | 0.99 | 0.93 | 1.19 | 1.26 | 1.06 | 0.97 | 0.93 | 0.66 | 0.89 | 0.81 | 0.77 | 1.36 | 0.58 | 0.99 |
| 4.95 | 1.13 | 0.97 | 0.90 | 1.19 | 1.22 | 1.24 | 1.05 | 1.17 | 0.68 | 0.80 | 0.89 | 0.81 | 1.38 | 0.50 | 0.95 |
| 5.05 | 1.15 | 0.96 | 0.89 | 1.15 | 1.18 | 1.26 | 1.04 | 1.09 | 0.71 | 0.92 | 0.78 | 0.74 | 1.61 | 0.50 | 1.00 |
| 5.15 | 1.15 | 0.92 | 0.91 | 1.11 | 1.11 | 1.31 | 1.07 | 1.15 | 0.74 | 1.03 | 0.84 | 0.79 | 1.34 | 0.46 | 0.74 |
| 5.25 | 1.10 | 0.90 | 0.93 | 1.03 | 1.03 | 1.40 | 1.07 | 1.26 | 0.79 | 0.97 | 0.84 | 0.84 | 1.44 | 0.49 | 0.82 |
| 5.35 | 1.07 | 0.85 | 0.92 | 1.01 | 0.96 | 1.43 | 1.12 | 1.33 | 0.70 | 1.02 | 0.90 | 0.89 | 1.36 | 0.50 | 0.81 |
| 5.45 | 1.06 | 0.90 | 0.91 | 1.04 | 0.93 | 1.38 | 1.16 | 1.25 | 0.74 | 1.03 | 0.89 | 0.88 | 1.38 | 0.64 | 0.75 |
| 5.55 | 1.03 | 0.89 | 0.93 | 1.04 | 0.86 | 1.35 | 1.12 | 1.37 | 0.83 | 1.05 | 0.89 | 1.00 | 1.53 | 0.67 | 0.85 |
| 5.65 | 1.01 | 0.92 | 0.96 | 1.04 | 0.85 | 1.37 | 1.14 | 1.24 | 0.98 | 1.03 | 0.92 | 0.99 | 1.17 | 0.61 | 0.86 |
| 5.75 | 1.01 | 0.96 | 0.96 | 0.99 | 0.85 | 1.33 | 1.14 | 1.45 | 0.94 | 0.95 | 1.00 | 1.07 | 1.18 | 0.85 | 0.81 |
| 5.85 | 1.02 | 1.01 | 0.98 | 1.01 | 0.88 | 1.18 | 1.03 | 1.26 | 1.02 | 1.02 | 0.96 | 1.05 | 1.40 | 0.67 | 0.73 |
| 5.95 | 1.03 | 0.99 | 0.97 | 1.02 | 0.87 | 1.19 | 1.04 | 1.29 | 1.17 | 1.04 | 0.99 | 1.14 | 1.49 | 0.80 | 0.91 |

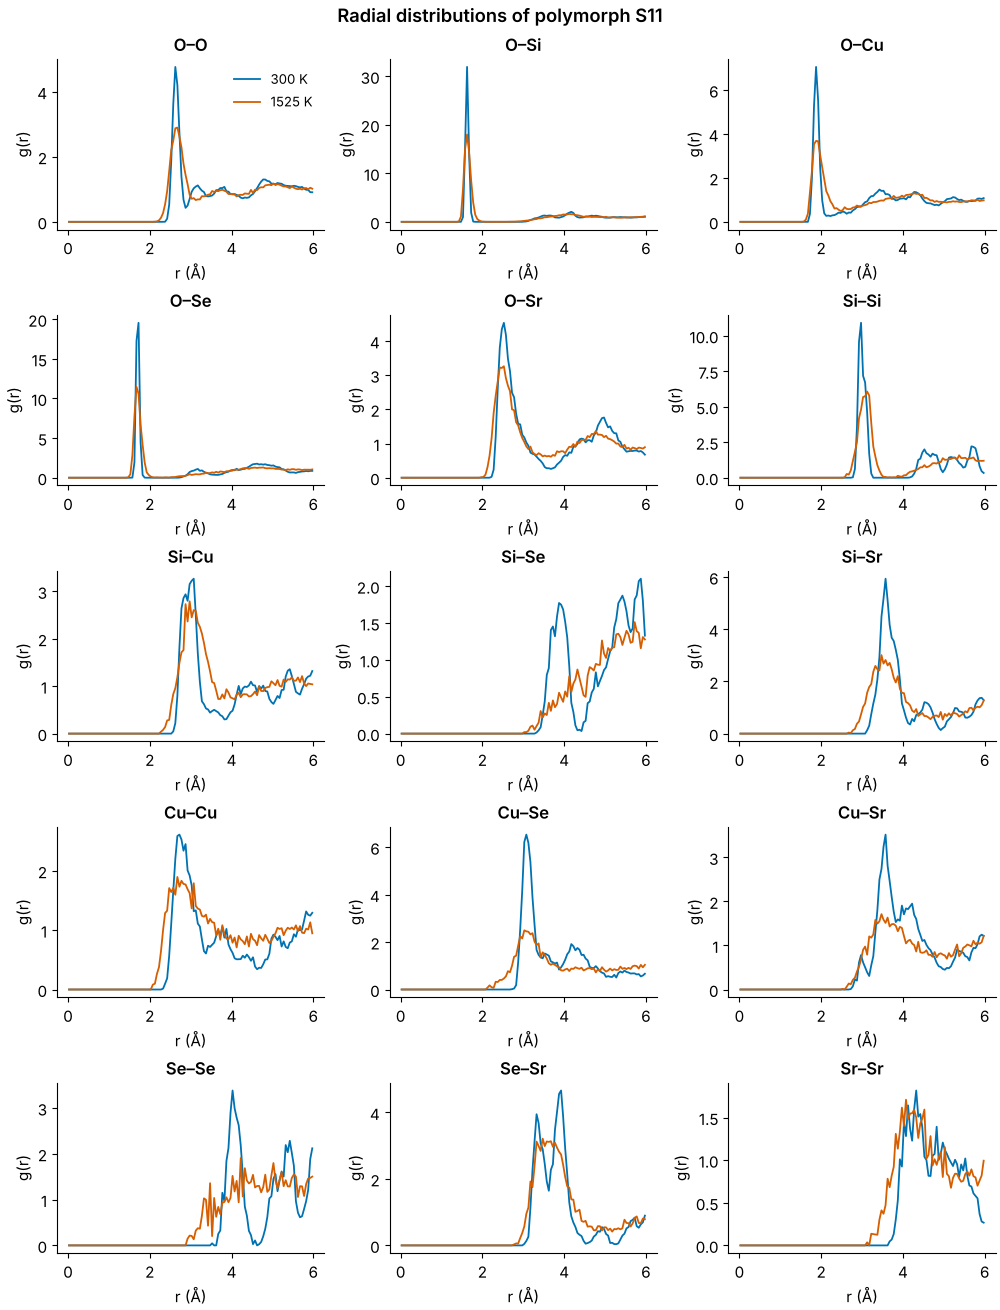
The radial distribution of each pair of elements in polymorph S11, at 300 and 1525 K.

The number of neighbours is the integral of 4πr²ρ g(r) out to the minimum after the first peak, on the finer steps. A peak under 0.8 doesn't count, and a pair is left out unless g(r), smoothed, then falls to under 1 and under 0.6 of the peak within the range gathered.

| T (K) | Pair | Peak (Å) | Height | Minimum (Å) | Of the second round the first | Of the first round the second |
| --- | --- | --- | --- | --- | --- | --- |
| 300 | O–O | 2.62 | 4.8 | 2.95 | 3.47 | 3.47 |
| 600 | O–O | 2.62 | 4.0 | 3.00 | 3.69 | 3.69 |
| 900 | O–O | 2.68 | 3.4 | 3.05 | 3.86 | 3.86 |
| 1225 | O–O | 2.62 | 3.1 | 3.10 | 3.99 | 3.99 |
| 1525 | O–O | 2.68 | 2.9 | 3.15 | 4.06 | 4.06 |
| 300 | O–Si | 1.62 | 31.9 | 1.95 | 0.83 | 4.00 |
| 600 | O–Si | 1.62 | 25.8 | 2.00 | 0.83 | 4.00 |
| 900 | O–Si | 1.62 | 21.1 | 2.10 | 0.83 | 4.00 |
| 1225 | O–Si | 1.62 | 19.7 | 2.25 | 0.83 | 4.00 |
| 1525 | O–Si | 1.62 | 18.0 | 2.35 | 0.83 | 4.00 |
| 300 | O–Cu | 1.88 | 7.1 | 2.25 | 0.70 | 2.11 |
| 600 | O–Cu | 1.88 | 5.5 | 2.50 | 0.80 | 2.40 |
| 900 | O–Cu | 1.88 | 4.3 | 2.40 | 0.77 | 2.32 |
| 1225 | O–Cu | 1.88 | 4.2 | 2.50 | 0.82 | 2.47 |
| 1525 | O–Cu | 1.88 | 3.7 | 2.50 | 0.81 | 2.44 |
| 300 | O–Se | 1.73 | 19.6 | 2.05 | 0.38 | 3.00 |
| 600 | O–Se | 1.73 | 15.2 | 2.10 | 0.37 | 3.00 |
| 900 | O–Se | 1.73 | 13.4 | 2.15 | 0.38 | 3.00 |
| 1225 | O–Se | 1.68 | 12.1 | 2.25 | 0.38 | 3.00 |
| 1525 | O–Se | 1.68 | 11.5 | 2.30 | 0.37 | 2.94 |
| 300 | O–Sr | 2.53 | 4.5 | 3.70 | 1.39 | 8.34 |
| 600 | O–Sr | 2.53 | 4.2 | 3.65 | 1.35 | 8.10 |
| 900 | O–Sr | 2.48 | 3.9 | 3.55 | 1.28 | 7.67 |
| 1225 | O–Sr | 2.53 | 3.6 | 3.50 | 1.19 | 7.17 |
| 1525 | O–Sr | 2.53 | 3.3 | 3.60 | 1.20 | 7.18 |
| 300 | Si–Si | 2.98 | 10.9 | 3.40 | 2.00 | 2.00 |
| 600 | Si–Si | 3.03 | 8.3 | 3.50 | 2.00 | 2.00 |
| 900 | Si–Si | 3.03 | 7.1 | 3.55 | 2.00 | 2.00 |
| 1225 | Si–Si | 3.12 | 6.4 | 3.70 | 2.00 | 2.00 |
| 1525 | Si–Si | 3.12 | 6.1 | 3.75 | 2.00 | 2.00 |
| 300 | Si–Cu | 3.08 | 3.3 | 3.85 | 2.55 | 1.60 |
| 600 | Si–Cu | 2.93 | 3.3 | 3.90 | 2.86 | 1.79 |
| 900 | Si–Cu | 3.08 | 3.0 | 3.90 | 3.06 | 1.91 |
| 1225 | Si–Cu | 2.93 | 2.9 | 4.25 | 3.66 | 2.29 |
| 1525 | Si–Cu | 2.98 | 2.8 | 4.05 | 3.41 | 2.13 |
| 300 | Si–Se | 3.88 | 1.8 | 4.40 | 0.80 | 1.34 |
| 600 | Si–Se | 3.83 | 1.3 | 4.50 | 0.83 | 1.39 |
| 300 | Si–Sr | 3.58 | 5.9 | 4.20 | 2.74 | 3.42 |
| 600 | Si–Sr | 3.62 | 5.2 | 5.10 | 3.77 | 4.71 |
| 900 | Si–Sr | 3.68 | 4.8 | 5.10 | 3.82 | 4.77 |
| 1225 | Si–Sr | 3.62 | 3.5 | 4.70 | 3.11 | 3.89 |
| 1525 | Si–Sr | 3.48 | 3.0 | 4.70 | 2.76 | 3.45 |
| 300 | Cu–Cu | 2.73 | 2.6 | 4.70 | 4.16 | 4.16 |
| 600 | Cu–Cu | 2.73 | 2.4 | 4.60 | 3.95 | 3.95 |
| 900 | Cu–Cu | 2.83 | 1.8 | 4.60 | 3.85 | 3.85 |
| 1225 | Cu–Cu | 2.68 | 1.7 | 4.15 | 2.88 | 2.88 |
| 1525 | Cu–Cu | 2.68 | 1.9 | 4.35 | 3.83 | 3.83 |
| 300 | Cu–Se | 3.08 | 6.5 | 3.90 | 1.69 | 4.51 |
| 600 | Cu–Se | 3.08 | 5.2 | 5.25 | 3.40 | 9.08 |
| 900 | Cu–Se | 3.23 | 4.4 | 5.40 | 3.50 | 9.33 |
| 1225 | Cu–Se | 3.03 | 3.2 | 5.50 | 3.33 | 8.87 |
| 1525 | Cu–Se | 3.03 | 2.5 | 4.80 | 1.96 | 5.23 |
| 300 | Cu–Sr | 3.58 | 3.5 | 5.05 | 3.64 | 7.28 |
| 600 | Cu–Sr | 3.62 | 2.7 | 4.95 | 3.39 | 6.77 |
| 900 | Cu–Sr | 3.58 | 2.5 | 5.10 | 3.50 | 7.00 |
| 1225 | Cu–Sr | 3.58 | 2.3 | 5.00 | 3.15 | 6.29 |
| 1525 | Cu–Sr | 3.48 | 1.7 | 5.10 | 2.70 | 5.39 |
| 300 | Se–Se | 4.03 | 3.4 | 4.65 | 1.33 | 1.33 |
| 600 | Se–Se | 4.03 | 2.4 | 4.75 | 1.35 | 1.35 |
| 900 | Se–Se | 4.03 | 2.0 | 4.70 | 1.33 | 1.33 |
| 600 | Se–Sr | 3.78 | 3.6 | 5.25 | 3.65 | 2.74 |
| 900 | Se–Sr | 3.73 | 3.5 | 5.25 | 3.64 | 2.73 |
| 1225 | Se–Sr | 3.62 | 3.2 | 4.85 | 3.31 | 2.48 |
| 1525 | Se–Sr | 3.48 | 3.2 | 5.20 | 3.70 | 2.77 |
| 900 | Sr–Sr | 4.38 | 1.6 | 5.85 | 3.72 | 3.72 |
| 1225 | Sr–Sr | 4.38 | 1.4 | 5.35 | 2.57 | 2.57 |
| 1525 | Sr–Sr | 4.08 | 1.7 | 5.85 | 3.78 | 3.78 |

### Vibrational spectra

Each element's spectrum is the power of the Fourier transform of its velocities, in overlapping windows of 4 ps, with the frequencies corrected for the time step. For comparison the 1056 harmonic modes of the same box were found at 0 K by finite displacements, up to 34.3 THz, and none is imaginary beyond 0.3i THz. The difference between the two is from expansion and anharmonic motion.

The spectrum of O in 1/THz, smoothed by a Gaussian of σ = 0.45 THz, up to 39.4 THz and without the empty rows:

| THz | Harmonic | 300 K | 600 K | 900 K | 1225 K | 1525 K |
| --- | --- | --- | --- | --- | --- | --- |
| 0.38 | 0.002 | 0.005 | 0.006 | 0.007 | 0.012 | 0.016 |
| 1.12 | 0.014 | 0.022 | 0.023 | 0.022 | 0.028 | 0.032 |
| 1.88 | 0.031 | 0.036 | 0.035 | 0.036 | 0.041 | 0.042 |
| 2.62 | 0.033 | 0.036 | 0.038 | 0.040 | 0.046 | 0.046 |
| 3.38 | 0.034 | 0.036 | 0.041 | 0.046 | 0.049 | 0.049 |
| 4.12 | 0.045 | 0.050 | 0.051 | 0.053 | 0.050 | 0.050 |
| 4.88 | 0.056 | 0.058 | 0.054 | 0.051 | 0.050 | 0.048 |
| 5.62 | 0.052 | 0.051 | 0.050 | 0.047 | 0.046 | 0.045 |
| 6.38 | 0.046 | 0.042 | 0.045 | 0.043 | 0.043 | 0.043 |
| 7.12 | 0.043 | 0.045 | 0.044 | 0.041 | 0.040 | 0.042 |
| 7.88 | 0.038 | 0.041 | 0.042 | 0.041 | 0.038 | 0.040 |
| 8.62 | 0.042 | 0.040 | 0.040 | 0.040 | 0.038 | 0.039 |
| 9.38 | 0.046 | 0.040 | 0.040 | 0.040 | 0.041 | 0.041 |
| 10.12 | 0.038 | 0.038 | 0.041 | 0.043 | 0.043 | 0.044 |
| 10.88 | 0.035 | 0.039 | 0.044 | 0.046 | 0.045 | 0.047 |
| 11.62 | 0.050 | 0.045 | 0.045 | 0.047 | 0.047 | 0.049 |
| 12.38 | 0.046 | 0.041 | 0.043 | 0.046 | 0.047 | 0.048 |
| 13.12 | 0.049 | 0.038 | 0.043 | 0.047 | 0.046 | 0.047 |
| 13.88 | 0.047 | 0.043 | 0.044 | 0.048 | 0.043 | 0.045 |
| 14.62 | 0.039 | 0.044 | 0.044 | 0.045 | 0.039 | 0.040 |
| 15.38 | 0.046 | 0.046 | 0.042 | 0.039 | 0.035 | 0.034 |
| 16.12 | 0.042 | 0.039 | 0.035 | 0.032 | 0.030 | 0.028 |
| 16.88 | 0.030 | 0.031 | 0.029 | 0.026 | 0.024 | 0.024 |
| 17.62 | 0.026 | 0.024 | 0.022 | 0.020 | 0.021 | 0.021 |
| 18.38 | 0.017 | 0.015 | 0.018 | 0.017 | 0.019 | 0.020 |
| 19.12 | 0.013 | 0.012 | 0.016 | 0.016 | 0.019 | 0.019 |
| 19.88 | 0.006 | 0.009 | 0.017 | 0.020 | 0.020 | 0.019 |
| 20.62 | 0.018 | 0.021 | 0.026 | 0.025 | 0.021 | 0.020 |
| 21.38 | 0.037 | 0.036 | 0.031 | 0.025 | 0.022 | 0.020 |
| 22.12 | 0.035 | 0.035 | 0.028 | 0.023 | 0.022 | 0.020 |
| 22.88 | 0.028 | 0.026 | 0.023 | 0.021 | 0.021 | 0.020 |
| 23.62 | 0.018 | 0.023 | 0.021 | 0.021 | 0.020 | 0.021 |
| 24.38 | 0.030 | 0.022 | 0.018 | 0.019 | 0.021 | 0.021 |
| 25.12 | 0.011 | 0.010 | 0.012 | 0.016 | 0.021 | 0.020 |
| 25.88 | 0.007 | 0.010 | 0.012 | 0.016 | 0.019 | 0.019 |
| 26.62 | 0.016 | 0.014 | 0.016 | 0.019 | 0.019 | 0.019 |
| 27.38 | 0.018 | 0.019 | 0.019 | 0.020 | 0.019 | 0.019 |
| 28.12 | 0.022 | 0.024 | 0.021 | 0.020 | 0.019 | 0.019 |
| 28.88 | 0.025 | 0.021 | 0.020 | 0.020 | 0.019 | 0.019 |
| 29.62 | 0.020 | 0.020 | 0.021 | 0.020 | 0.019 | 0.017 |
| 30.38 | 0.018 | 0.022 | 0.020 | 0.018 | 0.017 | 0.015 |
| 31.12 | 0.016 | 0.018 | 0.016 | 0.014 | 0.014 | 0.011 |
| 31.88 | 0.015 | 0.014 | 0.012 | 0.010 | 0.011 | 0.008 |
| 32.62 | 0.012 | 0.013 | 0.008 | 0.008 | 0.007 | 0.005 |
| 33.38 | 0.007 | 0.011 | 0.006 | 0.005 | 0.004 | 0.003 |
| 34.12 | 0.010 | 0.004 | 0.004 | 0.003 | 0.003 | 0.002 |
| 34.88 | 0.002 | 0.001 | 0.002 | 0.002 | 0.002 | 0.002 |
| 35.62 | 0.000 | 0.000 | 0.001 | 0.001 | 0.001 | 0.001 |
| 36.38 | 0.000 | 0.000 | 0.001 | 0.001 | 0.001 | 0.001 |
| 37.12 | 0.000 | 0.000 | 0.000 | 0.001 | 0.001 | 0.001 |
| 37.88 | 0.000 | 0.000 | 0.000 | 0.000 | 0.001 | 0.001 |
| 38.62 | 0.000 | 0.000 | 0.000 | 0.000 | 0.001 | 0.001 |
| 39.38 | 0.000 | 0.000 | 0.000 | 0.000 | 0.001 | 0.001 |

The spectrum of Si in 1/THz, smoothed by a Gaussian of σ = 0.45 THz, up to 39.4 THz and without the empty rows:

| THz | Harmonic | 300 K | 600 K | 900 K | 1225 K | 1525 K |
| --- | --- | --- | --- | --- | --- | --- |
| 0.38 | 0.003 | 0.006 | 0.006 | 0.006 | 0.008 | 0.011 |
| 1.12 | 0.014 | 0.023 | 0.021 | 0.017 | 0.020 | 0.021 |
| 1.88 | 0.024 | 0.028 | 0.027 | 0.024 | 0.027 | 0.027 |
| 2.62 | 0.024 | 0.024 | 0.026 | 0.025 | 0.028 | 0.029 |
| 3.38 | 0.027 | 0.023 | 0.025 | 0.028 | 0.030 | 0.029 |
| 4.12 | 0.030 | 0.028 | 0.030 | 0.033 | 0.031 | 0.030 |
| 4.88 | 0.036 | 0.038 | 0.036 | 0.035 | 0.032 | 0.030 |
| 5.62 | 0.042 | 0.041 | 0.037 | 0.033 | 0.031 | 0.029 |
| 6.38 | 0.036 | 0.033 | 0.033 | 0.032 | 0.030 | 0.028 |
| 7.12 | 0.027 | 0.030 | 0.030 | 0.029 | 0.028 | 0.027 |
| 7.88 | 0.025 | 0.025 | 0.027 | 0.028 | 0.027 | 0.026 |
| 8.62 | 0.031 | 0.025 | 0.027 | 0.028 | 0.028 | 0.027 |
| 9.38 | 0.035 | 0.030 | 0.030 | 0.029 | 0.029 | 0.029 |
| 10.12 | 0.037 | 0.038 | 0.035 | 0.032 | 0.029 | 0.030 |
| 10.88 | 0.033 | 0.038 | 0.036 | 0.034 | 0.032 | 0.033 |
| 11.62 | 0.026 | 0.035 | 0.034 | 0.035 | 0.036 | 0.036 |
| 12.38 | 0.034 | 0.032 | 0.034 | 0.038 | 0.040 | 0.041 |
| 13.12 | 0.041 | 0.032 | 0.037 | 0.043 | 0.042 | 0.045 |
| 13.88 | 0.043 | 0.035 | 0.040 | 0.044 | 0.041 | 0.045 |
| 14.62 | 0.035 | 0.033 | 0.035 | 0.036 | 0.038 | 0.041 |
| 15.38 | 0.022 | 0.026 | 0.028 | 0.030 | 0.033 | 0.036 |
| 16.12 | 0.018 | 0.022 | 0.025 | 0.028 | 0.028 | 0.030 |
| 16.88 | 0.020 | 0.023 | 0.023 | 0.025 | 0.025 | 0.029 |
| 17.62 | 0.020 | 0.019 | 0.021 | 0.022 | 0.026 | 0.029 |
| 18.38 | 0.017 | 0.017 | 0.023 | 0.023 | 0.028 | 0.031 |
| 19.12 | 0.022 | 0.022 | 0.024 | 0.025 | 0.032 | 0.033 |
| 19.88 | 0.014 | 0.017 | 0.028 | 0.033 | 0.033 | 0.035 |
| 20.62 | 0.035 | 0.036 | 0.040 | 0.039 | 0.035 | 0.035 |
| 21.38 | 0.038 | 0.040 | 0.038 | 0.037 | 0.036 | 0.032 |
| 22.12 | 0.036 | 0.040 | 0.036 | 0.034 | 0.029 | 0.026 |
| 22.88 | 0.041 | 0.040 | 0.029 | 0.024 | 0.019 | 0.019 |
| 23.62 | 0.021 | 0.020 | 0.015 | 0.013 | 0.013 | 0.017 |
| 24.38 | 0.003 | 0.006 | 0.008 | 0.012 | 0.015 | 0.019 |
| 25.12 | 0.001 | 0.008 | 0.011 | 0.016 | 0.021 | 0.024 |
| 25.88 | 0.012 | 0.017 | 0.019 | 0.025 | 0.028 | 0.029 |
| 26.62 | 0.032 | 0.031 | 0.031 | 0.036 | 0.034 | 0.035 |
| 27.38 | 0.048 | 0.044 | 0.043 | 0.043 | 0.039 | 0.039 |
| 28.12 | 0.058 | 0.056 | 0.051 | 0.046 | 0.042 | 0.041 |
| 28.88 | 0.065 | 0.047 | 0.047 | 0.046 | 0.043 | 0.042 |
| 29.62 | 0.046 | 0.042 | 0.046 | 0.044 | 0.043 | 0.037 |
| 30.38 | 0.038 | 0.050 | 0.044 | 0.041 | 0.037 | 0.029 |
| 31.12 | 0.033 | 0.040 | 0.037 | 0.029 | 0.028 | 0.021 |
| 31.88 | 0.040 | 0.030 | 0.023 | 0.017 | 0.019 | 0.013 |
| 32.62 | 0.023 | 0.020 | 0.012 | 0.012 | 0.012 | 0.008 |
| 33.38 | 0.010 | 0.014 | 0.009 | 0.007 | 0.007 | 0.005 |
| 34.12 | 0.013 | 0.005 | 0.005 | 0.004 | 0.004 | 0.003 |
| 34.88 | 0.003 | 0.001 | 0.002 | 0.002 | 0.002 | 0.002 |
| 35.62 | 0.000 | 0.001 | 0.001 | 0.001 | 0.002 | 0.002 |
| 36.38 | 0.000 | 0.000 | 0.001 | 0.001 | 0.001 | 0.001 |
| 37.12 | 0.000 | 0.000 | 0.001 | 0.001 | 0.001 | 0.001 |
| 37.88 | 0.000 | 0.000 | 0.000 | 0.001 | 0.001 | 0.001 |
| 38.62 | 0.000 | 0.000 | 0.000 | 0.001 | 0.001 | 0.001 |
| 39.38 | 0.000 | 0.000 | 0.000 | 0.000 | 0.001 | 0.001 |

The spectrum of Cu in 1/THz, smoothed by a Gaussian of σ = 0.45 THz, up to 39.4 THz and without the empty rows:

| THz | Harmonic | 300 K | 600 K | 900 K | 1225 K | 1525 K |
| --- | --- | --- | --- | --- | --- | --- |
| 0.38 | 0.012 | 0.021 | 0.031 | 0.047 | 0.076 | 0.103 |
| 1.12 | 0.079 | 0.104 | 0.125 | 0.150 | 0.177 | 0.192 |
| 1.88 | 0.212 | 0.213 | 0.228 | 0.241 | 0.237 | 0.231 |
| 2.62 | 0.264 | 0.254 | 0.261 | 0.249 | 0.228 | 0.204 |
| 3.38 | 0.227 | 0.222 | 0.212 | 0.188 | 0.168 | 0.153 |
| 4.12 | 0.156 | 0.159 | 0.136 | 0.119 | 0.107 | 0.102 |
| 4.88 | 0.093 | 0.086 | 0.075 | 0.068 | 0.067 | 0.067 |
| 5.62 | 0.057 | 0.048 | 0.042 | 0.040 | 0.044 | 0.046 |
| 6.38 | 0.025 | 0.024 | 0.027 | 0.029 | 0.034 | 0.034 |
| 7.12 | 0.017 | 0.019 | 0.023 | 0.026 | 0.027 | 0.027 |
| 7.88 | 0.018 | 0.021 | 0.022 | 0.024 | 0.022 | 0.022 |
| 8.62 | 0.021 | 0.021 | 0.021 | 0.021 | 0.018 | 0.018 |
| 9.38 | 0.026 | 0.021 | 0.018 | 0.017 | 0.015 | 0.015 |
| 10.12 | 0.018 | 0.015 | 0.013 | 0.013 | 0.012 | 0.012 |
| 10.88 | 0.007 | 0.009 | 0.010 | 0.010 | 0.009 | 0.010 |
| 11.62 | 0.008 | 0.008 | 0.008 | 0.008 | 0.008 | 0.008 |
| 12.38 | 0.008 | 0.007 | 0.007 | 0.007 | 0.007 | 0.007 |
| 13.12 | 0.007 | 0.006 | 0.006 | 0.006 | 0.006 | 0.007 |
| 13.88 | 0.008 | 0.006 | 0.006 | 0.006 | 0.007 | 0.006 |
| 14.62 | 0.006 | 0.007 | 0.006 | 0.007 | 0.007 | 0.006 |
| 15.38 | 0.010 | 0.008 | 0.008 | 0.008 | 0.007 | 0.006 |
| 16.12 | 0.010 | 0.010 | 0.009 | 0.008 | 0.007 | 0.006 |
| 16.88 | 0.007 | 0.011 | 0.009 | 0.008 | 0.006 | 0.005 |
| 17.62 | 0.011 | 0.011 | 0.008 | 0.007 | 0.006 | 0.004 |
| 18.38 | 0.008 | 0.007 | 0.006 | 0.005 | 0.004 | 0.003 |
| 19.12 | 0.005 | 0.005 | 0.004 | 0.003 | 0.003 | 0.003 |
| 19.88 | 0.002 | 0.002 | 0.002 | 0.002 | 0.002 | 0.002 |
| 20.62 | 0.001 | 0.001 | 0.002 | 0.002 | 0.002 | 0.002 |
| 21.38 | 0.002 | 0.002 | 0.001 | 0.001 | 0.001 | 0.001 |
| 22.12 | 0.001 | 0.001 | 0.001 | 0.001 | 0.001 | 0.001 |
| 22.88 | 0.000 | 0.001 | 0.001 | 0.001 | 0.001 | 0.001 |
| 23.62 | 0.000 | 0.000 | 0.001 | 0.001 | 0.001 | 0.001 |
| 24.38 | 0.000 | 0.000 | 0.000 | 0.000 | 0.001 | 0.001 |

The spectrum of Se in 1/THz, smoothed by a Gaussian of σ = 0.45 THz, up to 39.4 THz and without the empty rows:

| THz | Harmonic | 300 K | 600 K | 900 K | 1225 K | 1525 K |
| --- | --- | --- | --- | --- | --- | --- |
| 0.38 | 0.012 | 0.021 | 0.022 | 0.026 | 0.044 | 0.071 |
| 1.12 | 0.069 | 0.095 | 0.096 | 0.096 | 0.120 | 0.141 |
| 1.88 | 0.145 | 0.159 | 0.154 | 0.152 | 0.161 | 0.161 |
| 2.62 | 0.145 | 0.150 | 0.153 | 0.159 | 0.150 | 0.141 |
| 3.38 | 0.132 | 0.140 | 0.138 | 0.140 | 0.127 | 0.116 |
| 4.12 | 0.130 | 0.115 | 0.114 | 0.111 | 0.099 | 0.092 |
| 4.88 | 0.099 | 0.084 | 0.084 | 0.080 | 0.075 | 0.069 |
| 5.62 | 0.075 | 0.058 | 0.058 | 0.056 | 0.053 | 0.051 |
| 6.38 | 0.043 | 0.040 | 0.044 | 0.044 | 0.040 | 0.038 |
| 7.12 | 0.044 | 0.048 | 0.047 | 0.042 | 0.033 | 0.030 |
| 7.88 | 0.047 | 0.046 | 0.040 | 0.036 | 0.028 | 0.025 |
| 8.62 | 0.028 | 0.028 | 0.028 | 0.027 | 0.025 | 0.023 |
| 9.38 | 0.020 | 0.019 | 0.020 | 0.021 | 0.023 | 0.022 |
| 10.12 | 0.011 | 0.012 | 0.018 | 0.021 | 0.023 | 0.023 |
| 10.88 | 0.018 | 0.023 | 0.023 | 0.024 | 0.023 | 0.024 |
| 11.62 | 0.042 | 0.034 | 0.025 | 0.024 | 0.024 | 0.025 |
| 12.38 | 0.017 | 0.018 | 0.018 | 0.021 | 0.023 | 0.023 |
| 13.12 | 0.008 | 0.009 | 0.012 | 0.017 | 0.019 | 0.020 |
| 13.88 | 0.007 | 0.008 | 0.010 | 0.015 | 0.014 | 0.015 |
| 14.62 | 0.006 | 0.010 | 0.012 | 0.012 | 0.010 | 0.011 |
| 15.38 | 0.017 | 0.014 | 0.011 | 0.010 | 0.008 | 0.009 |
| 16.12 | 0.015 | 0.011 | 0.008 | 0.007 | 0.007 | 0.007 |
| 16.88 | 0.005 | 0.005 | 0.005 | 0.005 | 0.006 | 0.007 |
| 17.62 | 0.003 | 0.003 | 0.004 | 0.005 | 0.007 | 0.008 |
| 18.38 | 0.001 | 0.002 | 0.004 | 0.006 | 0.008 | 0.010 |
| 19.12 | 0.000 | 0.002 | 0.006 | 0.009 | 0.011 | 0.012 |
| 19.88 | 0.001 | 0.004 | 0.011 | 0.015 | 0.015 | 0.015 |
| 20.62 | 0.012 | 0.017 | 0.023 | 0.023 | 0.019 | 0.017 |
| 21.38 | 0.039 | 0.039 | 0.036 | 0.026 | 0.022 | 0.019 |
| 22.12 | 0.044 | 0.043 | 0.033 | 0.025 | 0.024 | 0.019 |
| 22.88 | 0.034 | 0.028 | 0.024 | 0.022 | 0.022 | 0.019 |
| 23.62 | 0.019 | 0.021 | 0.020 | 0.020 | 0.019 | 0.017 |
| 24.38 | 0.029 | 0.019 | 0.015 | 0.015 | 0.017 | 0.013 |
| 25.12 | 0.010 | 0.006 | 0.008 | 0.008 | 0.012 | 0.009 |
| 25.88 | 0.000 | 0.001 | 0.003 | 0.004 | 0.006 | 0.005 |
| 26.62 | 0.000 | 0.001 | 0.001 | 0.002 | 0.003 | 0.003 |
| 27.38 | 0.000 | 0.000 | 0.001 | 0.001 | 0.002 | 0.002 |
| 28.12 | 0.000 | 0.000 | 0.000 | 0.001 | 0.001 | 0.001 |
| 28.88 | 0.000 | 0.000 | 0.000 | 0.000 | 0.001 | 0.001 |
| 29.62 | 0.000 | 0.000 | 0.000 | 0.000 | 0.000 | 0.001 |

The spectrum of Sr in 1/THz, smoothed by a Gaussian of σ = 0.45 THz, up to 39.4 THz and without the empty rows:

| THz | Harmonic | 300 K | 600 K | 900 K | 1225 K | 1525 K |
| --- | --- | --- | --- | --- | --- | --- |
| 0.38 | 0.013 | 0.021 | 0.023 | 0.029 | 0.052 | 0.077 |
| 1.12 | 0.066 | 0.095 | 0.096 | 0.102 | 0.133 | 0.148 |
| 1.88 | 0.142 | 0.166 | 0.173 | 0.173 | 0.192 | 0.191 |
| 2.62 | 0.224 | 0.247 | 0.238 | 0.239 | 0.216 | 0.211 |
| 3.38 | 0.309 | 0.270 | 0.256 | 0.250 | 0.210 | 0.196 |
| 4.12 | 0.223 | 0.198 | 0.207 | 0.199 | 0.177 | 0.157 |
| 4.88 | 0.130 | 0.130 | 0.136 | 0.133 | 0.127 | 0.113 |
| 5.62 | 0.103 | 0.085 | 0.081 | 0.077 | 0.078 | 0.077 |
| 6.38 | 0.053 | 0.044 | 0.044 | 0.045 | 0.047 | 0.049 |
| 7.12 | 0.022 | 0.027 | 0.025 | 0.026 | 0.028 | 0.029 |
| 7.88 | 0.012 | 0.015 | 0.015 | 0.016 | 0.017 | 0.018 |
| 8.62 | 0.007 | 0.008 | 0.009 | 0.010 | 0.011 | 0.012 |
| 9.38 | 0.007 | 0.005 | 0.007 | 0.007 | 0.008 | 0.009 |
| 10.12 | 0.004 | 0.004 | 0.005 | 0.005 | 0.006 | 0.006 |
| 10.88 | 0.003 | 0.003 | 0.004 | 0.004 | 0.004 | 0.005 |
| 11.62 | 0.003 | 0.003 | 0.003 | 0.003 | 0.004 | 0.004 |
| 12.38 | 0.002 | 0.002 | 0.002 | 0.002 | 0.003 | 0.003 |
| 13.12 | 0.001 | 0.001 | 0.002 | 0.002 | 0.002 | 0.003 |
| 13.88 | 0.001 | 0.001 | 0.002 | 0.002 | 0.002 | 0.002 |
| 14.62 | 0.001 | 0.001 | 0.001 | 0.001 | 0.002 | 0.002 |
| 15.38 | 0.001 | 0.001 | 0.001 | 0.001 | 0.001 | 0.001 |
| 16.12 | 0.000 | 0.001 | 0.001 | 0.001 | 0.001 | 0.001 |
| 16.88 | 0.000 | 0.000 | 0.001 | 0.001 | 0.001 | 0.001 |
| 17.62 | 0.000 | 0.000 | 0.000 | 0.000 | 0.001 | 0.001 |
| 18.38 | 0.000 | 0.000 | 0.000 | 0.000 | 0.000 | 0.001 |

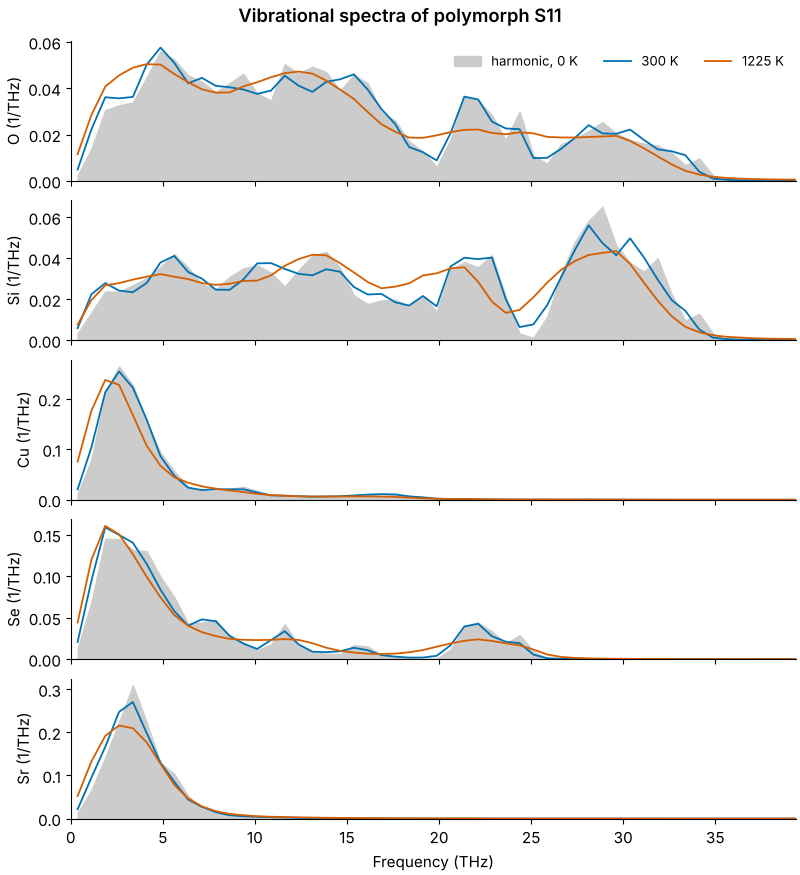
Each element's vibrational spectrum in polymorph S11, from its velocities at 300 and 1225 K, over the harmonic spectrum of the same box at 0 K (grey). Each curve has an area of 1.

Each element's mean frequency is the first moment of its spectrum before smoothing, from 0.2 THz to a quarter above the highest harmonic mode. Broad tails count in it, so it can rise while the peaks fall. The table has it in THz, with the error from the scatter between parts of the run, and its change from the harmonic one.

| Element | Harmonic | 300 K | 600 K | 900 K | 1225 K | 1525 K |
| --- | --- | --- | --- | --- | --- | --- |
| O | 14.37 | 14.17 ± 0.03 (−1.4%) | 13.87 ± 0.08 (−3.5%) | 13.77 ± 0.10 (−4.2%) | 13.60 ± 0.08 (−5.4%) | 13.29 ± 0.15 (−7.5%) |
| Si | 17.78 | 17.58 ± 0.10 (−1.1%) | 17.25 ± 0.10 (−3.0%) | 17.16 ± 0.18 (−3.5%) | 17.05 ± 0.19 (−4.1%) | 16.73 ± 0.18 (−5.9%) |
| Cu | 4.52 | 4.45 ± 0.02 (−1.5%) | 4.25 ± 0.05 (−5.8%) | 4.14 ± 0.06 (−8.4%) | 3.95 ± 0.02 (−12.6%) | 3.83 ± 0.04 (−15.1%) |
| Se | 7.70 | 7.41 ± 0.08 (−3.8%) | 7.42 ± 0.17 (−3.6%) | 7.36 ± 0.10 (−4.4%) | 7.32 ± 0.10 (−4.9%) | 7.00 ± 0.12 (−9.0%) |
| Sr | 3.79 | 3.66 ± 0.02 (−3.5%) | 3.68 ± 0.04 (−2.9%) | 3.69 ± 0.03 (−2.8%) | 3.60 ± 0.01 (−5.1%) | 3.54 ± 0.03 (−6.7%) |

## The melt of Sr4Cu8Si5Se3O24

Classical molecular dynamics of the melt in a learned interatomic potential, with diffusion from mean squared displacements and viscosity from the Green–Kubo relation. A melt has no memory of a polymorph, so this holds for the composition. The box holds 352 atoms for 82 ps, so the melt cannot part into two liquids or lose a gas as a real one might, and diffusion in so small a box is somewhat too slow. The nuclei are classical, and the potential has no explicit electrons.

A box of 352 atoms was melted at 2360 K and drawn out into a cube. Copies were run at 1.05, 1.2 and 1.35 times 1670 K, a working value that was set from the runs on polymorph S11 and is not a melting point. Each settled for 12 ps and was measured for 20 ps at zero pressure, and then ran for 50 ps at its mean volume with a weak thermostat. The time step was 2 fs.

A run is left out if it swelled to over 2.5 times the volume of the crystal at rest, as when something boils off, or if its volume drifted steadily by over 6% from the first three tenths of the measured stretch to the last three. So is any run hotter than one that swelled.

| T (K) | Volume over the crystal's | Drift (%) | Kept |
| --- | --- | --- | --- |
| 1750 | 1.15 ± 0.01 | 0.4 | yes |
| 2000 | 1.19 ± 0.01 | -0.5 | yes |
| 2250 | 1.22 ± 0.02 | 2.6 | yes |

### Density and heat capacity

The enthalpy is measured from the crystal at rest, whose volume is 13.99 Å³ per atom. Errors are from five blocks, and are doubled, since a melt's blocks are correlated. The density is 1.66054 × 36.822/V, where 36.822 is the mean atomic mass.

| T set (K) | T found (K) | Enthalpy (meV/atom) | V (Å³/atom) | Density (g/cm³) |
| --- | --- | --- | --- | --- |
| 1750 | 1735 | 562.1 ± 6.0 | 16.09 ± 0.08 | 3.800 ± 0.019 |
| 2000 | 1963 | 644.4 ± 8.7 | 16.64 ± 0.05 | 3.675 ± 0.011 |
| 2250 | 2283 | 750.2 ± 13.8 | 17.11 ± 0.22 | 3.573 ± 0.047 |

A melt that is still settling, or boiling, shows a drift. These are successive tenths of each measured stretch, as the enthalpy and V.

| Tenth | 1750 K | 2000 K | 2250 K |
| --- | --- | --- | --- |
| 1 | 544.4, 16.04 | 643.5, 16.60 | 701.5, 16.52 |
| 2 | 560.7, 15.95 | 631.9, 16.64 | 757.2, 16.88 |
| 3 | 551.9, 16.17 | 626.8, 16.68 | 774.8, 17.01 |
| 4 | 570.9, 16.15 | 639.8, 16.48 | 766.7, 17.47 |
| 5 | 554.4, 16.03 | 656.5, 16.56 | 763.3, 17.63 |
| 6 | 567.7, 16.06 | 654.8, 16.91 | 752.3, 17.08 |
| 7 | 570.8, 16.14 | 649.1, 16.88 | 743.3, 16.81 |
| 8 | 558.0, 15.95 | 635.3, 16.39 | 746.2, 17.36 |
| 9 | 574.2, 16.17 | 653.2, 16.61 | 742.4, 17.23 |
| 10 | 568.2, 16.25 | 653.3, 16.65 | 753.9, 17.13 |

A straight line's slope is Σ (T − T̄) y / Σ (T − T̄)², with the temperatures found, and its error is from the points' errors or their scatter, whichever is larger. With y = ln V the expansion is 16.79/151563 = 111 ± 27 × 10⁻⁶/K, and with y the enthalpy the heat capacity is 51892/151563 = 0.3424 meV/K per atom, or 3.97 ± 0.33 k.

### Structure

g(r) is the density of one element's atoms at a distance r from another's, over their mean density. It was gathered in steps of 0.05 Å, and is printed in steps of 0.1 Å from the first that isn't empty.

At 1750 K:

| r (Å) | O–O | O–Si | O–Cu | O–Se | O–Sr | Si–Si | Si–Cu | Si–Se | Si–Sr | Cu–Cu | Cu–Se | Cu–Sr | Se–Se | Se–Sr | Sr–Sr |
| --- | --- | --- | --- | --- | --- | --- | --- | --- | --- | --- | --- | --- | --- | --- | --- |
| 1.45 | 0 | 0.95 | 0 | 0.03 | 0 | 0 | 0 | 0 | 0 | 0 | 0 | 0 | 0 | 0 | 0 |
| 1.55 | 0 | 10.12 | 0 | 1.75 | 0 | 0 | 0 | 0 | 0 | 0 | 0 | 0 | 0 | 0 | 0 |
| 1.65 | 0 | 15.37 | 0.33 | 8.35 | 0 | 0 | 0 | 0 | 0 | 0 | 0 | 0 | 0 | 0 | 0 |
| 1.75 | 0 | 6.40 | 1.97 | 7.45 | 0 | 0 | 0 | 0 | 0 | 0 | 0 | 0 | 0 | 0 | 0 |
| 1.85 | 0 | 1.44 | 3.48 | 2.82 | 0 | 0 | 0 | 0 | 0 | 0 | 0 | 0 | 0 | 0 | 0 |
| 1.95 | 0 | 0.26 | 3.28 | 0.69 | 0 | 0 | 0 | 0 | 0 | 0 | 0.01 | 0 | 0 | 0 | 0 |
| 2.05 | 0 | 0.04 | 2.24 | 0.22 | 0.10 | 0 | 0 | 0 | 0 | 0.06 | 0.19 | 0 | 0 | 0 | 0 |
| 2.15 | 0.01 | 0.01 | 1.42 | 0.10 | 0.54 | 0 | 0 | 0 | 0 | 0.30 | 0.58 | 0 | 0 | 0 | 0 |
| 2.25 | 0.10 | 0 | 0.95 | 0.04 | 1.60 | 0 | 0.03 | 0 | 0 | 0.70 | 1.02 | 0 | 0 | 0 | 0 |
| 2.35 | 0.49 | 0.01 | 0.77 | 0.06 | 2.51 | 0.02 | 0.14 | 0 | 0 | 1.33 | 0.96 | 0 | 0 | 0 | 0 |
| 2.45 | 1.26 | 0.01 | 0.64 | 0.07 | 3.03 | 0.04 | 0.44 | 0 | 0 | 1.70 | 0.83 | 0.01 | 0 | 0 | 0 |
| 2.55 | 2.22 | 0.01 | 0.57 | 0.11 | 2.89 | 0.11 | 0.93 | 0 | 0 | 2.05 | 0.93 | 0.03 | 0 | 0 | 0 |
| 2.65 | 2.71 | 0.04 | 0.57 | 0.19 | 2.50 | 0.30 | 1.34 | 0.04 | 0.02 | 2.09 | 1.02 | 0.12 | 0 | 0 | 0 |
| 2.75 | 2.52 | 0.06 | 0.58 | 0.23 | 1.96 | 1.04 | 1.66 | 0.05 | 0.07 | 2.13 | 1.24 | 0.24 | 0.03 | 0.02 | 0 |
| 2.85 | 1.76 | 0.11 | 0.62 | 0.33 | 1.57 | 2.32 | 2.12 | 0.20 | 0.22 | 1.90 | 1.48 | 0.42 | 0.06 | 0.13 | 0 |
| 2.95 | 1.17 | 0.17 | 0.68 | 0.43 | 1.18 | 3.94 | 2.29 | 0.32 | 0.60 | 1.85 | 1.69 | 0.59 | 0.24 | 0.39 | 0.02 |
| 3.05 | 0.86 | 0.28 | 0.70 | 0.42 | 1.00 | 4.51 | 2.51 | 0.44 | 1.30 | 1.70 | 1.84 | 0.79 | 0.27 | 0.84 | 0.01 |
| 3.15 | 0.79 | 0.41 | 0.81 | 0.53 | 0.89 | 4.37 | 2.29 | 0.46 | 1.91 | 1.63 | 1.81 | 1.03 | 0.44 | 1.25 | 0.02 |
| 3.25 | 0.81 | 0.52 | 0.82 | 0.56 | 0.76 | 2.49 | 1.99 | 0.43 | 2.18 | 1.51 | 1.67 | 1.27 | 0.51 | 1.79 | 0.07 |
| 3.35 | 0.82 | 0.71 | 0.87 | 0.64 | 0.72 | 1.19 | 1.75 | 0.39 | 2.46 | 1.36 | 1.56 | 1.38 | 0.80 | 2.22 | 0.16 |
| 3.45 | 0.87 | 0.81 | 0.92 | 0.73 | 0.63 | 0.33 | 1.31 | 0.28 | 2.81 | 1.25 | 1.36 | 1.45 | 0.91 | 2.59 | 0.31 |
| 3.55 | 0.90 | 0.95 | 0.97 | 0.77 | 0.67 | 0.11 | 0.99 | 0.34 | 2.60 | 1.21 | 1.15 | 1.48 | 0.98 | 2.82 | 0.62 |
| 3.65 | 0.93 | 1.01 | 1.01 | 0.78 | 0.68 | 0.09 | 0.82 | 0.36 | 2.68 | 1.06 | 1.04 | 1.55 | 1.22 | 2.85 | 0.76 |
| 3.75 | 0.92 | 1.14 | 1.02 | 0.86 | 0.71 | 0.12 | 0.73 | 0.50 | 2.59 | 1.03 | 0.99 | 1.48 | 1.04 | 2.65 | 0.97 |
| 3.85 | 0.89 | 1.23 | 1.08 | 0.97 | 0.75 | 0.16 | 0.74 | 0.51 | 2.14 | 1.04 | 0.92 | 1.33 | 1.21 | 2.64 | 1.33 |
| 3.95 | 0.83 | 1.33 | 1.15 | 1.00 | 0.81 | 0.22 | 0.70 | 0.53 | 1.82 | 0.89 | 0.84 | 1.29 | 1.30 | 2.24 | 1.51 |
| 4.05 | 0.80 | 1.53 | 1.18 | 1.09 | 0.84 | 0.29 | 0.70 | 0.64 | 1.50 | 0.92 | 0.86 | 1.27 | 1.37 | 1.94 | 1.41 |
| 4.15 | 0.81 | 1.54 | 1.21 | 1.13 | 0.90 | 0.40 | 0.75 | 0.66 | 1.25 | 0.85 | 0.81 | 1.19 | 1.33 | 1.59 | 1.41 |
| 4.25 | 0.83 | 1.50 | 1.25 | 1.19 | 1.02 | 0.55 | 0.75 | 0.78 | 0.97 | 0.88 | 0.85 | 1.02 | 1.33 | 1.21 | 1.61 |
| 4.35 | 0.84 | 1.28 | 1.25 | 1.20 | 1.00 | 0.65 | 0.75 | 0.82 | 0.75 | 0.89 | 0.79 | 0.98 | 1.40 | 1.08 | 1.55 |
| 4.45 | 0.89 | 1.17 | 1.19 | 1.15 | 1.07 | 0.72 | 0.78 | 0.88 | 0.63 | 0.91 | 0.79 | 0.91 | 1.36 | 0.88 | 1.48 |
| 4.55 | 0.94 | 1.03 | 1.08 | 1.18 | 1.22 | 0.81 | 0.83 | 1.01 | 0.62 | 0.88 | 0.71 | 0.83 | 1.40 | 0.80 | 1.20 |
| 4.65 | 1.01 | 0.99 | 1.02 | 1.15 | 1.28 | 0.96 | 0.90 | 0.95 | 0.63 | 0.86 | 0.83 | 0.84 | 1.31 | 0.80 | 1.30 |
| 4.75 | 1.04 | 0.97 | 0.97 | 1.13 | 1.30 | 1.07 | 0.88 | 1.06 | 0.57 | 0.93 | 0.89 | 0.81 | 1.44 | 0.68 | 1.14 |
| 4.85 | 1.11 | 0.96 | 0.93 | 1.13 | 1.27 | 1.02 | 0.94 | 1.10 | 0.61 | 0.92 | 0.88 | 0.80 | 1.26 | 0.62 | 1.06 |
| 4.95 | 1.14 | 0.93 | 0.90 | 1.10 | 1.23 | 1.12 | 1.02 | 1.14 | 0.61 | 1.00 | 0.85 | 0.79 | 1.25 | 0.62 | 0.94 |
| 5.05 | 1.13 | 0.93 | 0.90 | 1.06 | 1.17 | 1.27 | 1.00 | 1.21 | 0.62 | 1.03 | 0.85 | 0.85 | 1.21 | 0.56 | 0.94 |
| 5.15 | 1.14 | 0.86 | 0.91 | 1.06 | 1.08 | 1.30 | 1.07 | 1.31 | 0.74 | 1.03 | 0.91 | 0.84 | 1.18 | 0.63 | 0.77 |
| 5.25 | 1.11 | 0.88 | 0.91 | 1.03 | 1.04 | 1.32 | 1.06 | 1.27 | 0.74 | 1.03 | 0.89 | 0.91 | 1.13 | 0.61 | 0.80 |
| 5.35 | 1.09 | 0.89 | 0.91 | 1.03 | 0.95 | 1.26 | 1.11 | 1.25 | 0.77 | 1.02 | 0.88 | 0.90 | 1.29 | 0.63 | 0.73 |
| 5.45 | 1.06 | 0.88 | 0.94 | 1.03 | 0.91 | 1.29 | 1.12 | 1.30 | 0.79 | 1.02 | 0.93 | 0.92 | 1.28 | 0.66 | 0.73 |
| 5.55 | 1.03 | 0.91 | 0.96 | 1.01 | 0.90 | 1.37 | 1.12 | 1.21 | 0.86 | 1.04 | 0.94 | 0.97 | 1.26 | 0.71 | 0.82 |
| 5.65 | 1.03 | 0.94 | 0.97 | 1.02 | 0.87 | 1.28 | 1.12 | 1.31 | 0.87 | 1.06 | 0.99 | 0.99 | 1.10 | 0.76 | 0.71 |
| 5.75 | 1.02 | 0.97 | 0.97 | 1.03 | 0.85 | 1.27 | 1.11 | 1.24 | 0.97 | 1.05 | 1.05 | 1.05 | 1.11 | 0.76 | 0.79 |
| 5.85 | 1.00 | 1.00 | 0.99 | 1.00 | 0.86 | 1.19 | 1.06 | 1.26 | 0.96 | 1.08 | 0.96 | 1.13 | 1.08 | 0.78 | 0.79 |
| 5.95 | 1.02 | 0.99 | 0.98 | 1.06 | 0.85 | 1.02 | 1.07 | 1.19 | 1.04 | 1.02 | 0.97 | 1.14 | 1.09 | 0.80 | 0.85 |

At 2000 K:

| r (Å) | O–O | O–Si | O–Cu | O–Se | O–Sr | Si–Si | Si–Cu | Si–Se | Si–Sr | Cu–Cu | Cu–Se | Cu–Sr | Se–Se | Se–Sr | Sr–Sr |
| --- | --- | --- | --- | --- | --- | --- | --- | --- | --- | --- | --- | --- | --- | --- | --- |
| 1.35 | 0 | 0.01 | 0 | 0 | 0 | 0 | 0 | 0 | 0 | 0 | 0 | 0 | 0 | 0 | 0 |
| 1.45 | 0 | 1.06 | 0 | 0.06 | 0 | 0 | 0 | 0 | 0 | 0 | 0 | 0 | 0 | 0 | 0 |
| 1.55 | 0 | 10.27 | 0.01 | 2.22 | 0 | 0 | 0 | 0 | 0 | 0 | 0 | 0 | 0 | 0 | 0 |
| 1.65 | 0 | 14.87 | 0.43 | 8.49 | 0 | 0 | 0 | 0 | 0 | 0 | 0 | 0 | 0 | 0 | 0 |
| 1.75 | 0 | 6.99 | 2.09 | 7.24 | 0 | 0 | 0 | 0 | 0 | 0 | 0 | 0 | 0 | 0 | 0 |
| 1.85 | 0 | 1.88 | 3.43 | 3.06 | 0 | 0 | 0 | 0 | 0 | 0 | 0 | 0 | 0 | 0 | 0 |
| 1.95 | 0 | 0.38 | 3.06 | 0.99 | 0.01 | 0 | 0 | 0 | 0 | 0 | 0.02 | 0 | 0 | 0 | 0 |
| 2.05 | 0 | 0.08 | 2.21 | 0.33 | 0.14 | 0 | 0 | 0 | 0 | 0.05 | 0.14 | 0 | 0 | 0 | 0 |
| 2.15 | 0.02 | 0.02 | 1.44 | 0.13 | 0.67 | 0 | 0.01 | 0 | 0 | 0.27 | 0.31 | 0 | 0 | 0 | 0 |
| 2.25 | 0.13 | 0.01 | 0.97 | 0.09 | 1.62 | 0.01 | 0.06 | 0 | 0 | 0.76 | 0.57 | 0 | 0 | 0 | 0 |
| 2.35 | 0.50 | 0.01 | 0.80 | 0.09 | 2.54 | 0.02 | 0.18 | 0 | 0 | 1.12 | 0.71 | 0 | 0.02 | 0 | 0 |
| 2.45 | 1.33 | 0.01 | 0.68 | 0.07 | 2.86 | 0.08 | 0.41 | 0 | 0 | 1.65 | 0.75 | 0.02 | 0 | 0 | 0 |
| 2.55 | 2.16 | 0.01 | 0.59 | 0.13 | 2.68 | 0.08 | 0.91 | 0.02 | 0.02 | 1.94 | 0.79 | 0.04 | 0.02 | 0 | 0 |
| 2.65 | 2.66 | 0.04 | 0.60 | 0.20 | 2.52 | 0.28 | 1.26 | 0.06 | 0.04 | 1.79 | 1.03 | 0.13 | 0.02 | 0.01 | 0 |
| 2.75 | 2.41 | 0.04 | 0.61 | 0.25 | 1.95 | 0.91 | 1.71 | 0.10 | 0.12 | 2.00 | 1.09 | 0.27 | 0.12 | 0.06 | 0 |
| 2.85 | 1.78 | 0.10 | 0.64 | 0.31 | 1.55 | 2.18 | 2.07 | 0.25 | 0.33 | 1.72 | 1.45 | 0.40 | 0.06 | 0.08 | 0 |
| 2.95 | 1.21 | 0.16 | 0.67 | 0.38 | 1.32 | 3.32 | 2.30 | 0.47 | 0.77 | 1.79 | 1.79 | 0.61 | 0.28 | 0.36 | 0.01 |
| 3.05 | 0.88 | 0.27 | 0.72 | 0.47 | 1.06 | 4.59 | 2.46 | 0.69 | 1.32 | 1.60 | 1.88 | 0.88 | 0.46 | 0.65 | 0.01 |
| 3.15 | 0.76 | 0.38 | 0.76 | 0.47 | 0.92 | 3.83 | 2.26 | 0.66 | 2.08 | 1.51 | 1.89 | 1.04 | 0.51 | 1.02 | 0.04 |
| 3.25 | 0.76 | 0.50 | 0.81 | 0.54 | 0.77 | 2.66 | 2.12 | 0.66 | 2.45 | 1.43 | 1.75 | 1.23 | 0.83 | 1.50 | 0.17 |
| 3.35 | 0.79 | 0.61 | 0.86 | 0.62 | 0.73 | 1.18 | 1.65 | 0.52 | 2.79 | 1.35 | 1.62 | 1.30 | 0.77 | 2.07 | 0.25 |
| 3.45 | 0.84 | 0.75 | 0.91 | 0.65 | 0.73 | 0.44 | 1.34 | 0.37 | 2.84 | 1.28 | 1.48 | 1.42 | 0.90 | 2.19 | 0.37 |
| 3.55 | 0.89 | 0.89 | 0.97 | 0.70 | 0.68 | 0.13 | 1.02 | 0.41 | 2.92 | 1.21 | 1.35 | 1.45 | 0.97 | 2.38 | 0.51 |
| 3.65 | 0.91 | 0.99 | 1.03 | 0.79 | 0.72 | 0.08 | 0.81 | 0.42 | 2.82 | 1.12 | 1.16 | 1.41 | 0.96 | 2.37 | 0.81 |
| 3.75 | 0.92 | 1.08 | 1.04 | 0.88 | 0.73 | 0.07 | 0.73 | 0.45 | 2.61 | 0.91 | 1.01 | 1.43 | 0.92 | 2.48 | 1.08 |
| 3.85 | 0.86 | 1.17 | 1.07 | 0.89 | 0.80 | 0.11 | 0.67 | 0.47 | 2.23 | 0.89 | 0.97 | 1.33 | 1.22 | 2.24 | 1.14 |
| 3.95 | 0.85 | 1.28 | 1.12 | 0.97 | 0.83 | 0.11 | 0.67 | 0.64 | 1.96 | 0.89 | 0.90 | 1.29 | 1.26 | 2.05 | 1.28 |
| 4.05 | 0.85 | 1.38 | 1.15 | 1.05 | 0.90 | 0.24 | 0.70 | 0.62 | 1.57 | 0.90 | 0.90 | 1.27 | 1.22 | 2.01 | 1.43 |
| 4.15 | 0.83 | 1.44 | 1.22 | 1.12 | 0.91 | 0.31 | 0.71 | 0.76 | 1.25 | 0.91 | 0.85 | 1.12 | 1.11 | 1.58 | 1.39 |
| 4.25 | 0.82 | 1.41 | 1.25 | 1.21 | 0.97 | 0.36 | 0.72 | 0.77 | 1.01 | 0.88 | 0.80 | 1.06 | 1.35 | 1.38 | 1.34 |
| 4.35 | 0.84 | 1.33 | 1.22 | 1.19 | 1.06 | 0.46 | 0.78 | 0.77 | 0.84 | 0.91 | 0.89 | 0.97 | 1.33 | 1.04 | 1.44 |
| 4.45 | 0.91 | 1.17 | 1.18 | 1.18 | 1.15 | 0.47 | 0.75 | 0.87 | 0.78 | 0.85 | 0.90 | 0.91 | 1.16 | 1.01 | 1.36 |
| 4.55 | 0.95 | 1.07 | 1.10 | 1.18 | 1.19 | 0.69 | 0.82 | 0.91 | 0.74 | 0.84 | 0.82 | 0.86 | 1.24 | 0.80 | 1.36 |
| 4.65 | 0.99 | 1.01 | 1.03 | 1.17 | 1.23 | 0.75 | 0.82 | 1.04 | 0.64 | 0.95 | 0.88 | 0.83 | 1.23 | 0.77 | 1.13 |
| 4.75 | 1.05 | 0.99 | 0.96 | 1.15 | 1.28 | 0.86 | 0.90 | 1.04 | 0.61 | 0.93 | 0.88 | 0.83 | 0.99 | 0.73 | 1.22 |
| 4.85 | 1.09 | 0.98 | 0.93 | 1.12 | 1.25 | 0.90 | 0.90 | 1.15 | 0.66 | 0.96 | 0.91 | 0.86 | 1.25 | 0.73 | 1.13 |
| 4.95 | 1.12 | 0.92 | 0.89 | 1.12 | 1.26 | 1.10 | 0.97 | 1.16 | 0.65 | 0.96 | 0.87 | 0.85 | 1.21 | 0.65 | 1.01 |
| 5.05 | 1.13 | 0.95 | 0.91 | 1.04 | 1.17 | 1.09 | 0.99 | 1.26 | 0.65 | 0.99 | 0.93 | 0.80 | 1.09 | 0.74 | 0.95 |
| 5.15 | 1.12 | 0.92 | 0.92 | 1.07 | 1.09 | 1.09 | 1.06 | 1.24 | 0.68 | 1.00 | 0.92 | 0.86 | 1.09 | 0.68 | 0.89 |
| 5.25 | 1.11 | 0.90 | 0.92 | 1.04 | 1.03 | 1.26 | 1.06 | 1.36 | 0.67 | 0.99 | 0.97 | 0.88 | 1.10 | 0.68 | 0.87 |
| 5.35 | 1.08 | 0.90 | 0.91 | 1.02 | 0.96 | 1.30 | 1.06 | 1.39 | 0.70 | 1.04 | 0.93 | 0.85 | 1.19 | 0.64 | 0.77 |
| 5.45 | 1.06 | 0.92 | 0.91 | 1.04 | 0.92 | 1.28 | 1.10 | 1.35 | 0.74 | 1.04 | 0.95 | 0.93 | 1.23 | 0.71 | 0.79 |
| 5.55 | 1.03 | 0.92 | 0.94 | 1.03 | 0.89 | 1.28 | 1.10 | 1.33 | 0.85 | 1.11 | 0.94 | 0.93 | 1.14 | 0.74 | 0.75 |
| 5.65 | 1.04 | 0.93 | 0.93 | 1.01 | 0.88 | 1.35 | 1.07 | 1.35 | 0.86 | 1.06 | 0.96 | 1.03 | 1.04 | 0.80 | 0.80 |
| 5.75 | 1.03 | 0.96 | 0.97 | 1.03 | 0.86 | 1.26 | 1.10 | 1.34 | 0.96 | 1.04 | 1.02 | 1.05 | 1.06 | 0.77 | 0.78 |
| 5.85 | 1.02 | 0.98 | 0.95 | 1.01 | 0.85 | 1.21 | 1.07 | 1.31 | 0.98 | 1.05 | 1.01 | 1.07 | 1.02 | 0.86 | 0.83 |
| 5.95 | 1.02 | 1.03 | 0.99 | 1.01 | 0.86 | 1.12 | 0.99 | 1.30 | 0.99 | 1.01 | 1.01 | 1.09 | 1.03 | 0.86 | 0.86 |

At 2250 K:

| r (Å) | O–O | O–Si | O–Cu | O–Se | O–Sr | Si–Si | Si–Cu | Si–Se | Si–Sr | Cu–Cu | Cu–Se | Cu–Sr | Se–Se | Se–Sr | Sr–Sr |
| --- | --- | --- | --- | --- | --- | --- | --- | --- | --- | --- | --- | --- | --- | --- | --- |
| 1.35 | 0 | 0.01 | 0 | 0 | 0 | 0 | 0 | 0 | 0 | 0 | 0 | 0 | 0 | 0 | 0 |
| 1.45 | 0 | 1.29 | 0 | 0.07 | 0 | 0 | 0 | 0 | 0 | 0 | 0 | 0 | 0 | 0 | 0 |
| 1.55 | 0 | 10.61 | 0.03 | 2.24 | 0 | 0 | 0 | 0 | 0 | 0 | 0 | 0 | 0 | 0 | 0 |
| 1.65 | 0 | 14.73 | 0.52 | 8.11 | 0 | 0 | 0 | 0 | 0 | 0 | 0 | 0 | 0 | 0 | 0 |
| 1.75 | 0 | 7.10 | 2.04 | 7.54 | 0 | 0 | 0 | 0 | 0 | 0 | 0 | 0 | 0 | 0 | 0 |
| 1.85 | 0 | 2.08 | 3.34 | 3.15 | 0 | 0 | 0 | 0 | 0 | 0 | 0.01 | 0 | 0 | 0 | 0 |
| 1.95 | 0 | 0.51 | 2.97 | 1.14 | 0.01 | 0 | 0 | 0 | 0 | 0.01 | 0.01 | 0 | 0 | 0 | 0 |
| 2.05 | 0 | 0.12 | 2.22 | 0.36 | 0.20 | 0 | 0 | 0 | 0 | 0.06 | 0.21 | 0 | 0 | 0 | 0 |
| 2.15 | 0.03 | 0.04 | 1.57 | 0.16 | 0.78 | 0 | 0.02 | 0 | 0 | 0.36 | 0.42 | 0 | 0 | 0 | 0 |
| 2.25 | 0.19 | 0.01 | 1.09 | 0.08 | 1.68 | 0 | 0.08 | 0 | 0 | 0.76 | 0.68 | 0 | 0 | 0 | 0 |
| 2.35 | 0.62 | 0.01 | 0.85 | 0.08 | 2.54 | 0.02 | 0.22 | 0 | 0 | 1.28 | 0.74 | 0.01 | 0.12 | 0 | 0 |
| 2.45 | 1.30 | 0.01 | 0.70 | 0.09 | 2.81 | 0.04 | 0.50 | 0 | 0 | 1.75 | 0.79 | 0.03 | 0.02 | 0 | 0 |
| 2.55 | 2.14 | 0.03 | 0.64 | 0.13 | 2.61 | 0.12 | 0.93 | 0.02 | 0.01 | 1.76 | 0.81 | 0.08 | 0.04 | 0 | 0 |
| 2.65 | 2.58 | 0.04 | 0.63 | 0.15 | 2.28 | 0.49 | 1.26 | 0.01 | 0.04 | 1.83 | 1.07 | 0.20 | 0.07 | 0.02 | 0 |
| 2.75 | 2.40 | 0.06 | 0.63 | 0.23 | 1.93 | 1.16 | 1.66 | 0.12 | 0.15 | 1.62 | 1.42 | 0.30 | 0.09 | 0.05 | 0 |
| 2.85 | 1.81 | 0.12 | 0.67 | 0.29 | 1.59 | 2.39 | 1.88 | 0.14 | 0.43 | 1.62 | 1.58 | 0.51 | 0.18 | 0.20 | 0 |
| 2.95 | 1.25 | 0.19 | 0.69 | 0.32 | 1.31 | 3.62 | 2.17 | 0.25 | 0.95 | 1.56 | 1.83 | 0.74 | 0.20 | 0.42 | 0.01 |
| 3.05 | 0.94 | 0.26 | 0.77 | 0.38 | 1.07 | 4.77 | 2.18 | 0.35 | 1.49 | 1.47 | 1.96 | 0.91 | 0.24 | 0.79 | 0.06 |
| 3.15 | 0.80 | 0.39 | 0.77 | 0.43 | 0.93 | 4.51 | 2.01 | 0.36 | 1.97 | 1.46 | 2.10 | 1.08 | 0.44 | 1.24 | 0.05 |
| 3.25 | 0.75 | 0.52 | 0.82 | 0.51 | 0.82 | 3.52 | 1.86 | 0.33 | 2.49 | 1.35 | 1.99 | 1.17 | 0.59 | 1.43 | 0.11 |
| 3.35 | 0.80 | 0.64 | 0.83 | 0.58 | 0.78 | 1.67 | 1.65 | 0.33 | 2.56 | 1.24 | 1.75 | 1.38 | 0.74 | 1.88 | 0.18 |
| 3.45 | 0.82 | 0.79 | 0.90 | 0.61 | 0.74 | 0.60 | 1.32 | 0.32 | 2.84 | 1.15 | 1.52 | 1.44 | 0.95 | 2.13 | 0.39 |
| 3.55 | 0.87 | 0.92 | 0.92 | 0.65 | 0.74 | 0.27 | 1.05 | 0.31 | 2.75 | 1.16 | 1.43 | 1.43 | 0.83 | 2.33 | 0.45 |
| 3.65 | 0.89 | 1.03 | 0.97 | 0.69 | 0.70 | 0.12 | 0.89 | 0.31 | 2.75 | 1.06 | 1.23 | 1.35 | 1.05 | 2.37 | 0.79 |
| 3.75 | 0.90 | 1.14 | 1.02 | 0.77 | 0.74 | 0.16 | 0.72 | 0.34 | 2.48 | 0.97 | 1.06 | 1.39 | 1.14 | 2.29 | 0.94 |
| 3.85 | 0.89 | 1.27 | 1.04 | 0.85 | 0.77 | 0.16 | 0.68 | 0.32 | 2.15 | 0.96 | 1.01 | 1.34 | 1.32 | 2.20 | 1.15 |
| 3.95 | 0.86 | 1.41 | 1.11 | 0.90 | 0.84 | 0.25 | 0.73 | 0.43 | 1.86 | 0.88 | 0.92 | 1.33 | 1.18 | 1.94 | 1.32 |
| 4.05 | 0.84 | 1.48 | 1.14 | 1.01 | 0.89 | 0.36 | 0.72 | 0.50 | 1.60 | 0.80 | 0.90 | 1.18 | 1.34 | 1.66 | 1.41 |
| 4.15 | 0.83 | 1.54 | 1.21 | 1.05 | 0.89 | 0.38 | 0.70 | 0.53 | 1.27 | 0.83 | 0.89 | 1.17 | 1.36 | 1.46 | 1.45 |
| 4.25 | 0.85 | 1.50 | 1.23 | 1.03 | 0.97 | 0.60 | 0.73 | 0.55 | 1.04 | 0.81 | 0.85 | 1.12 | 1.33 | 1.07 | 1.34 |
| 4.35 | 0.88 | 1.40 | 1.21 | 1.13 | 1.09 | 0.61 | 0.75 | 0.62 | 0.84 | 0.88 | 0.87 | 1.03 | 1.46 | 1.05 | 1.53 |
| 4.45 | 0.92 | 1.22 | 1.20 | 1.08 | 1.12 | 0.75 | 0.78 | 0.69 | 0.83 | 0.85 | 0.89 | 0.97 | 1.50 | 0.94 | 1.41 |
| 4.55 | 0.94 | 1.09 | 1.10 | 1.18 | 1.21 | 0.93 | 0.83 | 0.75 | 0.71 | 0.80 | 0.94 | 0.90 | 1.40 | 0.86 | 1.35 |
| 4.65 | 1.01 | 1.02 | 1.02 | 1.13 | 1.23 | 0.95 | 0.82 | 0.78 | 0.64 | 0.89 | 0.87 | 0.91 | 1.48 | 0.66 | 1.23 |
| 4.75 | 1.07 | 0.98 | 0.99 | 1.11 | 1.26 | 1.00 | 0.91 | 0.85 | 0.68 | 0.86 | 0.90 | 0.85 | 1.52 | 0.71 | 1.21 |
| 4.85 | 1.08 | 0.97 | 0.96 | 1.11 | 1.25 | 1.06 | 0.91 | 0.87 | 0.68 | 0.93 | 0.91 | 0.83 | 1.37 | 0.68 | 1.11 |
| 4.95 | 1.11 | 0.97 | 0.92 | 1.06 | 1.21 | 1.26 | 0.97 | 0.96 | 0.73 | 0.92 | 1.01 | 0.83 | 1.49 | 0.62 | 1.09 |
| 5.05 | 1.13 | 0.94 | 0.93 | 1.08 | 1.16 | 1.33 | 1.01 | 1.05 | 0.73 | 0.90 | 0.91 | 0.82 | 1.38 | 0.66 | 0.95 |
| 5.15 | 1.13 | 0.90 | 0.91 | 1.04 | 1.12 | 1.40 | 1.03 | 1.13 | 0.71 | 0.99 | 0.91 | 0.86 | 1.34 | 0.66 | 0.95 |
| 5.25 | 1.11 | 0.89 | 0.92 | 1.01 | 1.01 | 1.40 | 1.06 | 1.11 | 0.78 | 0.95 | 0.98 | 0.85 | 1.32 | 0.61 | 0.93 |
| 5.35 | 1.10 | 0.93 | 0.94 | 1.00 | 0.99 | 1.38 | 1.09 | 1.20 | 0.78 | 0.98 | 1.01 | 0.93 | 1.51 | 0.67 | 0.89 |
| 5.45 | 1.07 | 0.91 | 0.94 | 1.00 | 0.96 | 1.38 | 1.07 | 1.27 | 0.84 | 0.98 | 1.00 | 0.90 | 1.36 | 0.64 | 0.93 |
| 5.55 | 1.04 | 0.93 | 0.95 | 0.99 | 0.90 | 1.40 | 1.11 | 1.17 | 0.95 | 1.01 | 1.03 | 0.94 | 1.32 | 0.68 | 0.86 |
| 5.65 | 1.03 | 0.95 | 0.95 | 0.99 | 0.87 | 1.31 | 1.11 | 1.17 | 0.98 | 1.03 | 1.01 | 0.97 | 1.25 | 0.73 | 0.85 |
| 5.75 | 1.02 | 0.98 | 0.96 | 0.97 | 0.91 | 1.26 | 1.06 | 1.22 | 0.99 | 1.03 | 1.05 | 1.04 | 1.26 | 0.74 | 0.86 |
| 5.85 | 1.00 | 0.98 | 0.97 | 1.00 | 0.90 | 1.24 | 1.06 | 1.17 | 1.06 | 1.03 | 0.99 | 1.08 | 1.17 | 0.75 | 0.83 |
| 5.95 | 1.02 | 1.03 | 0.98 | 1.00 | 0.88 | 1.08 | 1.04 | 1.12 | 1.10 | 1.02 | 1.08 | 1.12 | 1.14 | 0.75 | 0.98 |

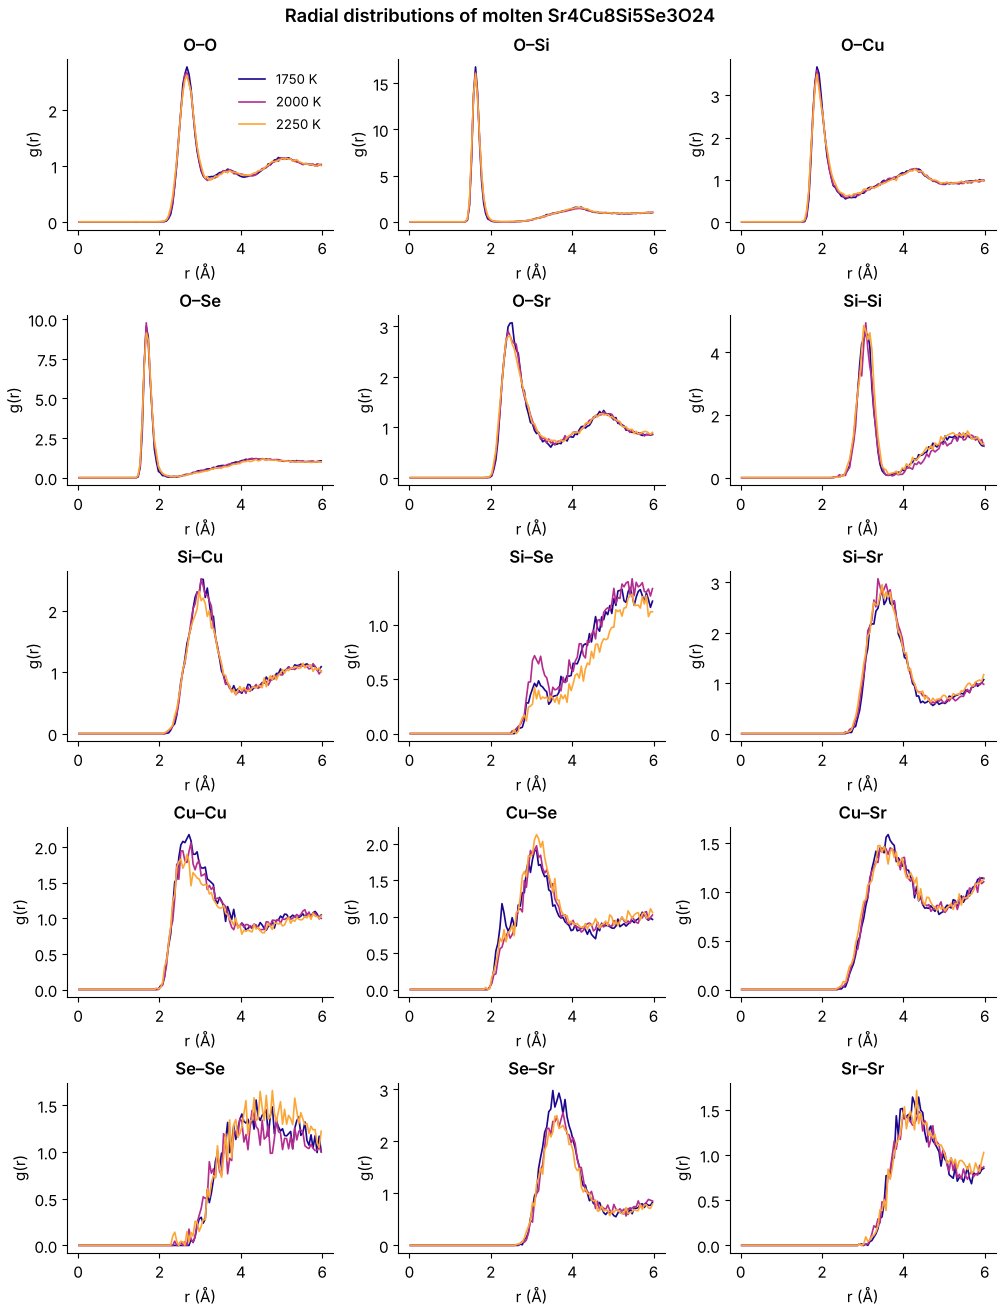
The radial distribution of each pair of elements in molten Sr4Cu8Si5Se3O24, at 1750, 2000 and 2250 K.

The number of neighbours is the integral of 4πr²ρ g(r) out to the minimum after the first peak, on the finer steps. A peak under 0.8 doesn't count, and a pair is left out unless g(r), smoothed, then falls to under 1 and under 0.6 of the peak within the range gathered.

| T (K) | Pair | Peak (Å) | Height | Minimum (Å) | Of the second round the first | Of the first round the second |
| --- | --- | --- | --- | --- | --- | --- |
| 1750 | O–O | 2.68 | 2.8 | 3.20 | 4.42 | 4.42 |
| 2000 | O–O | 2.68 | 2.7 | 3.25 | 4.41 | 4.41 |
| 2250 | O–O | 2.68 | 2.6 | 3.25 | 4.35 | 4.35 |
| 1750 | O–Si | 1.62 | 16.8 | 2.30 | 0.83 | 4.00 |
| 2000 | O–Si | 1.62 | 16.2 | 2.35 | 0.83 | 4.00 |
| 2250 | O–Si | 1.62 | 16.0 | 2.40 | 0.83 | 4.00 |
| 1750 | O–Cu | 1.88 | 3.7 | 2.65 | 0.94 | 2.81 |
| 2000 | O–Cu | 1.88 | 3.6 | 2.65 | 0.91 | 2.72 |
| 2250 | O–Cu | 1.88 | 3.5 | 2.70 | 0.94 | 2.81 |
| 1750 | O–Se | 1.68 | 9.5 | 2.30 | 0.34 | 2.71 |
| 2000 | O–Se | 1.68 | 9.8 | 2.40 | 0.35 | 2.80 |
| 2250 | O–Se | 1.68 | 9.1 | 2.35 | 0.34 | 2.75 |
| 1750 | O–Sr | 2.53 | 3.1 | 3.50 | 1.13 | 6.78 |
| 2000 | O–Sr | 2.43 | 2.9 | 3.60 | 1.16 | 6.99 |
| 2250 | O–Sr | 2.48 | 2.8 | 3.70 | 1.20 | 7.20 |
| 1750 | Si–Si | 3.08 | 4.6 | 3.65 | 1.73 | 1.73 |
| 2000 | Si–Si | 3.08 | 4.9 | 3.70 | 1.60 | 1.60 |
| 2250 | Si–Si | 3.03 | 4.9 | 3.70 | 1.85 | 1.85 |
| 1750 | Si–Cu | 3.08 | 2.5 | 4.05 | 3.29 | 2.06 |
| 2000 | Si–Cu | 3.03 | 2.5 | 3.95 | 3.01 | 1.88 |
| 2250 | Si–Cu | 2.98 | 2.3 | 3.90 | 2.75 | 1.72 |
| 1750 | Si–Sr | 3.48 | 2.9 | 4.80 | 2.96 | 3.70 |
| 2000 | Si–Sr | 3.38 | 3.1 | 4.75 | 3.04 | 3.80 |
| 2250 | Si–Sr | 3.48 | 3.0 | 4.75 | 2.93 | 3.66 |
| 1750 | Cu–Cu | 2.73 | 2.2 | 4.65 | 5.07 | 5.07 |
| 2000 | Cu–Cu | 2.78 | 2.1 | 4.50 | 4.35 | 4.35 |
| 2250 | Cu–Cu | 2.68 | 1.9 | 4.55 | 4.15 | 4.15 |
| 1750 | Cu–Se | 3.12 | 1.9 | 4.55 | 1.62 | 4.33 |
| 2000 | Cu–Se | 3.12 | 2.0 | 4.25 | 1.36 | 3.62 |
| 2250 | Cu–Se | 3.12 | 2.1 | 4.30 | 1.45 | 3.87 |
| 1750 | Cu–Sr | 3.62 | 1.6 | 4.90 | 2.44 | 4.88 |
| 2000 | Cu–Sr | 3.53 | 1.5 | 5.05 | 2.56 | 5.12 |
| 2250 | Cu–Sr | 3.43 | 1.5 | 5.05 | 2.54 | 5.09 |
| 1750 | Se–Sr | 3.53 | 3.0 | 5.10 | 3.53 | 2.65 |
| 2000 | Se–Sr | 3.78 | 2.6 | 5.35 | 3.56 | 2.67 |
| 2250 | Se–Sr | 3.62 | 2.5 | 4.95 | 2.83 | 2.12 |
| 1750 | Sr–Sr | 4.23 | 1.6 | 5.45 | 3.14 | 3.14 |
| 2000 | Sr–Sr | 4.03 | 1.4 | 5.60 | 3.27 | 3.27 |
| 2250 | Sr–Sr | 4.33 | 1.7 | 5.70 | 3.48 | 3.48 |

### Diffusion

The mean squared displacement of O, in Å²:

| Time (ps) | 1750 K | 2000 K | 2250 K |
| --- | --- | --- | --- |
| 0.1 | 0.52 | 0.61 | 0.71 |
| 0.2 | 0.90 | 1.07 | 1.29 |
| 0.3 | 1.17 | 1.42 | 1.74 |
| 0.4 | 1.39 | 1.70 | 2.12 |
| 0.7 | 1.89 | 2.35 | 3.01 |
| 1.2 | 2.55 | 3.15 | 4.16 |
| 1.9 | 3.31 | 4.07 | 5.45 |
| 3.1 | 4.47 | 5.44 | 7.29 |
| 5.0 | 6.08 | 7.27 | 9.80 |
| 7.5 | 7.94 | 9.26 | 12.60 |
| 10.0 | 9.54 | 10.92 | 15.41 |
| 12.5 | 11.27 | 12.57 | 18.00 |
| 15.0 | 12.97 | 14.18 | 20.90 |
| 17.5 | 14.70 | 15.68 | 23.84 |
| 20.0 | 16.13 | 16.55 | 26.41 |

The mean squared displacement of Si, in Å²:

| Time (ps) | 1750 K | 2000 K | 2250 K |
| --- | --- | --- | --- |
| 0.1 | 0.20 | 0.23 | 0.27 |
| 0.2 | 0.36 | 0.42 | 0.49 |
| 0.3 | 0.47 | 0.56 | 0.66 |
| 0.4 | 0.56 | 0.68 | 0.80 |
| 0.7 | 0.74 | 0.94 | 1.14 |
| 1.2 | 0.98 | 1.25 | 1.56 |
| 1.9 | 1.27 | 1.62 | 2.03 |
| 3.1 | 1.75 | 2.26 | 2.79 |
| 5.0 | 2.49 | 3.17 | 3.90 |
| 7.5 | 3.39 | 4.23 | 5.15 |
| 10.0 | 4.17 | 5.14 | 6.64 |
| 12.5 | 5.11 | 5.94 | 8.01 |
| 15.0 | 6.02 | 6.73 | 9.76 |
| 17.5 | 6.77 | 7.63 | 11.25 |
| 20.0 | 7.45 | 7.52 | 12.98 |

The mean squared displacement of Cu, in Å²:

| Time (ps) | 1750 K | 2000 K | 2250 K |
| --- | --- | --- | --- |
| 0.1 | 0.46 | 0.52 | 0.60 |
| 0.2 | 1.07 | 1.26 | 1.50 |
| 0.3 | 1.53 | 1.84 | 2.26 |
| 0.4 | 1.89 | 2.33 | 2.93 |
| 0.7 | 2.78 | 3.59 | 4.68 |
| 1.2 | 4.11 | 5.40 | 7.27 |
| 1.9 | 5.86 | 7.80 | 10.72 |
| 3.1 | 8.76 | 11.88 | 16.53 |
| 5.0 | 13.37 | 18.04 | 25.80 |
| 7.5 | 19.72 | 26.07 | 37.71 |
| 10.0 | 25.84 | 34.42 | 49.48 |
| 12.5 | 31.83 | 42.73 | 60.69 |
| 15.0 | 37.87 | 51.77 | 71.59 |
| 17.5 | 43.39 | 60.15 | 82.42 |
| 20.0 | 48.58 | 69.53 | 92.07 |

The mean squared displacement of Se, in Å²:

| Time (ps) | 1750 K | 2000 K | 2250 K |
| --- | --- | --- | --- |
| 0.1 | 0.28 | 0.32 | 0.37 |
| 0.2 | 0.64 | 0.75 | 0.91 |
| 0.3 | 0.91 | 1.08 | 1.37 |
| 0.4 | 1.10 | 1.34 | 1.75 |
| 0.7 | 1.52 | 1.87 | 2.62 |
| 1.2 | 2.08 | 2.57 | 3.81 |
| 1.9 | 2.79 | 3.41 | 5.31 |
| 3.1 | 3.94 | 4.75 | 7.57 |
| 5.0 | 5.65 | 6.78 | 10.79 |
| 7.5 | 7.95 | 9.33 | 14.78 |
| 10.0 | 10.13 | 11.36 | 18.88 |
| 12.5 | 12.16 | 13.82 | 23.11 |
| 15.0 | 14.41 | 16.42 | 27.93 |
| 17.5 | 17.30 | 19.04 | 32.93 |
| 20.0 | 20.04 | 20.66 | 37.08 |

The mean squared displacement of Sr, in Å²:

| Time (ps) | 1750 K | 2000 K | 2250 K |
| --- | --- | --- | --- |
| 0.1 | 0.34 | 0.38 | 0.44 |
| 0.2 | 0.71 | 0.84 | 0.99 |
| 0.3 | 0.95 | 1.14 | 1.41 |
| 0.4 | 1.14 | 1.39 | 1.77 |
| 0.7 | 1.58 | 2.01 | 2.68 |
| 1.2 | 2.22 | 2.86 | 3.98 |
| 1.9 | 2.99 | 3.99 | 5.66 |
| 3.1 | 4.29 | 5.87 | 8.52 |
| 5.0 | 6.42 | 8.64 | 13.11 |
| 7.5 | 9.15 | 12.49 | 19.85 |
| 10.0 | 11.72 | 16.14 | 26.35 |
| 12.5 | 14.69 | 20.27 | 32.49 |
| 15.0 | 16.75 | 23.93 | 39.26 |
| 17.5 | 19.05 | 28.58 | 46.42 |
| 20.0 | 20.89 | 30.96 | 53.30 |

D is a sixth of the slope between a tenth and four tenths of the run, with an error from resampling the atoms. The table has it in 10⁻⁵ cm²/s, which is a tenth of an Å²/ps.

| Element | 1750 K | 2000 K | 2250 K |
| --- | --- | --- | --- |
| O | 1.12 ± 0.09 | 1.05 ± 0.06 | 1.85 ± 0.11 |
| Si | 0.56 ± 0.07 | 0.51 ± 0.05 | 1.01 ± 0.13 |
| Cu | 3.93 ± 0.36 | 5.71 ± 0.54 | 7.39 ± 0.71 |
| Se | 1.57 ± 0.29 | 1.57 ± 0.27 | 2.96 ± 0.35 |
| Sr | 1.62 ± 0.18 | 2.55 ± 0.29 | 4.44 ± 0.67 |

### Ionic conductivity

If the ions moved independently with their nominal charges, σ would be Σ N q² D / (V kT), which is 16.02 S/cm when q is in e, D in Å²/ps, V in Å³ and kT in eV. At 1750 K that is 16.02 × (192 × 2² × 0.1122 + 40 × 4² × 0.0559 + 64 × 1² × 0.3928 + 24 × 4² × 0.1575 + 32 × 2² × 0.1625)/(5664 × 0.1508) = 4.28 S/cm. Ions that are bound in a complex move together and carry less. So the second value uses the growth of the squared total dipole, Σ q r, between 1 and 3 ps, in the place of 6 t Σ N q² D. Its error is from five blocks.

| T (K) | Independent (S/cm) | Dipole's growth over 6 t V (e²/Å ps) | Together (S/cm) |
| --- | --- | --- | --- |
| 1750 | 4.28 ± 0.26 | 3.16e-2 ± 6.20e-3 | 3.36 ± 0.66 |
| 2000 | 3.85 ± 0.21 | 2.09e-2 ± 8.48e-3 | 1.94 ± 0.79 |
| 2250 | 5.83 ± 0.28 | 3.23e-2 ± 7.90e-3 | 2.67 ± 0.65 |

### Viscosity

The viscosity is V/kT times the integral of a shear stress's correlation with itself. Five independent shear stresses were followed, each in two halves of the run, and the error is the standard error of those ten. The table has the integral in mPa s against its upper limit.

| Limit (ps) | 1750 K | 2000 K | 2250 K |
| --- | --- | --- | --- |
| 0.2 | 2.76 ± 0.12 | 2.17 ± 0.12 | 2.02 ± 0.09 |
| 0.4 | 3.95 ± 0.19 | 2.88 ± 0.24 | 2.54 ± 0.11 |
| 0.6 | 4.91 ± 0.27 | 3.53 ± 0.35 | 2.85 ± 0.18 |
| 0.8 | 5.64 ± 0.35 | 3.97 ± 0.37 | 3.05 ± 0.24 |
| 1.0 | 6.08 ± 0.42 | 4.35 ± 0.45 | 3.29 ± 0.27 |
| 1.2 | 6.48 ± 0.50 | 4.71 ± 0.50 | 3.34 ± 0.28 |
| 1.4 | 6.84 ± 0.53 | 4.95 ± 0.56 | 3.51 ± 0.30 |
| 1.6 | 6.87 ± 0.56 | 5.18 ± 0.66 | 3.81 ± 0.35 |
| 1.8 | 7.00 ± 0.59 | 5.44 ± 0.74 | 4.01 ± 0.41 |
| 2.0 | 7.18 ± 0.60 | 5.49 ± 0.82 | 4.08 ± 0.51 |
| 2.2 | 7.40 ± 0.60 | 5.65 ± 0.95 | 4.17 ± 0.60 |
| 2.4 | 7.52 ± 0.66 | 5.87 ± 1.03 | 4.35 ± 0.67 |
| 2.6 | 7.69 ± 0.72 | 6.09 ± 1.14 | 4.41 ± 0.73 |
| 2.8 | 7.67 ± 0.70 | 6.15 ± 1.24 | 4.43 ± 0.77 |
| 3.0 | 7.66 ± 0.71 | 6.26 ± 1.31 | 4.45 ± 0.82 |
| 3.2 | 7.71 ± 0.72 | 6.35 ± 1.39 | 4.60 ± 0.84 |
| 3.4 | 7.68 ± 0.72 | 6.41 ± 1.47 | 4.67 ± 0.85 |
| 3.6 | 7.65 ± 0.72 | 6.53 ± 1.48 | 4.74 ± 0.90 |
| 3.8 | 7.64 ± 0.73 | 6.49 ± 1.54 | 4.76 ± 0.89 |
| 4.0 | 7.57 ± 0.79 | 6.51 ± 1.61 | 4.86 ± 0.88 |

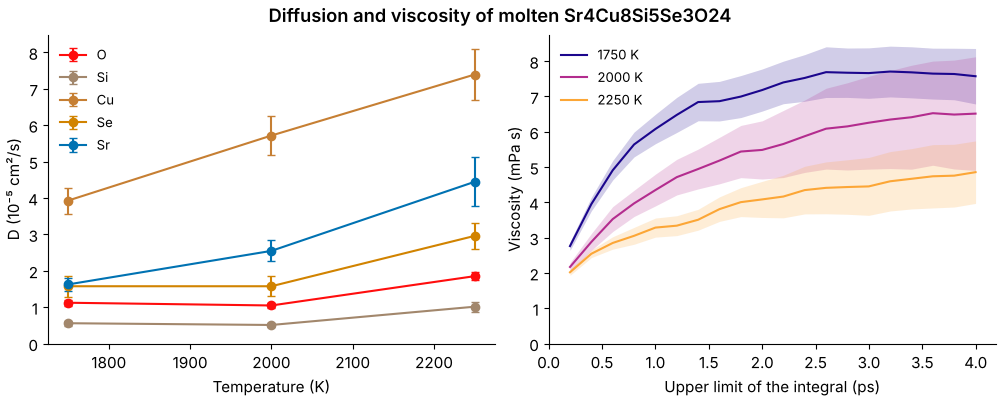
Each element's diffusion coefficient in molten Sr4Cu8Si5Se3O24 against temperature (left), and the Green–Kubo integral of its shear stress with its standard error (right). Its noise grows with the limit, so a viscosity is read from the first stretch that rises by under 15%, if there is one, and leaves out any later drift.

Noise grows with the limit, so the value taken is the mean over the first stretch, from 0.6, 1, 1.4 or 2 ps to twice that, in which the integral rises by under 15%. Half that stretch's change is added to its error in quadrature. Failing such a stretch the last is used, and gives only a lower limit if the rise is larger than the error. At 1750 K it is 7.27 ± 0.75 mPa s, from 1.4 to 2.8 ps. At 2000 K it is 6.16 ± 1.37 mPa s, from 2 to 4 ps. At 2250 K it is 4.50 ± 0.86 mPa s, from 2 to 4 ps.

## Surface energies, cleavage and equilibrium shape of Sr₄Cu₈Si₅Se₃O₂₄, polymorph S11

### Set-up

The slabs are cut from polymorph S11, as DFT relaxed it. Miller indices refer to the conventional P1 cell with a = 7.163, b = 7.790 and c = 11.801 Å, α = 73.5°, β = 90.0° and γ = 73.6°.

A face's energy γ is what it costs to make a unit of its area, found from a slab with two faces: γ = (E_slab − N e_crystal)/2A, where the slab has N atoms and A is the area of one side. It sets which faces a crystal shows, where it cleaves, and how much small particles or thin films pay for their surface.

The many faces and cuts are ranked first in PET-MAD, an open machine-learned potential trained on r²SCAN, with the D3 dispersion correction added. The faces tried are the lattice's densest planes and those whose planes of atoms lie furthest apart. Each is cut between every two planes of atoms, through a plane whose atoms can be shared between the two sides, and along the path that breaks the weakest bonds, which needn't be flat. Every slab has the crystal's own composition. The lowest cuts are relaxed with their middle held, first in their own symmetry and then after a random shake of 0.1 Å.

### The ranking in PET-MAD

| Face | Spacing of lattice planes (Å) | Widest empty space between planes of atoms (Å) | Faces of its kind, with their opposites |
| --- | --- | --- | --- |
| (001) | 11.27 | 0.91 | 2 |
| (010) | 7.13 | 0.46 | 2 |
| (011) | 7.05 | 0.73 | 2 |
| (100) | 6.84 | 1.05 | 2 |
| (1 0 −1) | 6.09 | 0.42 | 2 |
| (110) | 5.88 | 0.47 | 2 |
| (101) | 5.63 | 0.45 | 2 |
| (111) | 5.62 | 0.50 | 2 |
| (0 1 −1) | 5.35 | 0.58 | 2 |
| (012) | 5.24 | 0.42 | 2 |
| (1 0 −3) | 3.42 | 0.55 | 2 |

For the cuts that were relaxed the program returned the following, with energies in J/m². Each relaxation has at most 90 steps, and a shake is kept only if it gains over 0.02 J/m² and 4%. A result is rejected if an atom moves over 3 Å, atoms come too close, the slab swells by 2.4 Å or its surface energy falls below −0.03 J/m², which may also drop a real reconstruction. Broken bonds are counted for one surface cell, whose area is given. A bond's cutoff is put in the widest gap among that pair's distances in the crystal, between 1.15 and 1.4 times the shortest, which gives 2.19 Å for Cu–O, 3.11 Å for Sr–O, 2.17 Å for Se–O and 2.01 Å for Si–O.

| Face | Atoms | Area (Å²) | Like sides | Broken bonds | Largest move (Å) | As cut | Relaxed | Shaken |
| --- | --- | --- | --- | --- | --- | --- | --- | --- |
| (100) | 88 | 88.1 | no | 2 Cu–O, 6 Sr–O | 1.78 | 0.903 | 0.591 | 0.591 |
| (1 0 −1) | 88 | 99.0 | no | 9 Sr–O, 3 Cu–O | 1.39 | 1.215 | 0.702 | 0.702 |
| (100) | 176 | 176.3 | no | 17 Sr–O, 3 Cu–O, 2 Se–O | 2.17 | 1.316 | 0.743 | 0.741 |
| (100) | 88 | 88.1 | no | 2 Cu–O, 10 Sr–O | 1.98 | 1.418 | 0.773 | 0.773 |
| (001) | 88 | 107.0 | no | 11 Sr–O, 6 Cu–O | 2.15 | 1.597 | 0.802 | 0.796 |
| (110) | 88 | 102.5 | no | 8 Sr–O, 1 Cu–O, 1 Si–O | 1.68 | 1.163 | 0.806 | 0.806 |
| (100) | 176 | 176.3 | no | 2 Cu–O, 3 Se–O, 14 Sr–O | 2.18 | 1.286 | 0.809 | 0.808 |
| (111) | 88 | 107.3 | no | 10 Sr–O, 1 Si–O, 2 Cu–O | 1.48 | 1.260 | 0.814 | 0.814 |
| (001) | 44 | 53.5 | no | 8 Sr–O, 1 Cu–O | 0.84 | 1.044 | 0.822 | 0.822 |
| (1 0 −1) | 88 | 99.0 | no | 9 Sr–O, 3 Cu–O | 1.47 | 1.217 | 0.852 | 0.852 |
| (100) | 176 | 176.3 | no | 2 Cu–O, 3 Se–O, 14 Sr–O | 2.34 | 1.309 | 0.874 (cut to 40 steps, as more were rejected) | rejected |
| (010) | 88 | 84.5 | no | 1 Se–O, 4 Cu–O, 4 Sr–O, 1 Si–O | 2.04 | 1.711 | 0.938 | 0.938 |
| (001) | 88 | 107.0 | no | 11 Sr–O, 5 Cu–O, 2 Se–O | 1.94 | 1.688 | 0.947 | 0.923 |
| (001) | 88 | 107.0 | no | 2 Se–O, 10 Sr–O, 5 Cu–O | 2.14 | 1.606 | 0.950 | 0.947 |
| (011) | 176 | 171.2 | no | 2 Si–O, 5 Cu–O, 13 Sr–O, 3 Se–O | 2.60 | 1.704 | 0.956 | 0.955 |
| (100) | 88 | 88.1 | no | 1 Cu–O, 1 Se–O, 7 Sr–O | 1.91 | 1.262 | 0.957 | 0.957 |
| (1 0 −1) | 88 | 99.0 | no | 6 Sr–O, 2 Se–O, 1 Si–O | 1.71 | 1.558 | 0.977 | 0.962 |
| (010) | 88 | 84.5 | no | 2 Si–O, 2 Cu–O, 5 Sr–O | 1.39 | 1.746 | 0.980 | 0.980 |
| (001) | 44 | 53.5 | no | 5 Sr–O, 3 Cu–O | 1.57 | 1.574 | 0.996 | 0.996 |
| (012) | 88 | 115.0 | no | 2 Cu–O, 1 Si–O, 7 Sr–O, 2 Se–O | 1.73 | 1.776 | 0.997 | 0.967 |
| (101) | 88 | 107.0 | no | 3 Cu–O, 6 Sr–O, 2 Si–O | 1.44 | 1.832 | 1.026 | 1.019 |
| (011) | 176 | 171.2 | no | 12 Sr–O, 4 Cu–O, 2 Se–O, 2 Si–O | 1.69 | 1.843 | 1.029 | 1.029 |
| (010) | 88 | 84.5 | no | 5 Sr–O, 3 Cu–O, 1 Se–O, 1 Si–O | 2.18 | 1.790 | 1.032 | 1.031 |
| (1 0 −1) | 88 | 99.0 | no | 1 Se–O, 7 Sr–O, 1 Cu–O, 1 Si–O | 1.65 | 1.605 | 1.032 | 1.032 |
| (011) | 88 | 85.6 | no | 1 Si–O, 3 Cu–O, 7 Sr–O, 1 Se–O | 1.97 | 1.770 | 1.038 | 1.025 |
| (110) | 88 | 102.5 | no | 10 Sr–O, 1 Cu–O, 1 Si–O | 1.72 | 1.406 | 1.044 | 1.044 |
| (1 0 −1) | 176 | 198.0 | no | 2 Cu–O, 2 Se–O, 14 Sr–O, 2 Si–O | 1.97 | 1.619 | 1.069 | 1.068 |
| (012) | 176 | 230.1 | no | 16 Sr–O, 4 Cu–O, 2 Si–O, 4 Se–O | 2.15 | 1.758 | 1.079 | 1.079 |
| (010) | 88 | 84.5 | no | 2 Si–O, 2 Cu–O, 5 Sr–O | 2.01 | 1.702 | 1.092 | 1.067 |
| (010) | 88 | 84.5 | no | 9 Sr–O, 1 Cu–O, 1 Si–O | 1.48 | 1.632 | 1.100 | 1.100 |
| (011) | 88 | 85.6 | no | 2 Si–O, 6 Sr–O, 1 Cu–O | 1.50 | 1.668 | 1.100 | 1.100 |
| (111) | 88 | 107.3 | no | 11 Sr–O, 2 Cu–O, 2 Si–O | 1.70 | 1.712 | 1.125 | 1.125 |
| (012) | 88 | 115.0 | no | 9 Sr–O, 2 Cu–O, 1 Si–O, 2 Se–O | 1.77 | 1.758 | 1.129 | 1.129 |
| (1 0 −3) | 132 | 176.3 | no | 2 Cu–O, 11 Sr–O, 3 Si–O, 2 Se–O | 1.88 | 1.710 | 1.135 | 1.135 |
| (111) | 88 | 107.3 | no | 9 Sr–O, 2 Si–O, 2 Cu–O | 1.89 | 1.605 | 1.137 | 1.136 |
| (1 0 −1) | 88 | 99.0 | no | 1 Cu–O, 1 Se–O, 7 Sr–O, 1 Si–O | 1.96 | 1.636 | 1.149 | 1.149 |
| (101) | 88 | 107.0 | no | 12 Sr–O, 1 Cu–O, 2 Si–O | 1.91 | 1.726 | 1.156 | 1.156 |
| (110) | 176 | 205.1 | no | 2 Cu–O, 12 Sr–O, 4 Si–O | 2.82 | 1.782 | 1.247 | 1.166 |
| (111) | 176 | 214.6 | no | 4 Cu–O, 6 Si–O, 12 Sr–O | 1.91 | 1.949 | 1.184 | 1.178 |
| (0 1 −1) | 88 | 112.7 | no | 2 Se–O, 2 Cu–O, 8 Sr–O, 2 Si–O | 1.66 | 1.979 | 1.191 | 1.191 |
| (110) | 88 | 102.5 | no | 6 Sr–O, 2 Si–O, 1 Cu–O | 2.63 | 1.808 | 1.201 | 1.197 |
| (110) | 88 | 102.5 | no | 1 Cu–O, 6 Sr–O, 2 Si–O | 2.56 | 1.755 | 1.220 | 1.204 |
| (111) | 88 | 107.3 | no | 2 Cu–O, 3 Si–O, 6 Sr–O | 1.38 | 1.914 | 1.243 | 1.243 |
| (101) | 176 | 214.1 | no | 4 Si–O, 2 Cu–O, 24 Sr–O | 2.41 | 1.777 | 1.252 | 1.248 |
| (012) | 88 | 115.0 | no | 6 Sr–O, 2 Si–O, 2 Cu–O, 1 Se–O | 1.85 | 1.725 | 1.259 | 1.258 |
| (1 0 −3) | 132 | 176.3 | no | 4 Cu–O, 4 Si–O, 9 Sr–O, 3 Se–O | 1.66 | 2.037 | 1.267 | 1.224 |
| (101) | 176 | 214.1 | no | 4 Si–O, 2 Cu–O, 24 Sr–O | 1.96 | 1.777 | 1.267 | 1.267 |
| (012) | 88 | 115.0 | no | 3 Cu–O, 1 Si–O, 11 Sr–O | 1.59 | 1.749 | 1.270 | 1.270 |
| (110) | 176 | 205.1 | no | 6 Si–O, 2 Cu–O, 12 Sr–O | 1.92 | 1.962 | 1.285 | rejected |
| (010) | 88 | 84.5 | no | 9 Sr–O, 1 Cu–O, 1 Si–O | 1.93 | 1.705 | 1.288 (cut to 40 steps, as more were rejected) | rejected |
| (0 1 −1) | 176 | 225.3 | no | 8 Sr–O, 4 Si–O, 12 Cu–O | 1.34 | 1.988 | 1.296 | 1.296 |
| (001) | 44 | 53.5 | no | 1 Cu–O, 6 Sr–O | 1.33 | 1.789 | 1.323 | 1.323 |
| (101) | 88 | 107.0 | no | 18 Sr–O, 3 Cu–O | 1.49 | 1.789 | 1.369 | 1.369 |
| (101) | 88 | 107.0 | no | 3 Cu–O, 12 Sr–O | 0.81 | 1.660 | 1.378 | 1.378 |
| (011) | 88 | 85.6 | no | 10 Sr–O, 2 Cu–O, 1 Si–O | 1.85 | 1.823 | 1.426 (cut to 40 steps, as more were rejected) | rejected |
| (0 1 −1) | 88 | 112.7 | no | 15 Sr–O, 2 Cu–O, 1 Si–O | 1.09 | 1.745 | 1.427 | 1.427 |
| (0 1 −1) | 88 | 112.7 | no | 7 Sr–O, 3 Si–O, 2 Cu–O | 1.57 | 1.898 | 1.480 | 1.480 |
| (0 1 −1) | 88 | 112.7 | no | 10 Sr–O, 2 Cu–O, 2 Si–O | 1.46 | 1.921 | 1.555 | 1.555 |
| (011) | 88 | 85.6 | no | 1 Si–O, 10 Sr–O, 2 Cu–O | 1.46 | 2.076 | 1.588 | 1.588 |

A face's best cut is its lowest, though a tie within 5% goes to one with like sides, and then to the one with fewest atoms. The whole ranking took 39 minutes on a machine with 16 CPU cores.

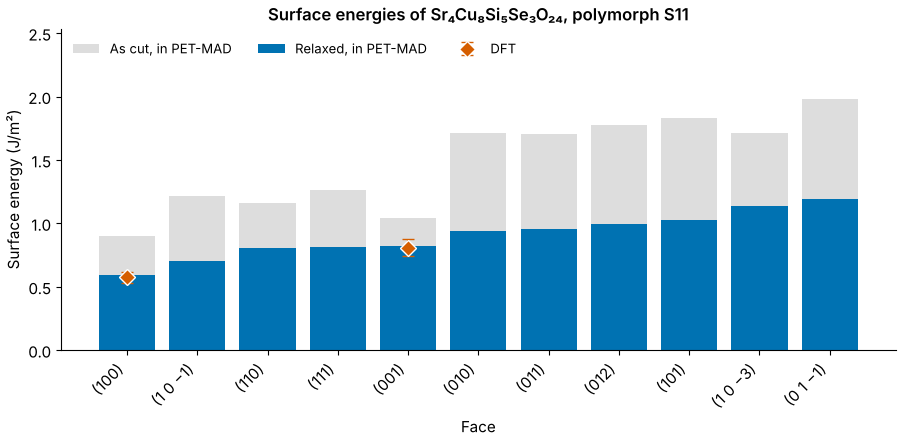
The energy of each face's best cut, before and after relaxing in PET-MAD, and in DFT for the faces that were run there, with their numerical errors where those are larger than the markers.

### The equilibrium shape

By Wulff's construction, the shape of least surface energy for its volume has each face at a distance from the centre in proportion to its γ. A face whose plane lies outside the others' doesn't appear. Where a slab's sides differ, both get their mean energy.

| Face | γ (J/m²) | Share of the area |
| --- | --- | --- |
| (100) | 0.591 | 26% |
| (1 0 −1) | 0.702 | 12% |
| (110) | 0.806 | 11% |
| (111) | 0.814 | 10% |
| (001) | 0.822 | 20% |
| (010) | 0.938 | 11% |
| (011) | 0.956 | 7% |
| (012) | 0.997 | 3% |
| (101) | 1.026 | none |
| (1 0 −3) | 1.135 | none |
| (0 1 −1) | 1.191 | none |

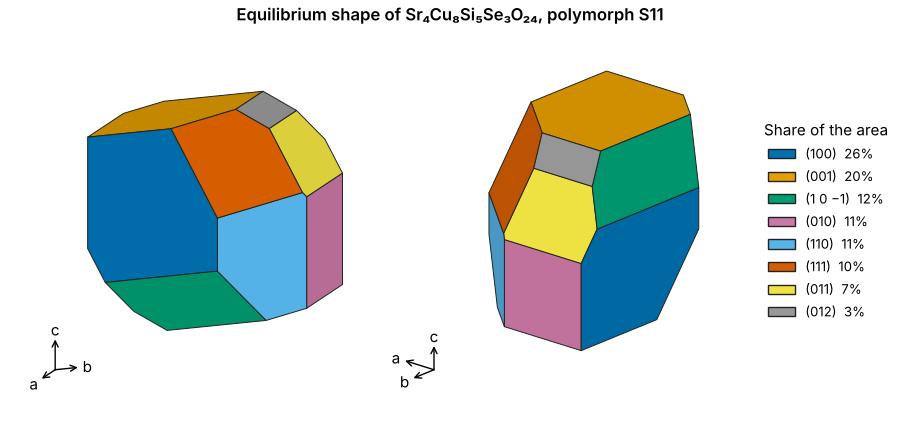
The equilibrium shape by Wulff's construction from PET-MAD's surface energies, seen from two directions. Faces that symmetry makes equal share a colour with their opposites, and the arrows are the cell's edges.

The mean over the area is Σ share × γ = 0.771 J/m², and the faces' spread about it is 17% of that. With the distances in units of γ, the shape has an area of 10.79 and a volume of 2.773, so its shape factor A/V^(2/3) is 5.47, against (36π)^(1/3) = 4.84 for a sphere. The crystal has 13.71 Å³ an atom, so a particle whose volume is that of a cube of side L has a surface energy per atom of 48.13 meV/Å² × 5.47 × 13.71 Å³/L, which is 72 meV for 5 nm, 18 meV for 20 nm and 4 meV for 100 nm.

### Slabs in DFT

The faces (100) and (001) are calculated in r²SCAN+rVV10, in VASP with a 600 eV cutoff. Each run starts from PET-MAD's slab. After each DFT point, the next geometry is the least of PET-MAD's energy with its slope corrected to DFT's forces, within 0.2 Å.

#### The (100) face

The slab has 88 atoms in 2 repeats of the crystal, and as cut is 14.0 Å thick between its outermost atoms, with 15.4 Å of vacuum. Its surface cell is 7.790 by 11.801 Å at 73.5°, with an area of 88.13 Å², and its k-mesh is 3×2×1. The cut breaks 2 Cu–O bonds and 6 Sr–O bonds in each surface cell. For speed the projectors are applied in real space, here and in the crystal's run. Its two sides differ, so a dipole correction is applied, and the energy is the mean of the two. The 31 atoms nearest the middle are held.

The crystal itself is calculated first, in a cell with the same surface vectors and a 3×2×3 mesh, so that errors of the mesh cancel. VASP printed:

```
  FREE ENERGIE OF THE ION-ELECTRON SYSTEM (eV)
  ---------------------------------------------------
  free  energy   TOTEN  =      -473.13018904 eV

  energy  without entropy=     -473.13018904  energy(sigma->0) =     -473.13018904

 POSITION                                       TOTAL-FORCE (eV/Angst)
 -----------------------------------------------------------------------------------
      9.20609      8.49240      5.53099         0.010449     -0.006972     -0.003986
      6.68855      9.32116      4.96122         0.004365      0.004698     -0.000634
      6.26683      5.02567      4.61322        -0.008400      0.011723      0.008096
      6.71273      5.46940      2.03862        -0.000372     -0.007325      0.003644
      7.65218      7.09872      3.92419        -0.007293     -0.000902     -0.005826
      5.03305      7.02636      3.38968         0.003727     -0.001501      0.001675
      7.48035      2.72651      1.59421        -0.006384     -0.009525     -0.017995
      5.30750      2.67454      3.19127        -0.001897     -0.011096     -0.002360
      8.64222      7.57053      0.95237         0.006701      0.003161      0.003180
      9.79119      9.91469      0.80928        -0.004078     -0.005192      0.000354
      6.76275      0.63020      2.97430         0.023669      0.009923      0.023970
      8.48525      9.37185      3.07501        -0.000876     -0.008126     -0.004037
      9.61903      3.92187      3.51089        -0.028005      0.005224      0.005734
      9.07743      3.62132      6.12714        -0.013682     -0.004320      0.000979
     12.08839     10.18770      4.41273         0.009855     -0.004949     -0.000794
      2.95863      0.29772      3.51008         0.003691     -0.001761      0.006366
      3.31361      5.07337      5.33959         0.040759     -0.005264      0.009337
      2.54431      0.13219      6.20959        -0.002485     -0.003302     -0.003766
      4.99236      8.48489      1.10000        -0.003175     -0.005293     -0.004057
     10.66891      8.12968      2.62252        -0.002050     -0.001488      0.002170
      3.17155      0.47974      0.52519        -0.001083      0.012644      0.003702
      6.73407      1.56212      6.04229         0.000447      0.003481      0.003749
      3.71918      6.03638      1.27265        -0.003683     -0.004515      0.000835
      2.73705      3.10495      0.58522        -0.002411      0.001196      0.012786
      4.22217      7.40432      2.00181        -0.005994     -0.003124      0.009797
      6.43901      6.13598      3.44433         0.012439      0.002448     -0.005332
      8.04583      8.57990      4.46100        -0.009019      0.003865     -0.009059
      9.34540      8.72929      1.83260         0.005138     -0.004024     -0.002232
      5.80088     10.68634      4.77888        -0.004147     -0.006431     -0.005150
      5.98413      5.45415      6.31761         0.006973      0.003793      0.004772
      6.80599      8.13999      0.69473         0.001367     -0.005767      0.003515
      7.62942      0.15876      5.21231        -0.008625      0.008704     -0.000517
      4.83208      0.32905      3.03357        -0.009154      0.001320      0.002137
      9.64191      1.83987      6.11593         0.006304     -0.007090      0.001161
      2.55510      2.15425      3.63690        -0.001263      0.001938     -0.002947
      4.49552      3.85041      4.43198        -0.009400     -0.007886     -0.003871
      8.19560     10.92639      0.56101        -0.002974      0.006340      0.006419
      7.04751      2.31971      3.18902        -0.013119      0.026601     -0.025820
      9.42994      4.82937      4.95207         0.011285      0.014238     -0.005847
      5.03901      1.24621      6.31856         0.012825     -0.006423     -0.025114
     11.49936      7.96688      5.39620        -0.008730      0.007168      0.007381
      5.19042      3.87186      1.00995         0.004859     -0.001953      0.001416
      8.95099      5.00140      1.18370        -0.003417     -0.001234      0.007581
      4.31338     10.88321      1.56036        -0.003132     -0.003003     -0.001413
 -----------------------------------------------------------------------------------
    total drift:                                0.009444      0.032484     -0.056872
```

Its 44 atoms have −473.1302 eV, or −10.75296 eV each, and its largest force is 0.042 eV/Å. Those leftover forces are taken off the slab's, and the work that they do is added back to its energy, so that only the face moves the atoms.

The slab's point 1:

```
       N       E                     dE             d eps       ncg     rms          rms(c)
DAV:   1    -0.940321578546E+03   -0.94032E+03   -0.18333E+01  4336   0.171E+01    0.218E+01
DAV:   2    -0.939968283537E+03    0.35330E+00   -0.27771E+00  4248   0.905E+00    0.163E+01
DAV:   3    -0.939952001816E+03    0.16282E-01   -0.64389E-01  4960   0.260E+00    0.101E+01
DAV:   4    -0.939932818891E+03    0.19183E-01   -0.28870E-01  5280   0.306E+00    0.119E+00
DAV:   5    -0.939926412960E+03    0.64059E-02   -0.55859E-02  4648   0.106E+00    0.802E-01
DAV:   6    -0.939920362706E+03    0.60503E-02   -0.30477E-02  5832   0.687E-01    0.463E-01
DAV:   7    -0.939919363324E+03    0.99938E-03   -0.43913E-03  4480   0.240E-01    0.273E-01
DAV:   8    -0.939918816517E+03    0.54681E-03   -0.83965E-04  5552   0.147E-01    0.190E-01
DAV:   9    -0.939918636911E+03    0.17961E-03   -0.76976E-04  5384   0.175E-01    0.102E-01
DAV:  10    -0.939918845227E+03   -0.20832E-03   -0.74436E-04  4792   0.117E-01    0.699E-02
DAV:  11    -0.939919287004E+03   -0.44178E-03   -0.47972E-04  4848   0.809E-02    0.416E-02
DAV:  12    -0.939919549577E+03   -0.26257E-03   -0.17939E-04  3800   0.505E-02    0.337E-02
DAV:  13    -0.939919844649E+03   -0.29507E-03   -0.39444E-05  2720   0.371E-02    0.228E-02
DAV:  14    -0.939920499990E+03   -0.65534E-03   -0.23996E-04  4120   0.605E-02    0.224E-02
DAV:  15    -0.939920676596E+03   -0.17661E-03   -0.11439E-04  3696   0.323E-02    0.175E-02
DAV:  16    -0.939920972314E+03   -0.29572E-03   -0.25783E-05  2576   0.266E-02    0.122E-02
DAV:  17    -0.939921601209E+03   -0.62889E-03   -0.24801E-04  4328   0.551E-02    0.111E-02
DAV:  18    -0.939921743242E+03   -0.14203E-03   -0.76903E-05  3360   0.254E-02    0.111E-02
DAV:  19    -0.939921791437E+03   -0.48195E-04   -0.17931E-05  2664   0.186E-02    0.700E-03
DAV:  20    -0.939921890130E+03   -0.98693E-04   -0.13022E-05  2480   0.126E-02    0.625E-03
DAV:  21    -0.939921976567E+03   -0.86436E-04   -0.21470E-05  2816   0.143E-02    0.370E-03
DAV:  22    -0.939922023869E+03   -0.47302E-04   -0.14805E-05  2600   0.112E-02    0.334E-03
DAV:  23    -0.939922069257E+03   -0.45387E-04   -0.18792E-05  2792   0.115E-02    0.234E-03
DAV:  24    -0.939922099152E+03   -0.29896E-04   -0.12652E-05  2640   0.994E-03    0.231E-03
DAV:  25    -0.939922102419E+03   -0.32667E-05   -0.85847E-06  2688   0.789E-03
   1 F= -.93992210E+03 E0= -.93992210E+03  d E =-.815505E-33

  FREE ENERGIE OF THE ION-ELECTRON SYSTEM (eV)
  ---------------------------------------------------
  free  energy   TOTEN  =      -939.92210242 eV

  energy  without entropy=     -939.92210242  energy(sigma->0) =     -939.92210242

 dipolmoment           0.000000      0.000000     -0.424025 electrons x Angstroem

 POSITION                                       TOTAL-FORCE (eV/Angst)
 -----------------------------------------------------------------------------------
      4.51746      2.15567      7.69452         0.045115     -0.028539      0.032422
      2.94412      0.40506      8.93173         0.019976      0.041077     -0.006578
      2.64566      3.09651      9.23526         0.022116     -0.139048     -0.057516
      9.67742     10.11348      9.39710         0.017470     -0.007109     -0.045144
      8.62155      7.58408      9.54093        -0.086711      0.028655     -0.016999
      5.04120      8.40095      9.55250         0.139977      0.024858      0.003937
      3.67402      5.96571      9.79410        -0.010606     -0.020100      0.005121
      7.35887      2.73514      9.93231        -0.042458     -0.003734      0.118750
      6.73044      5.43855     10.53813        -0.006119      0.099799      0.054153
      2.93532      8.24833     11.00894         0.021435     -0.007381      0.056696
      6.78248      0.72505     11.54210         0.084823     -0.027742      0.040114
      8.51143      9.39840     11.61547         0.032069     -0.163665      0.031036
      5.22420      2.74237     11.57513         0.073298      0.040398      0.004865
      5.01906      7.02231     11.86565         0.003505      0.051613     -0.014628
      2.96739      0.29095     12.01816        -0.063905     -0.014889      0.031336
      1.82367      3.90768     12.03201        -0.002477     -0.000934      0.006491
      7.65218      7.09872     12.42566        -0.206959     -0.177661     -0.026486
      4.29844     10.18770     12.91420        -0.035747     -0.035632     -0.008669
      6.26683      5.02567     13.11469        -0.034082      0.209447      0.003099
      6.68855      9.32116     13.46269        -0.163400      0.005071      0.170550
      3.31361      5.07337     13.84105        -0.002590      0.023230      0.186811
      9.20609      8.49240     14.03246         0.146531     -0.132203      0.386988
      6.73407      1.56212     14.54376        -0.052950      0.088303      0.211587
      1.28749      3.62132     14.62861        -0.124043     -0.008466      0.457942
      2.54431      0.13219     14.71106        -0.065375      0.026559      0.133578
      8.55707     11.19070     15.87042         0.034462     -0.078373      0.145381
      4.76481      2.50316     15.93045         0.061815      0.158273      0.287521
      4.02901      9.31290     16.15450         0.058923      0.075326      0.130945
      2.88004      6.96874     16.29759        -0.209096     -0.054863      0.139342
      7.02012      7.88310     16.44523         0.119704      0.000077     -0.255215
      5.74694      5.43459     16.61787         0.055821     -0.202498     -0.224895
      1.71817      2.12472     16.93944        -0.093063     -0.331060      0.338373
      8.89639      4.70127     17.81366         0.009682     -0.002808      0.145106
      4.89253      7.50097     17.95932         0.006880      0.021925      0.080633
      1.13308      0.14626     18.60050        -0.041193     -0.030184      0.078162
      2.73807      8.81503     18.41246        -0.040576     -0.033222      0.171451
      7.37918      2.16164     18.60471        -0.014514     -0.064243      0.056030
      7.03171      6.36208     18.69835         0.030101      0.013195      0.128895
      8.52049     11.24086     18.92077        -0.115681      0.047895      0.125210
      4.02913      3.49367     18.88703        -0.044803     -0.028323      0.161235
      9.50328      6.73835     19.50348         0.026769     -0.065930      0.093746
      6.74754      9.28609     19.24847        -0.096157      0.109439      0.111300
      8.04953      4.79243     20.42538         0.111298     -0.036645      0.099372
      9.05753      9.15880     20.55627        -0.044389      0.085493      0.089587
      5.48033      4.65620     20.76801        -0.086413     -0.172783     -0.016104
      3.67010      7.97425     20.81343         0.022884     -0.018150      0.040090
      3.31219      3.25030     21.52908         0.095072     -0.011723     -0.067847
      7.10294     10.90801     21.23314         0.126391      0.050431      0.076595
      9.33463      8.81524     10.29083        -0.005738      0.119602     -0.015545
      4.19571      7.33168     10.42652        -0.081479     -0.028856     -0.024318
      6.42500      6.14041     11.93061        -0.007655     -0.146007     -0.006033
      8.04583      8.57990     12.96247         0.044435      0.100098     -0.361050
      5.80088     10.68634     13.28035         0.311203      0.010285     -0.007426
      3.58322      8.12750     17.17782        -0.140052      0.049549      0.059053
      6.25043      6.80490     17.33369        -0.039405     -0.111383     -0.121160
      8.45290      5.59025     19.05512        -0.049546      0.081806     -0.133096
     10.18484      8.15822     19.91453         0.024938     -0.054277     -0.222268
      7.89269     10.15123     19.97827         0.018368     -0.080762     -0.115176
      8.02614     10.97481      9.11330         0.022937     -0.027889      0.059235
      6.83819      8.04744      9.40564        -0.087750      0.029401      0.041177
      4.86472      0.32195     11.56432        -0.030270     -0.004441      0.015839
      2.57562      2.14909     12.10542         0.013448      0.018022     -0.029798
      4.49552      3.85041     12.93345         0.010286     -0.027892     -0.234709
      7.62942      0.15876     13.71378        -0.101408      0.146763     -0.144009
      1.85196      1.83987     14.61740         0.033660     -0.019562     -0.227881
      5.98413      5.45415     14.81908         0.013795     -0.027023     -0.176451
     10.22336     10.32460     15.90623        -0.025120      0.077705     -0.007645
      8.83375      7.53820     16.03996        -0.042070      0.025304     -0.073780
     10.36749     11.05791     18.41734         0.035228      0.003892     -0.052926
      4.73704      1.74629     19.02353         0.017269     -0.013102     -0.109214
      6.65366      3.36608     19.89381        -0.036527      0.005892     -0.043231
      5.51452     11.08862     20.14025         0.066481     -0.087117     -0.165456
      3.63214      1.43997     21.32212        -0.059365     -0.101917     -0.036369
      1.55778      3.78317     21.16948         0.052657      0.073942     -0.160596
      2.90015      1.90295      8.02005        -0.034326      0.090807      0.094110
      6.98158      2.44364     11.54916        -0.036410      0.024701     -0.086634
      1.63999      4.82937     13.45354         0.018025      0.105212     -0.075310
      5.03902      1.24621     14.82003         0.070803     -0.033871     -0.318207
      1.32965      1.92722     18.58532         0.170145      0.288807     -0.173960
      3.87006      4.45944     20.30525        -0.183049      0.097106     -0.041687
      5.06860      3.97197      9.37214         0.004306     -0.040864      0.014233
      9.08550      5.10594      9.83045         0.019020     -0.027683     -0.067945
      4.24663     10.72258     10.22453         0.002637     -0.009500      0.022368
      3.70941      7.96688     13.89767         0.072491     -0.048266     -0.353787
      7.21818      3.27007     16.35518         0.033667      0.217473      0.025447
      3.18880      4.39961     16.52893         0.073283      0.095335     -0.035714
      6.34114     10.28142     16.90559         0.189503     -0.090797     -0.323067
      5.87259      7.43382     20.57144        -0.041222      0.016350     -0.081379
 -----------------------------------------------------------------------------------
    total drift:                                0.006152     -0.019316     -0.053150
```

The slab's point 2, which is its lowest:

```
       N       E                     dE             d eps       ncg     rms          rms(c)
DAV:   1    -0.936363766533E+03   -0.93636E+03   -0.71879E+02  3492   0.672E+01    0.787E+00
DAV:   2    -0.939935691289E+03   -0.35719E+01   -0.34895E+01  4736   0.199E+01    0.343E+00
DAV:   3    -0.939979740812E+03   -0.44050E-01   -0.10755E+00  4592   0.419E+00    0.186E+00
DAV:   4    -0.939983129598E+03   -0.33888E-02   -0.18187E-01  5552   0.124E+00    0.168E+00
DAV:   5    -0.939969449806E+03    0.13680E-01   -0.41478E-02  4960   0.717E-01    0.994E-01
DAV:   6    -0.939973353973E+03   -0.39042E-02   -0.45598E-02  5056   0.661E-01    0.491E-01
DAV:   7    -0.939974005771E+03   -0.65180E-03   -0.95140E-03  4976   0.364E-01    0.314E-01
DAV:   8    -0.939974102540E+03   -0.96769E-04   -0.55314E-03  5376   0.240E-01    0.174E-01
DAV:   9    -0.939974044008E+03    0.58532E-04   -0.70126E-04  4352   0.122E-01    0.125E-01
DAV:  10    -0.939974029500E+03    0.14508E-04   -0.61876E-04  5208   0.112E-01    0.710E-02
DAV:  11    -0.939974000809E+03    0.28691E-04   -0.26853E-04  4840   0.707E-02    0.362E-02
DAV:  12    -0.939974028035E+03   -0.27227E-04   -0.20453E-04  4504   0.461E-02    0.261E-02
DAV:  13    -0.939974070066E+03   -0.42031E-04   -0.21333E-05  2840   0.301E-02    0.176E-02
DAV:  14    -0.939974114886E+03   -0.44820E-04   -0.13925E-05  2456   0.268E-02    0.985E-03
DAV:  15    -0.939974190338E+03   -0.75452E-04   -0.26964E-05  2760   0.316E-02    0.600E-03
DAV:  16    -0.939974239969E+03   -0.49631E-04   -0.46843E-05  2896   0.204E-02    0.743E-03
DAV:  17    -0.939974252263E+03   -0.12294E-04   -0.14513E-05  2544   0.139E-02
   1 F= -.93997425E+03 E0= -.93997425E+03  d E =-.117206E-16

  FREE ENERGIE OF THE ION-ELECTRON SYSTEM (eV)
  ---------------------------------------------------
  free  energy   TOTEN  =      -939.97425226 eV

  energy  without entropy=     -939.97425226  energy(sigma->0) =     -939.97425226

 dipolmoment           0.000000      0.000000     -0.348555 electrons x Angstroem

 POSITION                                       TOTAL-FORCE (eV/Angst)
 -----------------------------------------------------------------------------------
      4.54838      2.12877      7.75415        -0.002245     -0.003230      0.012078
      2.95773      0.38195      8.95365         0.007668      0.001926      0.015513
      2.66803      3.05986      9.29724         0.004062     -0.007413      0.032722
      9.70217     10.10932      9.39958         0.001270     -0.003775      0.002983
      8.61302      7.59462      9.53466         0.003618      0.005556      0.000883
      5.04070      8.40705      9.56847        -0.001842     -0.002856     -0.002266
      3.67758      5.96029      9.78917        -0.003998     -0.002923     -0.001539
      7.38266      2.74520      9.97361         0.000706     -0.006456     -0.012797
      6.73679      5.45667     10.53374         0.000162     -0.011414     -0.003250
      2.92984      8.23162     11.01961        -0.007717     -0.000331     -0.005076
      6.79292      0.71567     11.55752         0.018505      0.012377      0.019988
      8.51892      9.38959     11.61746        -0.001462      0.010154     -0.009400
      5.25137      2.74494     11.59761        -0.001659     -0.016363     -0.001041
      5.01831      7.02029     11.86743         0.002705     -0.001979     -0.006372
      2.96229      0.29198     12.01917         0.020846      0.002447     -0.012927
      1.83172      3.91595     12.02842        -0.028026     -0.003171     -0.011036
      7.65218      7.09872     12.42566        -0.215367     -0.166519      0.017121
      4.29844     10.18770     12.91420        -0.019055     -0.062260     -0.003330
      6.26683      5.02567     13.11469        -0.015227      0.178148      0.004501
      6.68855      9.32116     13.46269        -0.156696      0.018983      0.149544
      3.31361      5.07337     13.84105         0.012327      0.020769      0.189950
      9.20609      8.49240     14.03246         0.146201     -0.129776      0.421707
      6.73407      1.56212     14.54376        -0.059294      0.100335      0.225990
      1.28749      3.62132     14.62861        -0.122335     -0.017589      0.441637
      2.54431      0.13219     14.71106        -0.063552      0.018577      0.129947
      8.55707     11.19070     15.87042         0.026970     -0.066995      0.129674
      4.76481      2.50316     15.93045         0.066304      0.160998      0.284350
      4.02901      9.31290     16.15450         0.042837      0.067441      0.158332
      2.88004      6.96874     16.29759        -0.210862     -0.071347      0.129695
      7.02012      7.88310     16.44523         0.132593      0.021921     -0.284539
      5.74694      5.43459     16.61787         0.038513     -0.263450     -0.241691
      1.71817      2.12472     16.93944        -0.057245     -0.238619      0.156082
      8.90024      4.68093     17.85478         0.002190      0.000675     -0.010709
      4.89497      7.50346     17.96203        -0.006830     -0.001106     -0.016009
      1.13372      0.16543     18.60785         0.019887      0.003228     -0.015749
      2.73750      8.79892     18.42243         0.003923     -0.011848     -0.038023
      7.37731      2.15688     18.60412         0.011838     -0.007154     -0.017480
      7.03472      6.37424     18.69867        -0.007581      0.007086     -0.017580
      8.51662     11.22010     18.90613         0.024117     -0.008401     -0.028786
      3.98387      3.45936     18.85272        -0.015820     -0.010617     -0.022047
      9.50283      6.71886     19.53366         0.000771      0.002639     -0.011044
      6.71988      9.30015     19.28654        -0.014647      0.022992     -0.003728
      8.01636      4.80414     20.44959        -0.008671     -0.005646     -0.024316
      9.06221      9.14925     20.56030         0.016228     -0.014936     -0.006993
      5.43239      4.63449     20.71177         0.036185     -0.009537     -0.006292
      3.66513      7.95708     20.82709         0.000053     -0.008668     -0.020867
      3.29338      3.24051     21.48209        -0.015844     -0.021344      0.002648
      7.15143     10.91825     21.24534         0.016380     -0.027825     -0.005479
      9.33963      8.81526     10.29056         0.010034     -0.005811      0.002238
      4.19259      7.32651     10.42846        -0.005470     -0.003290      0.022808
      6.42563      6.13927     11.93191         0.010818      0.006624      0.003081
      8.04583      8.57990     12.96247         0.054830      0.007163     -0.313525
      5.80088     10.68634     13.28035         0.287801      0.012091      0.062965
      3.58322      8.12750     17.17782        -0.147813      0.047247      0.192745
      6.24913      6.80339     17.32950        -0.006516     -0.003582      0.058068
      8.43904      5.58950     19.07453         0.010589     -0.010008      0.025671
     10.18681      8.14273     19.91835        -0.000134     -0.002000      0.026582
      7.90503     10.14398     19.98483        -0.008675      0.005732      0.022051
      8.04506     10.96171      9.13714        -0.000154     -0.001813     -0.001983
      6.83156      8.06299      9.42003         0.011360     -0.009193      0.006534
      4.86739      0.32185     11.58582        -0.009900      0.000893     -0.005953
      2.58703      2.15669     12.08476        -0.014170      0.011777      0.006375
      4.49552      3.85041     12.93345        -0.015324      0.005109     -0.170643
      7.62942      0.15876     13.71378        -0.101778      0.129243     -0.118644
      1.85196      1.83987     14.61740         0.040584     -0.018728     -0.245832
      5.98413      5.45415     14.81908         0.014278     -0.026972     -0.186577
     10.22336     10.32460     15.90623        -0.020698      0.080081      0.000873
      8.83375      7.53820     16.03996        -0.038761      0.027085     -0.080595
     10.37438     11.07443     18.40284        -0.009110      0.013616      0.022237
      4.71958      1.72266     18.96435        -0.013880      0.019296      0.004323
      6.62267      3.37146     19.85200        -0.013459     -0.003589     -0.003663
      5.56204     11.06993     20.09938        -0.010414      0.004397      0.007508
      3.62403      1.43301     21.28973        -0.016355      0.023076     -0.015039
      1.54289      3.78691     21.13604         0.023408      0.005302     -0.015757
      2.92417      1.88931      8.06658         0.006734      0.004729     -0.036873
      7.00216      2.43445     11.58225        -0.015258      0.018257     -0.033070
      1.63999      4.82937     13.45354         0.033904      0.145483     -0.085636
      5.03902      1.24621     14.82003         0.061475     -0.047888     -0.316239
      1.33742      1.95216     18.58390         0.000665     -0.022474      0.040665
      3.82158      4.44643     20.25160        -0.022736     -0.007062      0.003355
      5.08623      3.96195      9.40228         0.002050     -0.004125      0.005652
      9.09054      5.10402      9.81710        -0.001692     -0.004300      0.010104
      4.25685     10.71751     10.24286        -0.001962     -0.003586      0.004441
      3.70941      7.96688     13.89767         0.059728     -0.050926     -0.368194
      7.21818      3.27007     16.35518         0.041775      0.179588      0.064221
      3.18880      4.39961     16.52893         0.016294      0.083678     -0.036410
      6.34114     10.28142     16.90559         0.180627     -0.061797     -0.262389
      5.85649      7.41397     20.56786        -0.013580      0.003975      0.019545
 -----------------------------------------------------------------------------------
    total drift:                                0.063344     -0.095515      0.098880
```

The whole job in r²SCAN+rVV10, with the crystal's run, took 87 minutes on a machine with 16 CPU cores. For each point the relaxation's driver returned the following. Its force is the largest on a free atom, after the crystal's are taken off.

| Point | Energy (eV) | Work added back (eV) | Largest force (eV/Å) | Surface energy (J/m²) | Expected further fall (J/m²) | Electronic cycles |
| --- | --- | --- | --- | --- | --- | --- |
| 1 | −939.9221 | 0.0309 | 0.357 | 0.5790 | 0.0049 | 25 |
| 2 | −939.9743 | 0.0279 | 0.078 | 0.5740 | 0.0002 | 17 |

At the lowest point, γ = (E_slab + W − N e_crystal)/2A = (−939.9743 + (0.0279) − 88 × (−10.75296))/(2 × 88.13) = 0.03582 eV/Å², or 0.574 J/m². PET-MAD gave 0.591. The largest force on a held atom is 0.46 eV/Å. The relaxation ends here, since a further step is expected to gain under 0.004 J/m².

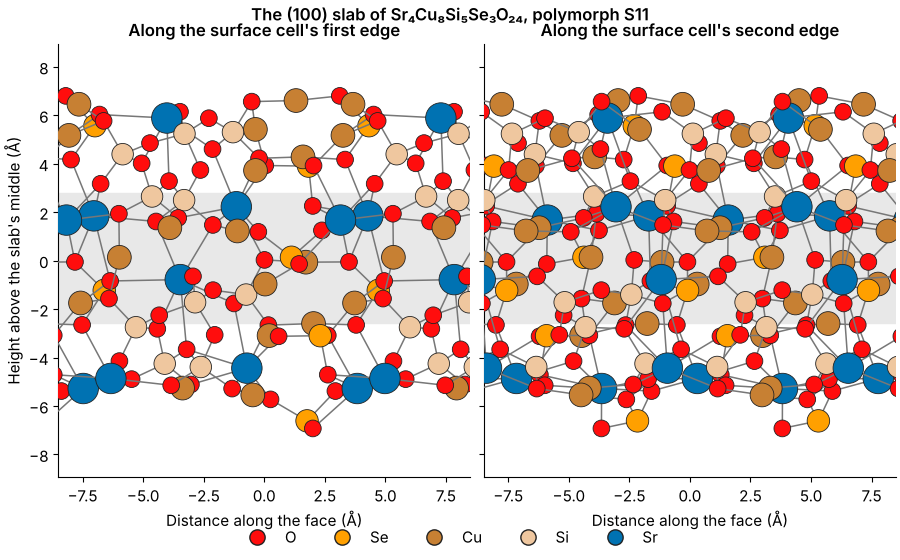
The (100) slab at its lowest point in DFT, seen edge on from two directions, with vacuum above and below. The grey band spans the atoms that were held where the crystal has them.

To test the thickness, the same cut is relaxed in PET-MAD with more repeats and a deeper skin of free atoms, in the cut's own symmetry. It returned:

| Atoms | Thickness (Å) | Energy (eV) | Crystal's energy per atom (eV) | γ (J/m²) |
| --- | --- | --- | --- | --- |
| 88 | 13.96 | −606.7046 | −6.968276 | 0.5912 |
| 132 | 20.81 | −912.9176 | −6.968276 | 0.6268 |

In the search for molecules' sites, one side of this face fell by 0.142 eV in 88.1 Å² of PET-MAD's slab, or 0.026 J/m². That is added to its error bar.

Once relaxed it has O and Cu outermost on top and O and Se below. The atom that moved most is Cu 74, by 1.78 Å. The atoms are numbered in the order of VASP's output. In the table x and y lie in the face and z is the height above the slab's middle, all in Å. The move is from the atom's place in the crystal, and a positive outward move is away from the middle. Neighbours are counted out to the bonds' cutoffs.

| Atom | x | y | z | Move | Outward | Neighbours in the crystal, as cut and relaxed |
| --- | --- | --- | --- | --- | --- | --- |
| O 1 | 4.548 | 2.129 | −6.927 | 0.171 | −0.054 | 3, 2, 2 |
| O 2 | 2.958 | 0.382 | −5.728 | 0.246 | +0.073 | 3, 3, 3 |
| O 3 | 2.668 | 3.060 | −5.384 | 0.226 | −0.211 | 3, 3, 3 |
| O 4 | 9.702 | 10.109 | −5.282 | 0.232 | −0.089 | 4, 3, 3 |
| O 5 | 8.613 | 7.595 | −5.147 | 0.089 | −0.081 | 4, 3, 3 |
| O 6 | 5.041 | 8.407 | −5.113 | 0.097 | +0.033 | 3, 3, 3 |
| O 7 | 3.678 | 5.960 | −4.892 | 0.088 | −0.015 | 4, 3, 3 |
| O 8 | 7.383 | 2.745 | −4.708 | 0.157 | +0.122 | 3, 3, 3 |
| O 9 | 6.737 | 5.457 | −4.148 | 0.028 | +0.006 | 3, 3, 3 |
| O 10 | 2.930 | 8.232 | −3.662 | 0.155 | +0.104 | 3, 3, 4 |
| O 11 | 6.793 | 0.716 | −3.124 | 0.122 | −0.082 | 3, 3, 3 |
| O 12 | 8.519 | 9.390 | −3.064 | 0.056 | −0.041 | 2, 2, 2 |
| O 13 | 5.251 | 2.745 | −3.084 | 0.131 | +0.095 | 3, 3, 3 |
| O 14 | 5.018 | 7.020 | −2.814 | 0.029 | +0.024 | 3, 3, 3 |
| O 15 | 2.962 | 0.292 | −2.662 | 0.010 | −0.008 | 4, 4, 4 |
| O 16 | 1.832 | 3.916 | −2.653 | 0.017 | −0.016 | 3, 3, 3 |
| O 17 | 7.652 | 7.099 | −2.256 | held |  | 2, 2, 2 |
| O 18 | 4.298 | 10.188 | −1.767 | held |  | 4, 4, 4 |
| O 19 | 6.267 | 5.026 | −1.567 | held |  | 3, 3, 3 |
| O 20 | 6.689 | 9.321 | −1.219 | held |  | 2, 2, 2 |
| O 21 | 3.314 | 5.073 | −0.840 | held |  | 4, 4, 4 |
| O 22 | 9.206 | 8.492 | −0.649 | held |  | 2, 2, 2 |
| O 23 | 6.734 | 1.562 | −0.138 | held |  | 3, 3, 3 |
| O 24 | 1.287 | 3.621 | −0.053 | held |  | 4, 4, 4 |
| O 25 | 2.544 | 0.132 | 0.030 | held |  | 3, 3, 3 |
| O 26 | 8.557 | 11.191 | 1.189 | held |  | 3, 3, 3 |
| O 27 | 4.765 | 2.503 | 1.249 | held |  | 3, 3, 3 |
| O 28 | 4.029 | 9.313 | 1.473 | held |  | 4, 4, 4 |
| O 29 | 2.880 | 6.969 | 1.616 | held |  | 4, 4, 4 |
| O 30 | 7.020 | 7.883 | 1.764 | held |  | 3, 3, 3 |
| O 31 | 5.747 | 5.435 | 1.936 | held |  | 4, 4, 4 |
| O 32 | 1.718 | 2.125 | 2.258 | held |  | 3, 3, 3 |
| O 33 | 8.900 | 4.681 | 3.173 | 0.531 | +0.471 | 3, 3, 3 |
| O 34 | 4.895 | 7.503 | 3.281 | 0.028 | −0.006 | 3, 3, 3 |
| O 35 | 1.134 | 0.165 | 3.926 | 0.346 | +0.288 | 3, 3, 4 |
| O 36 | 2.737 | 8.799 | 3.741 | 0.032 | +0.002 | 2, 2, 2 |
| O 37 | 7.377 | 2.157 | 3.923 | 0.116 | +0.068 | 3, 3, 3 |
| O 38 | 7.035 | 6.374 | 4.017 | 0.067 | −0.036 | 3, 3, 3 |
| O 39 | 8.517 | 11.220 | 4.225 | 0.278 | +0.051 | 4, 4, 4 |
| O 40 | 3.984 | 3.459 | 4.171 | 0.189 | −0.003 | 3, 3, 3 |
| O 41 | 9.503 | 6.719 | 4.852 | 0.388 | +0.264 | 2, 2, 2 |
| O 42 | 6.720 | 9.300 | 4.605 | 0.677 | −0.471 | 4, 4, 3 |
| O 43 | 8.016 | 4.804 | 5.768 | 0.681 | +0.491 | 3, 3, 3 |
| O 44 | 9.062 | 9.149 | 5.879 | 0.607 | +0.254 | 2, 2, 2 |
| O 45 | 5.432 | 4.634 | 6.030 | 0.189 | +0.027 | 4, 3, 3 |
| O 46 | 3.665 | 7.957 | 6.146 | 0.236 | −0.049 | 2, 2, 2 |
| O 47 | 3.293 | 3.241 | 6.801 | 0.222 | +0.010 | 4, 2, 3 |
| O 48 | 7.151 | 10.918 | 6.564 | 0.841 | −0.309 | 3, 2, 3 |
| Si 49 | 9.340 | 8.815 | −4.391 | 0.097 | +0.044 | 4, 4, 4 |
| Si 50 | 4.193 | 7.327 | −4.253 | 0.112 | +0.075 | 4, 4, 4 |
| Si 51 | 6.426 | 6.139 | −2.750 | 0.020 | +0.014 | 4, 4, 4 |
| Si 52 | 8.046 | 8.580 | −1.719 | held |  | 4, 4, 4 |
| Si 53 | 5.801 | 10.686 | −1.401 | held |  | 4, 4, 4 |
| Si 54 | 3.583 | 8.127 | 2.496 | held |  | 4, 4, 4 |
| Si 55 | 6.249 | 6.803 | 2.648 | 0.018 | −0.018 | 4, 4, 4 |
| Si 56 | 8.439 | 5.590 | 4.393 | 0.292 | +0.285 | 4, 4, 4 |
| Si 57 | 10.187 | 8.143 | 5.237 | 0.229 | +0.112 | 4, 4, 4 |
| Si 58 | 7.905 | 10.144 | 5.303 | 0.170 | −0.139 | 4, 4, 4 |
| Cu 59 | 8.045 | 10.962 | −5.544 | 0.172 | −0.075 | 2, 2, 2 |
| Cu 60 | 6.832 | 8.063 | −5.261 | 0.238 | −0.224 | 2, 2, 2 |
| Cu 61 | 4.867 | 0.322 | −3.096 | 0.062 | −0.051 | 2, 2, 2 |
| Cu 62 | 2.587 | 2.157 | −2.597 | 0.062 | +0.054 | 2, 2, 2 |
| Cu 63 | 4.496 | 3.850 | −1.748 | held |  | 3, 3, 3 |
| Cu 64 | 7.629 | 0.159 | −0.968 | held |  | 2, 2, 2 |
| Cu 65 | 1.852 | 1.840 | −0.064 | held |  | 2, 2, 2 |
| Cu 66 | 5.984 | 5.454 | 0.138 | held |  | 2, 2, 2 |
| Cu 67 | 10.223 | 10.325 | 1.225 | held |  | 2, 2, 2 |
| Cu 68 | 8.834 | 7.538 | 1.359 | held |  | 2, 2, 2 |
| Cu 69 | 10.374 | 11.074 | 3.721 | 0.162 | +0.024 | 2, 2, 2 |
| Cu 70 | 4.720 | 1.723 | 4.283 | 0.219 | −0.018 | 2, 2, 2 |
| Cu 71 | 6.623 | 3.371 | 5.171 | 0.175 | +0.075 | 3, 3, 3 |
| Cu 72 | 5.562 | 11.070 | 5.418 | 0.603 | −0.458 | 2, 1, 2 |
| Cu 73 | 3.624 | 1.433 | 6.608 | 0.364 | −0.171 | 2, 2, 2 |
| Cu 74 | 9.333 | 3.787 | 6.455 | 1.777 | −0.527 | 2, 1, 2 |
| Se 75 | 2.924 | 1.889 | −6.615 | 0.132 | −0.090 | 3, 3, 3 |
| Se 76 | 7.002 | 2.434 | −3.099 | 0.164 | +0.108 | 3, 3, 3 |
| Se 77 | 1.640 | 4.829 | −1.228 | held |  | 3, 3, 3 |
| Se 78 | 5.039 | 1.246 | 0.139 | held |  | 3, 3, 3 |
| Se 79 | 1.337 | 1.952 | 3.902 | 0.245 | +0.050 | 3, 3, 3 |
| Se 80 | 3.822 | 4.446 | 5.570 | 0.271 | −0.046 | 3, 3, 3 |
| Sr 81 | 5.086 | 3.962 | −5.279 | 0.176 | +0.109 | 7, 6, 6 |
| Sr 82 | 9.091 | 5.104 | −4.864 | 0.218 | −0.132 | 8, 6, 6 |
| Sr 83 | 4.257 | 10.718 | −4.439 | 0.252 | −0.181 | 7, 6, 7 |
| Sr 84 | 3.709 | 7.967 | −0.784 | held |  | 7, 7, 7 |
| Sr 85 | 7.218 | 3.270 | 1.674 | held |  | 7, 7, 7 |
| Sr 86 | 3.189 | 4.400 | 1.848 | held |  | 8, 8, 8 |
| Sr 87 | 6.341 | 10.281 | 2.224 | held |  | 7, 7, 7 |
| Sr 88 | 5.856 | 7.414 | 5.886 | 0.216 | −0.174 | 7, 5, 5 |

These are the cut slab's bonds that have an atom within 2 Å of the outermost ones, with the same pairs of atoms after relaxing.

| Bond | Count | Mean and range as cut (Å) | Relaxed (Å) |
| --- | --- | --- | --- |
| Cu–O | 11 | 1.903 (1.78 to 2.13) | 1.919 (1.80 to 2.27) |
| Sr–O | 16 | 2.592 (2.36 to 2.92) | 2.549 (2.27 to 2.82) |
| Se–O | 6 | 1.725 (1.70 to 1.75) | 1.724 (1.67 to 1.80) |
| Si–O | 13 | 1.624 (1.58 to 1.66) | 1.627 (1.57 to 1.67) |

The surface stress f is the face's pull on the crystal along it. VASP printed these stresses for the slab's lowest point and then for the crystal, where a negative one is tension. x and y are those of the coordinates above, in which the surface cell's edges are (7.790, 0.000) and (3.358, 11.313) Å.

```
  Direction    XX          YY          ZZ          XY          YZ          ZX
  in kB      -2.36152    -6.60689    -1.96169     0.79092    -0.38736     0.03429

  Direction    XX          YY          ZZ          XY          YZ          ZX
  in kB      -3.12370    -2.69706    -2.89085    -0.11667    -0.02519    -0.01376
```

With the slab's cell of 2587.6 Å³, and the 1206.2 Å³ that its atoms fill in the crystal, f = −0.01 (σ_slab V_slab − σ_crystal V_crystal)/2A in N/m. So f_xx = −0.01 × (−2.362 × 2587.6 − (−3.124) × 1206.2)/(2 × 88.13) = 0.13 N/m, and likewise f_yy = 0.79 and f_xy = −0.12. Its principal values are 0.11 and 0.81 N/m. A positive value means that the face would shrink, and each is the mean of the slab's two sides.

At point 1, one step from the lowest, the slab's stress was:

```
  Direction    XX          YY          ZZ          XY          YZ          ZX
  in kB      -3.31338    -7.64656    -3.11790     1.04926    -0.55922     0.10614
```

That step changes a principal value by at most 0.17 N/m.

The error bar of this face's principal stresses, in N/m, is 0.167 for the last step. It leaves out the mesh, the thickness and the held atoms.

By Tersoff and Hamann's rule, an STM's current follows the density of the states between the Fermi level and the bias, at the tip. The tip is set to follow the density that those states have on average 2.5 Å above the outermost atom, or 8 times their largest near 5 Å if that is more. From VASP's partial densities the program returned:

| States | Window on the slab's zero (eV) | Levels in it | Density followed (e/Å³) | Lowest and highest tip (Å) | Corrugation (Å) |
| --- | --- | --- | --- | --- | --- |
| empty | 1.25 to 1.76 | 11 | 3.17e−04 | −0.31 and 3.30 | at least 3.61 |

The tip is kept between −2.0 and 5 Å. An image that rests on few levels depends on the k-mesh. A crystal with a gap would have to be doped, or be a thin film on a conductor, to be imaged.

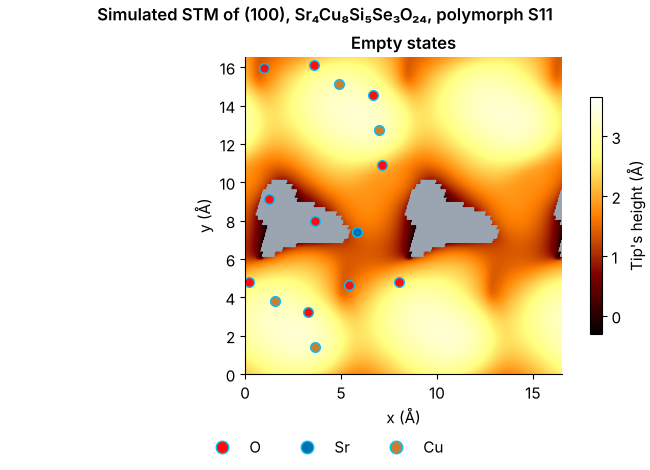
The (100) slab's upper side in a simulated constant-current STM, from its empty states within 0.5 eV of the gap. Heights are from the outermost atom, and the atoms within 1.2 Å of that are marked in the left half. In the grey areas the tip came within 1.5 Å of an atom, or within 0.15 Å of its lowest allowed height, before it reached that current, and gaps of under about 1 Å between such areas are grey too.

#### The (001) face

The slab has 44 atoms in 1 repeat of the crystal, and as cut is 11.7 Å thick between its outermost atoms, with 15.4 Å of vacuum. Its surface cell is 7.163 by 7.790 Å at 73.6°, with an area of 53.52 Å², and its k-mesh is 3×3×1. The cut breaks 8 Sr–O bonds and 1 Cu–O bond in each surface cell. Its two sides differ, so a dipole correction is applied, and the energy is the mean of the two. The 17 atoms nearest the middle are held.

The crystal itself is calculated first, in a cell with the same surface vectors and a 3×3×2 mesh, so that errors of the mesh cancel. VASP printed:

```
  FREE ENERGIE OF THE ION-ELECTRON SYSTEM (eV)
  ---------------------------------------------------
  free  energy   TOTEN  =      -473.12185563 eV

  energy  without entropy=     -473.12185563  energy(sigma->0) =     -473.12185563

 POSITION                                       TOTAL-FORCE (eV/Angst)
 -----------------------------------------------------------------------------------
      5.09507      5.98064      7.60264        -0.002933      0.010689     -0.005080
      3.76841      3.74730      8.37831        -0.001481      0.005230      0.004653
      3.67742      3.33445      4.06884         0.002991     -0.009680      0.012816
      1.30656      4.49914      4.28535         0.002614      0.000009     -0.006239
      3.23711      4.90885      6.07357        -0.007806     -0.004051     -0.000881
      1.99108      2.54578      5.95467         0.002146      0.001843     -0.000817
      8.49287      5.29267      1.51407        -0.020547     -0.002275     -0.009233
      2.24483      2.75704      1.60220        -0.003579     -0.002370     -0.010871
      7.80160      6.70812      6.28325         0.003201      0.005729      0.004516
      7.79321      7.90857      8.60587        -0.001600     -0.003069     -0.003636
      2.62135      7.66418     10.81596         0.028634      0.016437      0.012658
      2.47065      6.00367      8.26358        -0.004035     -0.000061     -0.007620
      3.66592      6.83302      2.87273        -0.005206     -0.026620      0.004458
      6.03744      5.56835      2.80251        -0.004291     -0.014163     -0.003521
      4.70017      9.10242      9.19347         0.001507      0.009959     -0.004381
      2.08429      3.85633     10.53170         0.004158      0.001003      0.002269
      5.73657      7.76969      4.17998         0.018312      0.037653     -0.004103
      6.76524     10.16492     10.60327        -0.005156     -0.001395     -0.002550
      6.83263      3.18859      7.20703        -0.006149     -0.002892     -0.002864
      2.76086      8.19480      6.98655        -0.001270     -0.001927     -0.001321
      6.44065      4.90678     10.45156         0.000327      0.000373      0.012977
      5.46600      3.29371      0.74378        -0.000260     -0.001140      0.002522
      6.84286      1.85810      4.78306        -0.001138     -0.002129     -0.002886
      6.15434      1.03730      1.80268         0.009660     -0.004223      0.003213
      0.40381      2.16881      6.20961         0.005391     -0.005785      0.002377
      2.51611      3.85674      5.07250         0.002347      0.012927      0.002114
      3.73698      5.17174      7.59608        -0.009457     -0.004061      0.003563
      1.58112      7.16306      7.51466         0.002299      0.001700     -0.000611
      5.43342     10.45252      9.72227        -0.002983     -0.002918     -0.004868
      5.18977      2.59331      4.64497         0.002256      0.006448      0.003292
      6.98781      5.03377      6.82795         0.005885      0.001165     -0.004256
      5.04451      7.85261     10.54238         0.003576     -0.003373     -0.003956
      2.15673      5.78830     10.52117        -0.003308     -0.008309     -0.002715
      6.33619      6.06873      1.02692         0.010318      0.002910      0.002607
      4.14033      7.44997      1.12294        -0.002121     -0.001320      0.003370
      3.10156      1.65756      2.88223        -0.007136      0.002504     -0.014166
      7.01933      6.47334      9.59193         0.003380     -0.001460     -0.002602
      2.76504      4.41772      1.24853        -0.011750      0.000128      0.013772
      4.91306      6.26776      3.90298        -0.012820     -0.002456      0.008402
      5.27666      1.58225      0.45329         0.000304      0.000129     -0.006943
      5.65962      8.20509      7.06734         0.002532     -0.009609      0.008824
      7.19021      3.28956      2.60384         0.001413      0.004652     -0.000783
      8.32586      6.87532      3.74426         0.005114     -0.004143      0.000113
      9.08395      9.93834      9.63646        -0.003340     -0.002054     -0.001615
 -----------------------------------------------------------------------------------
    total drift:                                0.007322      0.002851     -0.020096
```

Its 44 atoms have −473.1219 eV, or −10.75277 eV each, and its largest force is 0.042 eV/Å. Those leftover forces are taken off the slab's, and the work that they do is added back to its energy, so that only the face moves the atoms.

The slab's point 1:

```
       N       E                     dE             d eps       ncg     rms          rms(c)
DAV:   1    -0.467879711978E+03   -0.46788E+03   -0.88537E+00  2920   0.201E+01    0.154E+01
DAV:   2    -0.467887273022E+03   -0.75610E-02   -0.23002E+00  2976   0.935E+00    0.136E+01
DAV:   3    -0.467765258384E+03    0.12201E+00   -0.41334E-01  3056   0.435E+00    0.859E+00
DAV:   4    -0.467679333707E+03    0.85925E-01   -0.35920E-01  3248   0.428E+00    0.159E+00
DAV:   5    -0.467663450176E+03    0.15884E-01   -0.12729E-01  3112   0.210E+00    0.126E+00
DAV:   6    -0.467649611584E+03    0.13839E-01   -0.36163E-02  3368   0.106E+00    0.466E-01
DAV:   7    -0.467645212630E+03    0.43990E-02   -0.13305E-02  3272   0.533E-01    0.347E-01
DAV:   8    -0.467644330866E+03    0.88176E-03   -0.22029E-03  3080   0.312E-01    0.251E-01
DAV:   9    -0.467642587507E+03    0.17434E-02   -0.26077E-03  3152   0.383E-01    0.155E-01
DAV:  10    -0.467642993084E+03   -0.40558E-03   -0.30778E-03  2736   0.278E-01    0.103E-01
DAV:  11    -0.467644147825E+03   -0.11547E-02   -0.24224E-03  2928   0.232E-01    0.797E-02
DAV:  12    -0.467645638555E+03   -0.14907E-02   -0.12401E-03  2896   0.154E-01    0.593E-02
DAV:  13    -0.467646504777E+03   -0.86622E-03   -0.45730E-04  3080   0.100E-01    0.507E-02
DAV:  14    -0.467648026681E+03   -0.15219E-02   -0.69078E-04  2568   0.117E-01    0.491E-02
DAV:  15    -0.467649126440E+03   -0.10998E-02   -0.69108E-04  2864   0.825E-02    0.396E-02
DAV:  16    -0.467649547057E+03   -0.42062E-03   -0.19949E-04  2968   0.564E-02    0.280E-02
DAV:  17    -0.467650337917E+03   -0.79086E-03   -0.39255E-04  2632   0.808E-02    0.188E-02
DAV:  18    -0.467650479936E+03   -0.14202E-03   -0.12617E-04  3048   0.397E-02    0.160E-02
DAV:  19    -0.467650535534E+03   -0.55598E-04   -0.91976E-06  1680   0.230E-02    0.119E-02
DAV:  20    -0.467650697407E+03   -0.16187E-03   -0.13408E-04  2280   0.324E-02    0.112E-02
DAV:  21    -0.467650729097E+03   -0.31690E-04   -0.17587E-05  2016   0.203E-02    0.941E-03
DAV:  22    -0.467650741101E+03   -0.12004E-04   -0.69325E-06  1648   0.159E-02
   1 F= -.46765074E+03 E0= -.46765074E+03  d E =-.774281E-20

  FREE ENERGIE OF THE ION-ELECTRON SYSTEM (eV)
  ---------------------------------------------------
  free  energy   TOTEN  =      -467.65074110 eV

  energy  without entropy=     -467.65074110  energy(sigma->0) =     -467.65074110

 dipolmoment           0.000000      0.000000     -0.111104 electrons x Angstroem

 POSITION                                       TOTAL-FORCE (eV/Angst)
 -----------------------------------------------------------------------------------
      3.69055      3.01227      8.02948         0.299891     -0.037663     -0.053521
      1.50221      4.54280      8.11845         0.085489      0.002120     -0.039895
      6.98135      1.78183      8.67321        -0.267213      0.082156     -0.118906
      1.99745      2.58741      9.96818         0.037765      0.038982     -0.105320
      3.29966      4.90096      9.97889        -0.065675     -0.067000     -0.094057
      7.74880      6.66889     10.29363         0.021102      0.003418     -0.059186
      0.55521      0.66643     10.85785         0.021524      0.075324     -0.062875
      6.79325      3.11202     11.15472         0.033542     -0.046261     -0.091579
      5.09507      5.98064     11.55838         0.102615      0.323043      0.164778
      2.47065      6.00367     12.21932        -0.007350     -0.065269     -0.147316
      3.76841      3.74730     12.33405        -0.077084      0.032880      0.019941
      5.58802      0.43727     12.56161         0.210923      0.080970     -0.053750
      2.49497      1.63111     13.14922        -0.096045      0.012420      0.029963
      6.44065      4.90678     14.40731         0.056314      0.138099     -0.310978
      2.08429      3.85633     14.48744        -0.048378      0.278986     -0.229243
      4.56005      2.69361     14.55901        -0.153061      0.021869      0.081123
      0.41615      0.19287     14.77171        -0.142041     -0.470271      0.607332
      5.41764      6.82484     15.95502         0.004559     -0.053089      0.015537
      6.17808      1.35677     16.66469         0.122052     -0.059012     -0.043556
      2.35553      6.65665     17.29403         0.069346     -0.126469     -0.046547
      6.20079      4.63938     17.00674        -0.026373      0.009252     -0.015091
      3.73472      1.56465     18.07044        -0.030526      0.105711      0.207959
      1.63303      3.18461     18.11577        -0.111275      0.016455      0.209728
      3.90016      4.00124     19.19308        -0.037995     -0.172843      0.127189
      2.61897      3.76681      8.92704        -0.167957      0.074202      0.300546
      7.58273      2.17331     10.11571        -0.024293      0.021129      0.214917
      8.74429      7.16306     11.47040        -0.283465     -0.035250      0.722899
      3.73698      5.17174     11.55182        -0.034122     -0.408554     -1.068461
      3.22823      2.98121     13.67802         0.348342      0.016304      0.186630
      5.31486      2.43088      8.38287         0.024859     -0.058437      0.051815
      6.86632      4.98303     10.85444         0.101981     -0.007581      0.024105
      7.01933      6.47334     13.54767        -0.044731     -0.077526      0.032612
      2.15673      5.78830     14.47692         0.107500      0.194339      0.166202
      2.83932      0.38130     14.49812        -0.034269      0.272313     -0.288421
      4.20851      2.18678     16.33154        -0.112509     -0.035722     -0.051136
      1.99450      3.59046     16.34052        -0.029700     -0.042449     -0.067343
      3.30901      5.33530     18.09235         0.006025      0.044805     -0.195076
      5.27678      5.08317     15.67830         0.200936     -0.036757      0.394279
      0.53928      0.68015     16.45073        -0.137612     -0.068425     -0.017709
      2.88017      2.64055     19.13735         0.148643     -0.071289     -0.415239
      8.94290      6.79169      8.25829         0.021717     -0.024559      0.038376
      3.45075      0.78498     11.05663         0.029306     -0.034148      0.129154
      6.87876      2.46704     13.59220        -0.160766      0.156903     -0.097768
      7.07936      6.85866     17.71925         0.038011     -0.003107     -0.052110
 -----------------------------------------------------------------------------------
    total drift:                                0.001333      0.017615      0.018376
```

The slab's point 2, which is its lowest:

```
       N       E                     dE             d eps       ncg     rms          rms(c)
DAV:   1    -0.449952617380E+03   -0.44995E+03   -0.27102E+03  2272   0.189E+02    0.448E+01
DAV:   2    -0.467702140121E+03   -0.17750E+02   -0.17988E+02  2852   0.648E+01    0.142E+01
DAV:   3    -0.467658422442E+03    0.43718E-01   -0.71046E+00  2720   0.153E+01    0.721E+00
DAV:   4    -0.467751519827E+03   -0.93097E-01   -0.12910E+00  3376   0.465E+00    0.726E+00
DAV:   5    -0.467728731658E+03    0.22788E-01   -0.96123E-02  3328   0.141E+00    0.600E+00
DAV:   6    -0.467714670393E+03    0.14061E-01   -0.13131E-01  3136   0.199E+00    0.293E+00
DAV:   7    -0.467721521228E+03   -0.68508E-02   -0.48430E-02  3096   0.959E-01    0.150E+00
DAV:   8    -0.467723192927E+03   -0.16717E-02   -0.19031E-02  3456   0.822E-01    0.496E-01
DAV:   9    -0.467724598393E+03   -0.14055E-02   -0.43509E-03  2832   0.386E-01    0.247E-01
DAV:  10    -0.467724964172E+03   -0.36578E-03   -0.16177E-03  3384   0.213E-01    0.129E-01
DAV:  11    -0.467725057836E+03   -0.93664E-04   -0.40743E-04  3080   0.118E-01    0.729E-02
DAV:  12    -0.467725150484E+03   -0.92647E-04   -0.33031E-04  3400   0.103E-01    0.387E-02
DAV:  13    -0.467725264334E+03   -0.11385E-03   -0.85316E-05  2416   0.415E-02    0.224E-02
DAV:  14    -0.467725317521E+03   -0.53188E-04   -0.13513E-05  1760   0.229E-02    0.156E-02
DAV:  15    -0.467725428536E+03   -0.11101E-03   -0.33586E-05  1904   0.277E-02    0.715E-03
DAV:  16    -0.467725490133E+03   -0.61597E-04   -0.24976E-05  1936   0.223E-02    0.649E-03
DAV:  17    -0.467725513827E+03   -0.23694E-04   -0.93904E-06  1672   0.163E-02    0.479E-03
DAV:  18    -0.467725559586E+03   -0.45759E-04   -0.27284E-05  1856   0.242E-02    0.481E-03
DAV:  19    -0.467725590999E+03   -0.31413E-04   -0.18048E-05  1920   0.183E-02    0.351E-03
DAV:  20    -0.467725616877E+03   -0.25878E-04   -0.11401E-05  1616   0.158E-02    0.297E-03
DAV:  21    -0.467725619230E+03   -0.23530E-05   -0.92346E-06  1744   0.134E-02
   1 F= -.46772562E+03 E0= -.46772562E+03  d E =-.151617E-30

  FREE ENERGIE OF THE ION-ELECTRON SYSTEM (eV)
  ---------------------------------------------------
  free  energy   TOTEN  =      -467.72561923 eV

  energy  without entropy=     -467.72561923  energy(sigma->0) =     -467.72561923

 dipolmoment           0.000000      0.000000     -0.157730 electrons x Angstroem

 POSITION                                       TOTAL-FORCE (eV/Angst)
 -----------------------------------------------------------------------------------
      3.73100      3.08910      8.01280         0.012352     -0.015003      0.015870
      1.50307      4.54385      8.11196        -0.001432      0.000794      0.009896
      6.95684      1.77551      8.68860        -0.024434      0.014075     -0.001442
      2.01169      2.55842      9.92641        -0.012583      0.000720      0.009425
      3.27538      4.90750      9.98406        -0.010119      0.001110      0.008636
      7.76140      6.67415     10.28216        -0.000087     -0.002108      0.013475
      0.56061      0.66748     10.86137        -0.006370     -0.004303     -0.000642
      6.83128      3.12410     11.16061         0.008299      0.007291      0.003904
      5.09507      5.98064     11.55838         0.086915      0.208441      0.131982
      2.47065      6.00367     12.21932        -0.036208     -0.022023     -0.095715
      3.76841      3.74730     12.33405        -0.077594      0.002916      0.020459
      5.58802      0.43727     12.56161         0.224543      0.089456     -0.075862
      2.49497      1.63111     13.14922        -0.107745      0.017484      0.042482
      6.44065      4.90678     14.40731         0.101781      0.093947     -0.312872
      2.08429      3.85633     14.48744        -0.063383      0.203219     -0.179305
      4.56005      2.69361     14.55901        -0.109795     -0.024457      0.134819
      0.41615      0.19287     14.77171        -0.105996     -0.412318      0.392576
      5.44249      6.81656     15.95435         0.000917      0.012330      0.006218
      6.19038      1.25828     16.72304        -0.085496      0.009729     -0.004159
      2.37685      6.48974     17.16418        -0.037787      0.007245     -0.030371
      6.18782      4.60808     17.00470         0.015076     -0.010289     -0.002140
      3.69442      1.46366     18.02421        -0.030045     -0.037203     -0.016381
      1.58017      3.10661     18.11427        -0.010076     -0.052442     -0.021662
      3.88224      3.87210     19.15357        -0.017620     -0.002558      0.014747
      2.61841      3.77012      8.92310         0.004950      0.000623     -0.002249
      7.59095      2.17029     10.11745         0.016580     -0.005905     -0.008776
      8.74429      7.16306     11.47040        -0.156282     -0.012562      0.751210
      3.73698      5.17174     11.55182         0.016631     -0.326217     -1.038038
      3.22823      2.98121     13.67802         0.275167      0.049174      0.152045
      5.30812      2.43391      8.40536         0.007352      0.006062     -0.011939
      6.94328      4.98211     10.83929         0.000178      0.003919      0.012729
      7.01933      6.47334     13.54767        -0.039674     -0.103581      0.034262
      2.15673      5.78830     14.47692         0.075626      0.139706      0.095017
      2.83932      0.38130     14.49812        -0.017814      0.205097     -0.192233
      4.14731      2.09938     16.28684         0.065574     -0.009327      0.013813
      1.93744      3.50958     16.32659        -0.012779     -0.004614     -0.003407
      3.34469      5.17757     17.96917         0.020006     -0.012105     -0.006998
      5.27678      5.08317     15.67830         0.065430     -0.156815      0.226366
      0.54538      0.59614     16.46247         0.044675     -0.038483      0.022814
      2.84956      2.52743     19.09111         0.013937      0.022016      0.010964
      9.04336      6.77679      8.29128         0.002345      0.000884     -0.024427
      3.45982      0.77253     11.07570         0.008241      0.003235     -0.003343
      6.87876      2.46704     13.59220        -0.116004      0.153786     -0.080990
      7.11882      6.78511     17.71887         0.012751     -0.000942     -0.010762
 -----------------------------------------------------------------------------------
    total drift:                                0.013636      0.003896     -0.020205
```

The whole job in r²SCAN+rVV10, with the crystal's run, took 54 minutes on a machine with 16 CPU cores. For each point the relaxation's driver returned the following. Its force is the largest on a free atom, after the crystal's are taken off.

| Point | Energy (eV) | Work added back (eV) | Largest force (eV/Å) | Surface energy (J/m²) | Expected further fall (J/m²) | Electronic cycles |
| --- | --- | --- | --- | --- | --- | --- |
| 1 | −467.6507 | 0.0026 | 0.456 | 0.8193 | 0.0104 | 22 |
| 2 | −467.7256 | 0.0017 | 0.069 | 0.8080 | 0.0006 | 21 |

At the lowest point, γ = (E_slab + W − N e_crystal)/2A = (−467.7256 + (0.0017) − 44 × (−10.75277))/(2 × 53.52) = 0.05043 eV/Å², or 0.808 J/m². PET-MAD gave 0.822. The largest force on a held atom is 1.09 eV/Å. The relaxation ends here, since a further step is expected to gain under 0.004 J/m².

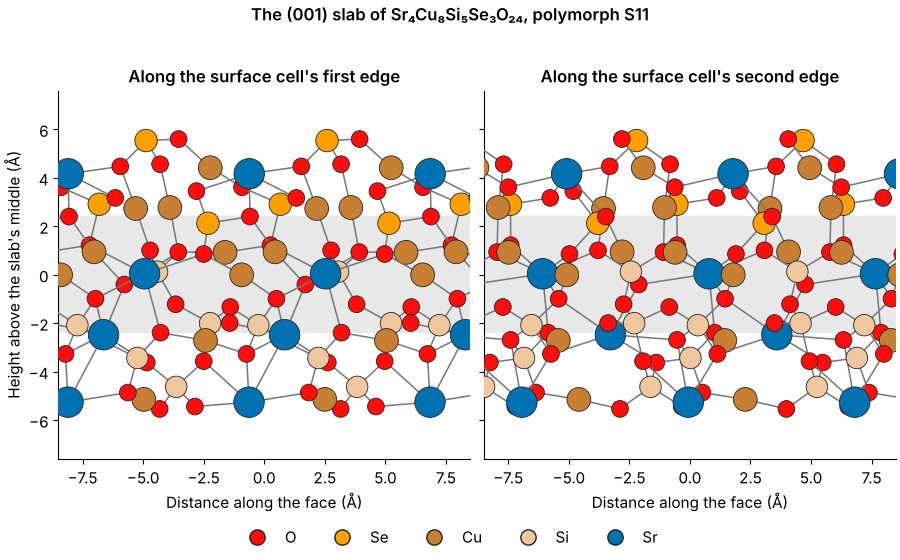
The (001) slab at its lowest point in DFT, seen edge on from two directions, with vacuum above and below. The grey band spans the atoms that were held where the crystal has them.

To test the thickness, the same cut is relaxed in PET-MAD with more repeats and a deeper skin of free atoms, in the cut's own symmetry. It returned:

| Atoms | Thickness (Å) | Energy (eV) | Crystal's energy per atom (eV) | γ (J/m²) |
| --- | --- | --- | --- | --- |
| 44 | 11.70 | −301.0910 | −6.967852 | 0.8224 |
| 88 | 22.97 | −608.0865 | −6.967852 | 0.7611 |
| 132 | 34.24 | −914.7010 | −6.967852 | 0.7567 |

To test the mesh, the first point is run again on 4×4×1, with the crystal on 4×4×2. The crystal's energy and then the slab's:

```
  FREE ENERGIE OF THE ION-ELECTRON SYSTEM (eV)
  ---------------------------------------------------
  free  energy   TOTEN  =      -473.12192359 eV

  energy  without entropy=     -473.12192359  energy(sigma->0) =     -473.12192359

  FREE ENERGIE OF THE ION-ELECTRON SYSTEM (eV)
  ---------------------------------------------------
  free  energy   TOTEN  =      -467.65102928 eV

  energy  without entropy=     -467.65102928  energy(sigma->0) =     -467.65102928
```

With 0.0025 eV of work added back, they give 0.8193 J/m² against 0.8193, a change of 0.0000.

Once relaxed it has O and Se outermost on top and O, Sr and Cu below. The atom that moved most is Sr 41, by 0.93 Å. The atoms are numbered in the order of VASP's output. In the table x and y lie in the face and z is the height above the slab's middle, all in Å. The move is from the atom's place in the crystal, and a positive outward move is away from the middle. Neighbours are counted out to the bonds' cutoffs.

| Atom | x | y | z | Move | Outward | Neighbours in the crystal, as cut and relaxed |
| --- | --- | --- | --- | --- | --- | --- |
| O 1 | 3.731 | 3.089 | −5.540 | 0.251 | +0.012 | 3, 2, 2 |
| O 2 | 8.666 | 4.544 | −5.441 | 0.239 | +0.129 | 3, 2, 2 |
| O 3 | 6.957 | 1.776 | −4.864 | 0.149 | +0.050 | 4, 3, 3 |
| O 4 | 2.012 | 2.558 | −3.626 | 0.029 | −0.016 | 3, 3, 3 |
| O 5 | 3.275 | 4.907 | −3.568 | 0.059 | +0.045 | 2, 2, 3 |
| O 6 | 7.761 | 6.674 | −3.270 | 0.068 | −0.043 | 4, 4, 4 |
| O 7 | 0.561 | 0.667 | −2.691 | 0.099 | +0.081 | 3, 3, 4 |
| O 8 | 6.831 | 3.124 | −2.392 | 0.065 | +0.002 | 3, 3, 3 |
| O 9 | 5.095 | 5.981 | −1.994 | held |  | 2, 2, 2 |
| O 10 | 2.471 | 6.004 | −1.333 | held |  | 2, 2, 2 |
| O 11 | 3.768 | 3.747 | −1.218 | held |  | 2, 2, 2 |
| O 12 | 5.588 | 0.437 | −0.991 | held |  | 4, 4, 4 |
| O 13 | 2.495 | 1.631 | −0.403 | held |  | 4, 4, 4 |
| O 14 | 6.441 | 4.907 | 0.855 | held |  | 3, 3, 3 |
| O 15 | 2.084 | 3.856 | 0.935 | held |  | 4, 4, 4 |
| O 16 | 4.560 | 2.694 | 1.007 | held |  | 3, 3, 3 |
| O 17 | 0.416 | 0.193 | 1.219 | held |  | 3, 3, 3 |
| O 18 | 5.442 | 6.817 | 2.402 | 0.035 | −0.014 | 3, 3, 3 |
| O 19 | 6.190 | 1.258 | 3.171 | 0.118 | −0.016 | 3, 2, 2 |
| O 20 | 2.377 | 6.490 | 3.612 | 0.430 | +0.337 | 3, 3, 3 |
| O 21 | 6.188 | 4.608 | 3.452 | 0.081 | −0.023 | 3, 2, 2 |
| O 22 | 3.694 | 1.464 | 4.472 | 0.193 | −0.003 | 4, 3, 3 |
| O 23 | 1.580 | 3.107 | 4.562 | 0.272 | +0.017 | 3, 2, 2 |
| O 24 | 3.882 | 3.872 | 5.601 | 0.438 | −0.251 | 4, 2, 2 |
| Si 25 | 2.618 | 3.770 | −4.629 | 0.170 | +0.105 | 4, 4, 4 |
| Si 26 | 7.591 | 2.170 | −3.435 | 0.054 | +0.048 | 4, 4, 4 |
| Si 27 | 8.744 | 7.163 | −2.082 | held |  | 4, 4, 4 |
| Si 28 | 3.737 | 5.172 | −2.001 | held |  | 4, 4, 4 |
| Si 29 | 3.228 | 2.981 | 0.126 | held |  | 4, 4, 4 |
| Cu 30 | 5.308 | 2.434 | −5.147 | 0.279 | +0.195 | 2, 2, 2 |
| Cu 31 | 6.943 | 4.982 | −2.713 | 0.088 | −0.056 | 2, 2, 2 |
| Cu 32 | 7.019 | 6.473 | −0.005 | held |  | 2, 2, 2 |
| Cu 33 | 2.157 | 5.788 | 0.924 | held |  | 2, 2, 2 |
| Cu 34 | 2.839 | 0.381 | 0.946 | held |  | 2, 2, 2 |
| Cu 35 | 4.147 | 2.099 | 2.734 | 0.039 | +0.035 | 2, 2, 2 |
| Cu 36 | 1.937 | 3.510 | 2.774 | 0.037 | −0.021 | 2, 2, 2 |
| Cu 37 | 3.345 | 5.178 | 4.417 | 0.280 | −0.138 | 3, 2, 2 |
| Se 38 | 5.277 | 5.083 | 2.126 | held |  | 3, 3, 3 |
| Se 39 | 0.545 | 0.596 | 2.910 | 0.150 | −0.011 | 3, 3, 3 |
| Se 40 | 2.850 | 2.527 | 5.539 | 0.273 | −0.037 | 3, 3, 3 |
| Sr 41 | 9.043 | 6.777 | −5.261 | 0.935 | −0.591 | 8, 3, 5 |
| Sr 42 | 3.460 | 0.773 | −2.477 | 0.066 | −0.053 | 7, 6, 6 |
| Sr 43 | 6.879 | 2.467 | 0.040 | held |  | 7, 7, 7 |
| Sr 44 | 7.119 | 6.785 | 4.166 | 0.131 | −0.110 | 7, 5, 5 |

These are the cut slab's bonds that have an atom within 2 Å of the outermost ones, with the same pairs of atoms after relaxing.

| Bond | Count | Mean and range as cut (Å) | Relaxed (Å) |
| --- | --- | --- | --- |
| Cu–O | 6 | 1.866 (1.78 to 1.93) | 1.831 (1.75 to 1.90) |
| Sr–O | 9 | 2.578 (2.44 to 2.76) | 2.461 (2.27 to 2.57) |
| Se–O | 4 | 1.737 (1.71 to 1.78) | 1.723 (1.70 to 1.77) |
| Si–O | 7 | 1.627 (1.58 to 1.67) | 1.637 (1.58 to 1.69) |

No surface stress is taken from this slab, since a held atom is under more than 0.5 eV/Å or has lost a neighbour.

By Tersoff and Hamann's rule, an STM's current follows the density of the states between the Fermi level and the bias, at the tip. The tip is set to follow the density that those states have on average 2.5 Å above the outermost atom, or 8 times their largest near 5 Å if that is more. From VASP's partial densities the program returned:

| States | Window on the slab's zero (eV) | Levels in it | Density followed (e/Å³) | Lowest and highest tip (Å) | Corrugation (Å) |
| --- | --- | --- | --- | --- | --- |
| filled | −0.73 to −0.22 | 16 | 6.77e−06 | −0.77 and 2.77 | at least 3.54 |
| empty | 1.37 to 1.88 | 7 | 2.17e−04 | −1.69 and 3.04 | at least 4.73 |

The tip is kept between −2.0 and 5 Å. An image that rests on few levels depends on the k-mesh. A crystal with a gap would have to be doped, or be a thin film on a conductor, to be imaged.

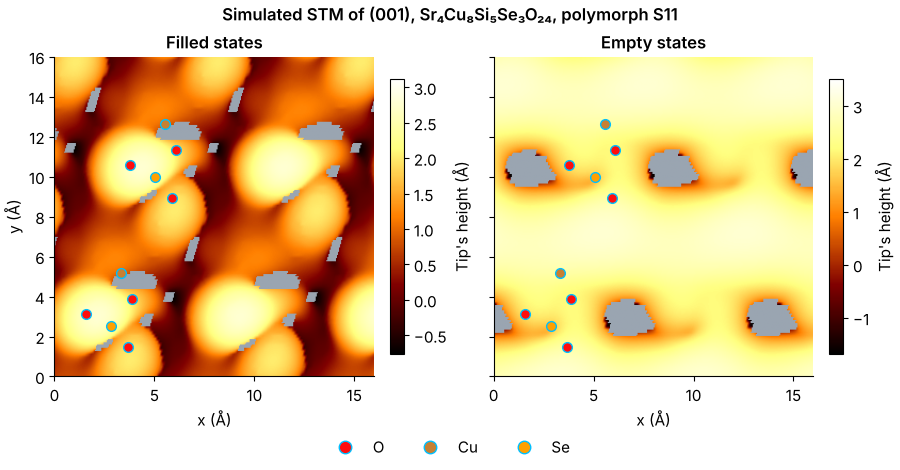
The (001) slab's upper side in a simulated constant-current STM, from its filled and empty states within 0.5 eV of the gap. Heights are from the outermost atom, and the atoms within 1.2 Å of that are marked in the left half. In the grey areas the tip came within 1.5 Å of an atom, or within 0.15 Å of its lowest allowed height, before it reached that current, and gaps of under about 1 Å between such areas are grey too.

### What the slabs give

| Face | DFT (J/m²) | PET-MAD (J/m²) | Ratio | 2γ in DFT (meV/Å²) |
| --- | --- | --- | --- | --- |
| (100) | 0.574 | 0.591 | 0.97 | 71.6 |
| (001) | 0.808 | 0.822 | 0.98 | 100.9 |

The errors of (100) in J/m² are 0.000 for further relaxation, 0.036 for the thickness, 0.026 for a rearrangement that molecules set off and 0.000 for the mesh, which combine as √(0.000² + 0.036² + 0.026² + 0.000²) = 0.044. The errors of (001) in J/m² are 0.001 for further relaxation, 0.066 for the thickness and 0.000 for the mesh, which combine as √(0.001² + 0.066² + 0.000²) = 0.066. The mesh's was found on (001), and is taken for every face. The error bars cover further relaxation, the thickness and the mesh, and on (100) alone a rearrangement that molecules set off. They don't cover the functional's own error.

The least work that parts the crystal along (100) is that of making two faces, 2γ = 1.148 J/m². A real crack takes more.

### Result

Of the 2 faces calculated in r²SCAN+rVV10, the lowest is (100) at 0.57 ± 0.04 J/m², with O and Cu outermost on top and O and Se below. Its cut breaks 2 Cu–O bonds and 6 Sr–O bonds in each surface cell. Making two such faces takes 2γ = 1.15 J/m², or 72 meV/Å². Next comes (001) at 0.81 ± 0.07 J/m². PET-MAD gives 0.59 and 0.82 for these. The error bars cover further relaxation, the thickness and the mesh, and on (100) alone a rearrangement that molecules set off. They don't cover the functional's own error. In PET-MAD the 11 faces run from 0.59 to 1.19 J/m².

By PET-MAD's energies the equilibrium crystal has the most area on (100) (26% of its area), (001) (20%) and (1 0 −1) (12%), with a mean of 0.77 J/m².

### Limits

The faces are clean, in vacuum and at 0 K, and have the crystal's own composition. A rearrangement that one shake missed, a reconstruction in a larger cell, another termination or adsorbed molecules could lower them. The two sides of (100) differ, so its energy is their mean. The two sides of (001) differ, so its energy is their mean. In PET-MAD an atom moves over 2 Å on (010) and (011), which may be a reaction. DFT didn't check that, and the ranking depends on it.

## Band edges against the vacuum of Sr₄Cu₈Si₅Se₃O₂₄, polymorph S11

### Set-up

The slabs are cut from polymorph S11, as DFT relaxed it. The slabs are those of the surface energies, with the same indices.

A crystal's levels have no zero of their own, so a slab ties them to the vacuum. A thin slab's own levels are moved by its faces and by confinement, so the crystal's edges are carried into it instead, by the potential at the cores of the atoms in its middle. The ionisation energy runs from the valence top to the vacuum, and the electron affinity from the conduction bottom. Both depend on the face, through its dipole.

### The crystal

In r²SCAN+rVV10 on a 4×3×2 mesh, VASP printed the potential at each atom's core, and the levels at the k-points of the two edges:

```
 average (electrostatic) potential at core
       1-119.2488       2-120.7806       3-120.2920       4-119.1201       5-120.6349
       6-121.0343       7-120.3143       8-120.8375       9-119.8962      10-120.0994
      11-120.5958      12-120.8779      13-121.3413      14-121.3575      15-119.9245
      16-120.6421      17-121.1790      18-119.9878      19-119.9327      20-120.9863
      21-120.6402      22-120.8007      23-120.5164      24-120.3830      25 -88.5162
      26 -88.1006      27 -88.2981      28 -88.4110      29 -88.2185      30 -60.1347
      31 -58.6871      32 -59.5155      33 -58.9572      34 -59.7770      35 -59.8406
      36 -59.5835      37 -59.5276      38 -61.4363      39 -62.0225      40 -61.5301
      41 -60.7991      42 -60.4170      43 -60.6942      44 -60.8685

 k-point     6 :       0.5000    0.3333    0.0000
  band No.  band energies     occupation 
    153       4.1562      2.00000
    154       4.3647      2.00000
    155       4.5255      2.00000
    156       6.5168      0.00000
    157       6.5883      0.00000
    158       6.8052      0.00000

 k-point     8 :       0.0000    0.0000    0.5000
  band No.  band energies     occupation 
    153       4.1229      2.00000
    154       4.4268      2.00000
    155       4.4946      2.00000
    156       6.3152      0.00000
    157       6.7616      0.00000
    158       6.8244      0.00000
```

The highest filled level is 4.526 eV and the lowest empty one 6.315, on the crystal's own zero. The band structure of this state, which has more k-points and is given with its DFT results, found its top 0.000 eV above the mesh's, so at 4.526 eV, and a gap of 1.790.

### The (100) face

The slab has 88 atoms in 2 repeats of the crystal, and as cut is 14.0 Å thick. No thicker one was run in DFT.

This is VASP's electrostatic energy of an electron, averaged over planes, on the slab's own zero. Each pair is a height above the slab's middle in Å and the energy in eV.

```
−14.18 4.436; −13.68 4.436; −13.18 4.436; −12.68 4.436; −12.18 4.436; −11.68 4.435; −11.18 4.435; −10.68 4.434; −10.18 4.433; −9.68 4.432; −9.18 4.429; −8.68 4.416; −8.18 4.357; −7.68 4.055; −7.18 2.375; −6.68 1.424; −6.18 0.866; −5.68 −2.554; −5.18 −6.973; −4.68 −6.313; −4.18 −4.329; −3.68 −2.394; −3.18 −5.107; −2.68 −6.073; −2.18 −3.160; −1.68 −5.765; −1.18 −5.913; −0.68 −4.567; −0.18 −4.565; 0.32 −2.200; 0.82 −1.563; 1.32 −5.911; 1.82 −7.279; 2.32 −5.769; 2.82 −3.257; 3.32 −2.975; 3.82 −5.988; 4.32 −6.679; 4.82 −5.671; 5.32 −6.435; 5.82 −7.169; 6.32 −4.015; 6.82 −0.721; 7.32 2.558; 7.82 3.505; 8.32 3.682; 8.82 3.718; 9.32 3.724; 9.82 3.725; 10.32 3.724; 10.82 3.723; 11.32 3.723; 11.82 3.723; 12.32 3.723; 12.82 3.723; 13.32 3.723; 13.82 3.723; 14.32 3.723
```

The vacuum level, read 1.5 Å from the cell's edge, is 4.436 eV below the slab and 3.723 above it. It changes by 0.000 eV over the next 0.7 Å inward.

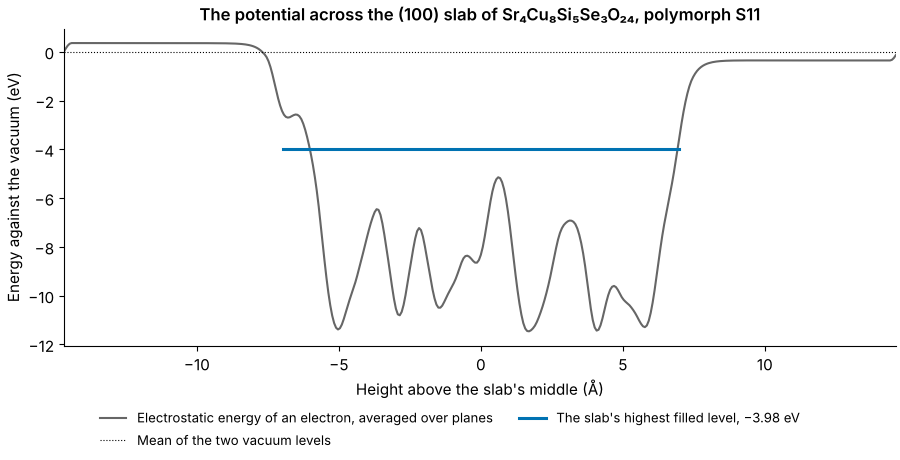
The potential across the (100) slab in r²SCAN+rVV10, with the slab's own highest filled level. The step at the cell's edge is the dipole correction.

VASP printed the potential at each atom's core, and the levels at the k-points of the slab's highest filled one and its lowest empty one:

```
 average (electrostatic) potential at core
       1-124.0808       2-124.7794       3-124.3373       4-123.8919       5-123.9995
       6-124.0953       7-123.4957       8-124.3863       9-123.5629      10-125.1057
      11-124.8956      12-125.0413      13-125.1010      14-125.1891      15-125.1067
      16-125.9448      17-125.0754      18-124.6490      19-124.8069      20-125.3201
      21-125.7874      22-123.8532      23-125.4675      24-126.1076      25-124.6416
      26-125.3843      27-125.1687      28-125.0514      29-124.8785      30-124.7563
      31-125.3815      32-125.5427      33-124.1568      34-125.8964      35-126.3619
      36-125.7818      37-126.0654      38-125.9170      39-125.4254      40-126.2976
      41-125.4692      42-124.2178      43-125.1206      44-125.5506      45-126.0529
      46-123.6844      47-126.6551      48-125.3757      49 -92.4378      50 -92.4513
      51 -92.5743      52 -92.7172      53 -92.8096      54 -93.3559      55 -93.3305
      56 -93.0825      57 -93.0958      58 -93.0743      59 -63.5441      60 -63.4179
      61 -63.2479      62 -64.2529      63 -64.0445      64 -64.0993      65 -64.4385
      66 -64.8803      67 -64.3980      68 -63.6560      69 -63.8434      70 -64.8072
      71 -64.4359      72 -64.8013      73 -64.9601      74 -65.2612      75 -65.4511
      76 -65.6503      77 -66.6550      78 -66.2441      79 -66.7159      80 -66.9560
      81 -64.9125      82 -65.2940      83 -65.5550      84 -65.4916      85 -65.6477
      86 -65.6256      87 -65.6537      88 -66.0980

 k-point     4 :       0.3333    0.5000    0.0000
  band No.  band energies     occupation 
    308      -0.4057      2.00000
    309      -0.2429      2.00000
    310       0.0949      2.00000
    311       1.2881      0.00000
    312       1.4279      0.00000
    313       1.7794      0.00000

 k-point     3 :       0.0000    0.5000    0.0000
  band No.  band energies     occupation 
    308      -0.4299      2.00000
    309      -0.2578      2.00000
    310       0.0600      2.00000
    311       1.2621      0.00000
    312       1.2968      0.00000
    313       1.6344      0.00000
```

The potential at each atom's core, in eV, is compared with that at the same site of the crystal. The atoms marked as inner give the shift between the two zeros, and the others show how far the face's influence reaches.

| Atom | Height (Å) | In the slab | In the crystal | Shift | Inner |
| --- | --- | --- | --- | --- | --- |
| O 1 | −6.93 | −124.081 | −120.801 | −3.280 |  |
| Se 75 | −6.61 | −65.451 | −61.530 | −3.921 |  |
| O 2 | −5.73 | −124.779 | −120.640 | −4.139 |  |
| Cu 59 | −5.54 | −63.544 | −59.528 | −4.017 |  |
| O 3 | −5.38 | −124.337 | −120.383 | −3.954 |  |
| O 4 | −5.28 | −123.892 | −120.099 | −3.793 |  |
| Sr 81 | −5.28 | −64.912 | −60.417 | −4.495 |  |
| Cu 60 | −5.26 | −63.418 | −58.687 | −4.731 |  |
| O 5 | −5.15 | −123.999 | −119.896 | −4.103 |  |
| O 6 | −5.11 | −124.095 | −119.933 | −4.163 |  |
| O 7 | −4.89 | −123.496 | −120.516 | −2.979 |  |
| Sr 82 | −4.86 | −65.294 | −60.694 | −4.600 |  |
| O 8 | −4.71 | −124.386 | −120.314 | −4.072 |  |
| Sr 83 | −4.44 | −65.555 | −60.868 | −4.687 |  |
| Si 49 | −4.39 | −92.438 | −88.411 | −4.027 |  |
| Si 50 | −4.25 | −92.451 | −88.516 | −3.935 |  |
| O 9 | −4.15 | −123.563 | −119.120 | −4.443 |  |
| O 10 | −3.66 | −125.106 | −120.986 | −4.119 |  |
| O 11 | −3.12 | −124.896 | −120.596 | −4.300 |  |
| Se 76 | −3.10 | −65.650 | −61.436 | −4.214 |  |
| Cu 61 | −3.10 | −63.248 | −58.957 | −4.291 |  |
| O 13 | −3.08 | −125.101 | −120.838 | −4.263 |  |
| O 12 | −3.06 | −125.041 | −120.878 | −4.163 |  |
| O 14 | −2.81 | −125.189 | −121.034 | −4.155 |  |
| Si 51 | −2.75 | −92.574 | −88.101 | −4.474 |  |
| O 15 | −2.66 | −125.107 | −120.642 | −4.465 |  |
| O 16 | −2.65 | −125.945 | −121.341 | −4.603 |  |
| Cu 62 | −2.60 | −64.253 | −59.841 | −4.412 |  |
| O 17 | −2.26 | −125.075 | −120.635 | −4.441 | yes |
| O 18 | −1.77 | −124.649 | −119.924 | −4.725 | yes |
| Cu 63 | −1.75 | −64.044 | −59.584 | −4.461 | yes |
| Si 52 | −1.72 | −92.717 | −88.298 | −4.419 | yes |
| O 19 | −1.57 | −124.807 | −120.292 | −4.515 | yes |
| Si 53 | −1.40 | −92.810 | −88.219 | −4.591 | yes |
| Se 77 | −1.23 | −66.655 | −62.023 | −4.633 | yes |
| O 20 | −1.22 | −125.320 | −120.781 | −4.539 | yes |
| Cu 64 | −0.97 | −64.099 | −59.516 | −4.584 | yes |
| O 21 | −0.84 | −125.787 | −121.179 | −4.608 | yes |
| Sr 84 | −0.78 | −65.492 | −60.799 | −4.693 | yes |
| O 22 | −0.65 | −123.853 | −119.249 | −4.604 | yes |
| O 23 | −0.14 | −125.468 | −120.801 | −4.667 | yes |
| Cu 65 | −0.06 | −64.439 | −59.777 | −4.662 | yes |
| O 24 | −0.05 | −126.108 | −121.358 | −4.750 | yes |
| O 25 | 0.03 | −124.642 | −119.988 | −4.654 | yes |
| Cu 66 | 0.14 | −64.880 | −60.135 | −4.746 | yes |
| Se 78 | 0.14 | −66.244 | −61.530 | −4.714 | yes |
| O 26 | 1.19 | −125.384 | −120.640 | −4.744 | yes |
| Cu 67 | 1.22 | −64.398 | −59.528 | −4.870 | yes |
| O 27 | 1.25 | −125.169 | −120.383 | −4.786 | yes |
| Cu 68 | 1.36 | −63.656 | −58.687 | −4.969 | yes |
| O 28 | 1.47 | −125.051 | −120.099 | −4.952 | yes |
| O 29 | 1.62 | −124.879 | −119.896 | −4.982 | yes |
| Sr 85 | 1.67 | −65.648 | −60.417 | −5.231 | yes |
| O 30 | 1.76 | −124.756 | −119.933 | −4.824 | yes |
| Sr 86 | 1.85 | −65.626 | −60.694 | −4.931 | yes |
| O 31 | 1.94 | −125.382 | −120.516 | −4.865 | yes |
| Sr 87 | 2.22 | −65.654 | −60.868 | −4.785 | yes |
| O 32 | 2.26 | −125.543 | −120.314 | −5.228 | yes |
| Si 54 | 2.50 | −93.356 | −88.411 | −4.945 | yes |
| Si 55 | 2.65 | −93.331 | −88.516 | −4.814 |  |
| O 33 | 3.17 | −124.157 | −119.120 | −5.037 |  |
| O 34 | 3.28 | −125.896 | −120.986 | −4.910 |  |
| Cu 69 | 3.72 | −63.843 | −58.957 | −4.886 |  |
| O 36 | 3.74 | −125.782 | −120.878 | −4.904 |  |
| Se 79 | 3.90 | −66.716 | −61.436 | −5.280 |  |
| O 37 | 3.92 | −126.065 | −120.838 | −5.228 |  |
| O 35 | 3.93 | −126.362 | −120.596 | −5.766 |  |
| O 38 | 4.02 | −125.917 | −121.034 | −4.883 |  |
| O 40 | 4.17 | −126.298 | −121.341 | −4.956 |  |
| O 39 | 4.22 | −125.425 | −120.642 | −4.783 |  |
| Cu 70 | 4.28 | −64.807 | −59.841 | −4.967 |  |
| Si 56 | 4.39 | −93.082 | −88.101 | −4.982 |  |
| O 42 | 4.61 | −124.218 | −119.924 | −4.293 |  |
| O 41 | 4.85 | −125.469 | −120.635 | −4.834 |  |
| Cu 71 | 5.17 | −64.436 | −59.584 | −4.852 |  |
| Si 57 | 5.24 | −93.096 | −88.298 | −4.798 |  |
| Si 58 | 5.30 | −93.074 | −88.219 | −4.856 |  |
| Cu 72 | 5.42 | −64.801 | −59.516 | −5.286 |  |
| Se 80 | 5.57 | −66.956 | −62.023 | −4.934 |  |
| O 43 | 5.77 | −125.121 | −120.292 | −4.829 |  |
| O 44 | 5.88 | −125.551 | −120.781 | −4.770 |  |
| Sr 88 | 5.89 | −66.098 | −60.799 | −5.299 |  |
| O 45 | 6.03 | −126.053 | −121.179 | −4.874 |  |
| O 46 | 6.15 | −123.684 | −119.249 | −4.436 |  |
| Cu 74 | 6.45 | −65.261 | −60.135 | −5.127 |  |
| O 48 | 6.56 | −125.376 | −119.988 | −5.388 |  |
| Cu 73 | 6.61 | −64.960 | −59.777 | −5.183 |  |
| O 47 | 6.80 | −126.655 | −121.358 | −5.298 |  |

The 31 inner atoms' mean shift is −4.746 eV, with a scatter of 0.104 about a slope that, if it went on, would drop 0.83 eV from the middle to a side.

No band edges are taken from this face, since its two sides differ, and its middle holds a field of about 0.1 V/Å, in a slab 14 Å thick. Its own highest filled level lies 4.34 and 3.63 eV under the vacuum below and above.

### The (001) face

The slab has 44 atoms in 1 repeat of the crystal, and as cut is 11.7 Å thick. No thicker one was run in DFT.

This is VASP's electrostatic energy of an electron, averaged over planes, on the slab's own zero. Each pair is a height above the slab's middle in Å and the energy in eV.

```
−13.05 3.685; −12.55 3.685; −12.05 3.686; −11.55 3.686; −11.05 3.687; −10.55 3.688; −10.05 3.689; −9.55 3.691; −9.05 3.692; −8.55 3.693; −8.05 3.691; −7.55 3.679; −7.05 3.620; −6.55 3.322; −6.05 1.676; −5.55 −3.669; −5.05 −4.943; −4.55 −3.078; −4.05 −1.145; −3.55 −5.538; −3.05 −5.311; −2.55 −7.933; −2.05 −8.351; −1.55 −3.970; −1.05 −2.783; −0.55 −2.607; −0.05 −5.047; 0.45 −5.543; 0.95 −7.592; 1.45 −2.852; 1.95 −1.948; 2.45 −5.817; 2.95 −5.334; 3.45 −5.732; 3.95 −2.634; 4.45 −4.257; 4.95 −1.867; 5.45 −1.776; 5.95 −0.262; 6.45 2.401; 6.95 2.994; 7.45 3.117; 7.95 3.142; 8.45 3.147; 8.95 3.148; 9.45 3.148; 9.95 3.148; 10.45 3.147; 10.95 3.147; 11.45 3.147; 11.95 3.146; 12.45 3.146; 12.95 3.146
```

The vacuum level, read 1.5 Å from the cell's edge, is 3.686 eV below the slab and 3.146 above it. It changes by 0.001 eV over the next 0.7 Å inward.

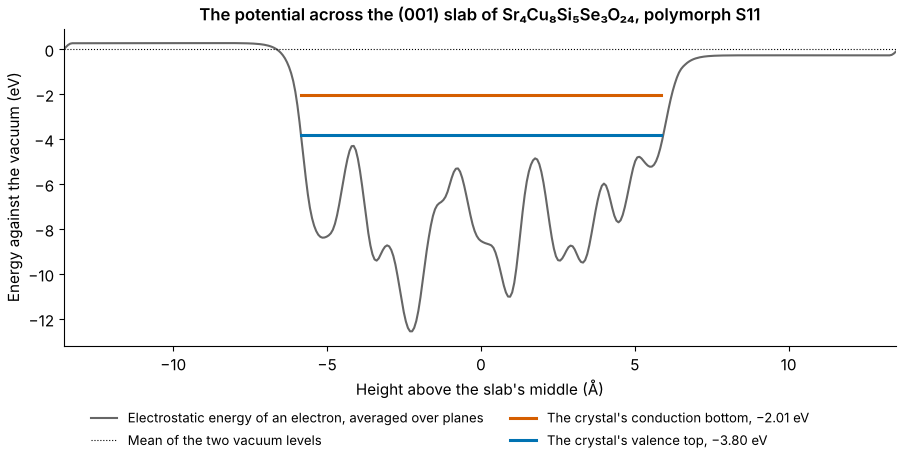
The potential across the (001) slab in r²SCAN+rVV10, with the crystal's band edges placed on it. The step at the cell's edge is the dipole correction.

VASP printed the potential at each atom's core, and the levels at the k-points of the slab's highest filled one and its lowest empty one:

```
 average (electrostatic) potential at core
       1-123.8704       2-123.0660       3-124.7984       4-125.5338       5-125.1856
       6-125.0980       7-125.9804       8-124.6971       9-124.0705      10-125.8604
      11-125.6592      12-125.0852      13-124.9137      14-125.4065      15-125.6378
      16-124.7426      17-125.6095      18-125.6536      19-125.1811      20-125.9700
      21-124.8235      22-125.7416      23-125.5920      24-125.4827      25 -92.3035
      26 -93.1589      27 -93.4818      28 -93.1714      29 -93.1295      30 -64.1679
      31 -63.3911      32 -64.4399      33 -64.0685      34 -64.3847      35 -64.3001
      36 -64.7092      37 -64.7477      38 -66.2170      39 -66.4523      40 -66.4772
      41 -66.2965      42 -65.7987      43 -65.7690      44 -66.3742

 k-point     4 :       0.3333    0.3333    0.0000
  band No.  band energies     occupation 
    153      -0.6406      2.00000
    154      -0.6193      2.00000
    155      -0.2343      2.00000
    156       1.6304      0.00000
    157       1.9354      0.00000
    158       2.0313      0.00000

 k-point     1 :       0.0000    0.0000    0.0000
  band No.  band energies     occupation 
    153      -0.6201      2.00000
    154      -0.5822      2.00000
    155      -0.2805      2.00000
    156       1.3844      0.00000
    157       1.7032      0.00000
    158       2.0312      0.00000
```

The potential at each atom's core, in eV, is compared with that at the same site of the crystal. The atoms marked as inner give the shift between the two zeros, and the others show how far the face's influence reaches.

| Atom | Height (Å) | In the slab | In the crystal | Shift | Inner |
| --- | --- | --- | --- | --- | --- |
| O 1 | −5.54 | −123.870 | −120.292 | −3.578 |  |
| O 2 | −5.44 | −123.066 | −119.120 | −3.946 |  |
| Sr 41 | −5.26 | −66.296 | −60.694 | −5.602 |  |
| Cu 30 | −5.15 | −64.168 | −60.135 | −4.033 |  |
| O 3 | −4.86 | −124.798 | −120.516 | −4.282 |  |
| Si 25 | −4.63 | −92.303 | −88.101 | −4.203 |  |
| O 4 | −3.63 | −125.534 | −121.034 | −4.499 |  |
| O 5 | −3.57 | −125.186 | −120.635 | −4.551 |  |
| Si 26 | −3.44 | −93.159 | −88.516 | −4.643 |  |
| O 6 | −3.27 | −125.098 | −119.896 | −5.202 |  |
| Cu 31 | −2.71 | −63.391 | −58.687 | −4.704 |  |
| O 7 | −2.69 | −125.980 | −120.986 | −4.994 |  |
| Sr 42 | −2.48 | −65.799 | −60.799 | −5.000 |  |
| O 8 | −2.39 | −124.697 | −119.933 | −4.764 |  |
| Si 27 | −2.08 | −93.482 | −88.411 | −5.071 | yes |
| Si 28 | −2.00 | −93.171 | −88.298 | −4.873 | yes |
| O 9 | −1.99 | −124.070 | −119.249 | −4.822 | yes |
| O 10 | −1.33 | −125.860 | −120.878 | −4.983 | yes |
| O 11 | −1.22 | −125.659 | −120.781 | −4.879 | yes |
| O 12 | −0.99 | −125.085 | −120.099 | −4.986 | yes |
| O 13 | −0.40 | −124.914 | −119.924 | −4.989 | yes |
| Cu 32 | 0.00 | −64.440 | −59.528 | −4.912 | yes |
| Sr 43 | 0.04 | −65.769 | −60.868 | −4.901 | yes |
| Si 29 | 0.13 | −93.129 | −88.219 | −4.911 | yes |
| O 14 | 0.85 | −125.406 | −120.640 | −4.766 | yes |
| Cu 33 | 0.92 | −64.069 | −58.957 | −5.111 | yes |
| O 15 | 0.93 | −125.638 | −120.642 | −4.996 | yes |
| Cu 34 | 0.95 | −64.385 | −59.516 | −4.869 | yes |
| O 16 | 1.01 | −124.743 | −119.988 | −4.755 | yes |
| O 17 | 1.22 | −125.609 | −120.596 | −5.014 | yes |
| Se 38 | 2.13 | −66.217 | −61.530 | −4.687 | yes |
| O 18 | 2.40 | −125.654 | −120.801 | −4.853 |  |
| Cu 35 | 2.73 | −64.300 | −59.777 | −4.523 |  |
| Cu 36 | 2.77 | −64.709 | −59.841 | −4.869 |  |
| Se 39 | 2.91 | −66.452 | −61.436 | −5.016 |  |
| O 19 | 3.17 | −125.181 | −120.314 | −4.867 |  |
| O 21 | 3.45 | −124.823 | −120.383 | −4.441 |  |
| O 20 | 3.61 | −125.970 | −120.838 | −5.132 |  |
| Sr 44 | 4.17 | −66.374 | −60.417 | −5.957 |  |
| Cu 37 | 4.42 | −64.748 | −59.584 | −5.164 |  |
| O 22 | 4.47 | −125.742 | −121.358 | −4.384 |  |
| O 23 | 4.56 | −125.592 | −121.341 | −4.251 |  |
| Se 40 | 5.54 | −66.477 | −62.023 | −4.455 |  |
| O 24 | 5.60 | −125.483 | −121.179 | −4.304 |  |

The 17 inner atoms' mean shift is −4.913 eV, with a scatter of 0.106 about a slope that, if it went on, would drop 0.14 eV from the middle to a side.

So the crystal's valence top lies at 4.526 + (−4.913) = −0.387 eV on the slab's zero. The ionisation energy is 3.416 − (−0.387) = 3.803 eV, as the mean of 4.07 below and 3.53 above. The electron affinity is that less the gap, 3.803 − 1.790 = 2.013 eV.

To test the mesh, the slab's starting geometry is run on 3×3×1 and on 4×4×1. The cores' potentials and the planar averages, on each in turn:

```
 average (electrostatic) potential at core
       1-123.9376       2-123.1054       3-124.8003       4-125.4587       5-125.1200
       6-125.0272       7-125.9171       8-124.6109       9-124.0976      10-125.8312
      11-125.5955      12-124.9926      13-124.8495      14-125.3579      15-125.5929
      16-124.6354      17-125.5479      18-125.5775      19-125.1292      20-125.9462
      21-124.7123      22-125.6499      23-125.5432      24-125.4837      25 -92.3183
      26 -93.1057      27 -93.4139      28 -93.1400      29 -93.0582      30 -64.2379
      31 -63.2885      32 -64.3803      33 -64.0831      34 -64.2929      35 -64.2069
      36 -64.6125      37 -64.7158      38 -66.1519      39 -66.4261      40 -66.4588
      41 -66.3313      42 -65.8084      43 -65.7026      44 -66.3277

−12.05 3.564; −10.55 3.570; −9.05 3.578; −7.55 3.566; −6.05 1.537; −4.55 −2.918; −3.05 −5.400; −1.55 −3.887; −0.05 −4.987; 1.45 −2.771; 2.95 −5.404; 4.45 −4.137; 5.95 −0.484; 7.45 3.168; 8.95 3.197; 10.45 3.191; 11.95 3.185

 average (electrostatic) potential at core
       1-123.9373       2-123.1053       3-124.8000       4-125.4585       5-125.1198
       6-125.0271       7-125.9170       8-124.6112       9-124.0979      10-125.8312
      11-125.5956      12-124.9928      13-124.8496      14-125.3581      15-125.5930
      16-124.6354      17-125.5482      18-125.5777      19-125.1293      20-125.9463
      21-124.7123      22-125.6500      23-125.5434      24-125.4837      25 -92.3184
      26 -93.1057      27 -93.4140      28 -93.1401      29 -93.0583      30 -64.2379
      31 -63.2885      32 -64.3804      33 -64.0832      34 -64.2929      35 -64.2070
      36 -64.6125      37 -64.7158      38 -66.1519      39 -66.4262      40 -66.4590
      41 -66.3313      42 -65.8085      43 -65.7027      44 -66.3277

−12.05 3.564; −10.55 3.570; −9.05 3.578; −7.55 3.566; −6.05 1.536; −4.55 −2.918; −3.05 −5.400; −1.55 −3.887; −0.05 −4.987; 1.45 −2.771; 2.95 −5.404; 4.45 −4.137; 5.95 −0.484; 7.45 3.168; 8.95 3.197; 10.45 3.191; 11.95 3.185
```

The vacuum level less the inner cores' mean is 3.375 − (−101.807) = 105.182 eV on the first, and 3.375 − (−101.807) = 105.182 on the second.

At each point of the relaxation the driver returned the mean vacuum level and the held cores' mean potential, in eV.

| Point | Vacuum | Cores | Difference |
| --- | --- | --- | --- |
| 1 | 3.374 | −101.807 | 105.181 |
| 2 | 3.416 | −101.862 | 105.278 |

For both energies the error in eV is 0.106 for the inner cores' scatter, 0.140 for the field inside, 0.097 for the last step of the relaxation and 0.000 for the mesh, which combine as √(0.106² + 0.140² + 0.097² + 0.000²) = 0.201. The slab's highest filled level lies 0.15 eV above the crystal's valence top. Within the atoms' spheres it is 82% Cu d, 12% O p and 3% Cu s, with 5% on the 43% of the atoms that lie within 2.5 Å of the outermost. The slab's lowest empty level lies 0.02 eV below the crystal's conduction bottom. Within the atoms' spheres it is 26% O p, 21% Se p and 18% Cu d, with 38% on the 43% of the atoms that lie within 2.5 Å of the outermost.

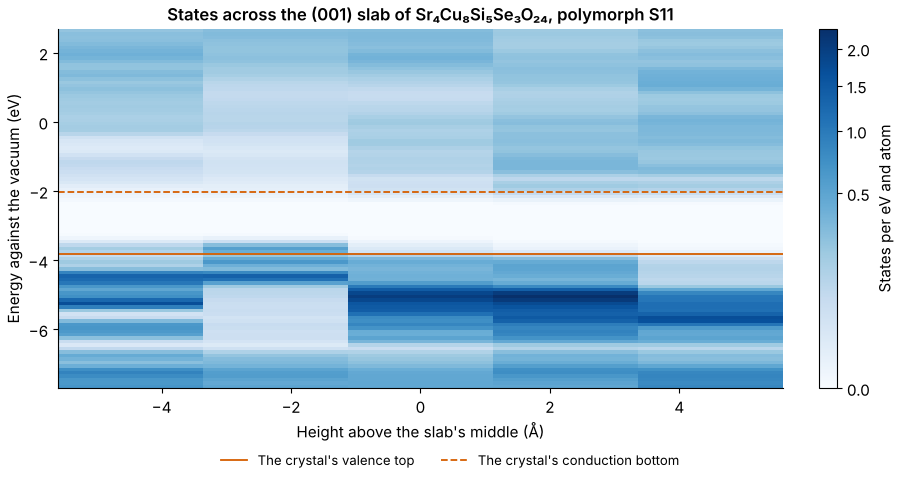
The density of states in slices across the (001) slab in r²SCAN+rVV10, counting only what lies within the atoms' spheres, with each atom shared between its two nearest slices. It comes from a 3×3×1 mesh with each level broadened by a Gaussian of 0.1 eV, so edges are blurred and a wide band can show false dips. The colour scale is stretched at its low end, so that faint states show.

These are the states per eV and atom near the edges, by slices of height in Å. Energies are in eV from the crystal's valence top.

| Energy | −5.6 to −3.4 | −3.4 to −1.1 | −1.1 to 1.1 | 1.1 to 3.4 | 3.4 to 5.6 |
| --- | --- | --- | --- | --- | --- |
| −2.45 | 0.264 | 0.050 | 0.504 | 0.699 | 0.504 |
| −2.25 | 0.624 | 0.045 | 0.424 | 0.897 | 0.470 |
| −2.05 | 0.635 | 0.067 | 0.846 | 0.970 | 1.066 |
| −1.85 | 0.071 | 0.036 | 0.786 | 1.484 | 1.699 |
| −1.65 | 0.211 | 0.064 | 1.441 | 1.426 | 1.131 |
| −1.45 | 1.694 | 0.058 | 1.561 | 1.778 | 1.162 |
| −1.25 | 0.727 | 0.089 | 2.019 | 2.311 | 1.030 |
| −1.05 | 0.488 | 0.101 | 1.453 | 1.401 | 0.479 |
| −0.85 | 1.034 | 0.531 | 0.582 | 0.436 | 0.102 |
| −0.65 | 1.322 | 1.366 | 0.386 | 0.418 | 0.109 |
| −0.45 | 0.279 | 0.305 | 0.345 | 0.499 | 0.127 |
| −0.25 | 0.195 | 0.635 | 0.426 | 0.436 | 0.095 |
| −0.05 | 0.068 | 0.223 | 0.126 | 0.097 | 0.017 |
| 0.15 | 0.171 | 0.550 | 0.018 | 0.003 | 0.000 |
| 0.35 | 0.017 | 0.055 | 0.001 | 0.000 | 0.000 |
| 0.55 | 0.000 | 0.000 | 0.000 | 0.000 | 0.000 |
| 0.75 | 0.000 | 0.000 | 0.000 | 0.000 | 0.000 |
| 0.95 | 0.000 | 0.000 | 0.000 | 0.000 | 0.000 |
| 1.15 | 0.000 | 0.000 | 0.000 | 0.000 | 0.000 |
| 1.35 | 0.000 | 0.000 | 0.000 | 0.000 | 0.000 |
| 1.55 | 0.000 | 0.000 | 0.001 | 0.003 | 0.003 |
| 1.75 | 0.003 | 0.004 | 0.024 | 0.075 | 0.063 |
| 1.95 | 0.009 | 0.008 | 0.050 | 0.190 | 0.170 |
| 2.15 | 0.030 | 0.016 | 0.040 | 0.095 | 0.097 |
| 2.35 | 0.055 | 0.032 | 0.122 | 0.272 | 0.296 |
| 2.55 | 0.083 | 0.037 | 0.124 | 0.339 | 0.272 |
| 2.75 | 0.072 | 0.034 | 0.136 | 0.324 | 0.205 |
| 2.95 | 0.017 | 0.018 | 0.116 | 0.237 | 0.218 |
| 3.15 | 0.019 | 0.033 | 0.187 | 0.258 | 0.293 |
| 3.35 | 0.045 | 0.043 | 0.159 | 0.265 | 0.295 |
| 3.55 | 0.170 | 0.098 | 0.142 | 0.231 | 0.323 |
| 3.75 | 0.165 | 0.115 | 0.195 | 0.280 | 0.349 |
| 3.95 | 0.149 | 0.104 | 0.157 | 0.234 | 0.335 |
| 4.15 | 0.183 | 0.103 | 0.109 | 0.166 | 0.233 |

### The hybrid's correction

A semilocal functional usually puts a crystal's filled levels too high and its gap too narrow. The effect of the hybrid HSE06 is found on a thin slab of 44 atoms cut on (100) and relaxed in PET-MAD, and on the crystal. Each is run in both functionals at one geometry, cutoff (500 eV) and mesh, so that those errors cancel. The slab gives the move of the valence top against the vacuum, and the crystal the change of the gap.

The thin slab in r²SCAN+rVV10, with its cycles, its levels at the two edges and its planar average:

```
       N       E                     dE             d eps       ncg     rms          rms(c)
DAV:   1    -0.466710037705E+03   -0.46671E+03   -0.10210E+01  1080   0.164E+01    0.162E+01
DAV:   2    -0.466590954264E+03    0.11908E+00   -0.13132E+00  1005   0.765E+00    0.123E+01
DAV:   3    -0.466515460328E+03    0.75494E-01   -0.56244E-01  1200   0.393E+00    0.518E+00
DAV:   4    -0.466497020761E+03    0.18440E-01   -0.15532E-01  1170   0.245E+00    0.142E+00
DAV:   5    -0.466487813662E+03    0.92071E-02   -0.42224E-02  1185   0.119E+00    0.724E-01
DAV:   6    -0.466483164772E+03    0.46489E-02   -0.22113E-02  1395   0.860E-01    0.303E-01
DAV:   7    -0.466483017452E+03    0.14732E-03   -0.37873E-03  1125   0.282E-01    0.225E-01
DAV:   8    -0.466483040396E+03   -0.22944E-04   -0.11133E-03  1335   0.187E-01    0.154E-01
DAV:   9    -0.466483451883E+03   -0.41149E-03   -0.73680E-04  1140   0.150E-01    0.102E-01
DAV:  10    -0.466484567237E+03   -0.11154E-02   -0.93563E-04  1185   0.158E-01    0.523E-02
DAV:  11    -0.466485188133E+03   -0.62090E-03   -0.46692E-04   960   0.837E-02    0.385E-02
DAV:  12    -0.466485649327E+03   -0.46119E-03   -0.26523E-04  1230   0.644E-02    0.298E-02
DAV:  13    -0.466486350324E+03   -0.70100E-03   -0.33447E-04   960   0.645E-02    0.288E-02
DAV:  14    -0.466486678279E+03   -0.32796E-03   -0.18729E-04  1140   0.449E-02    0.240E-02
DAV:  15    -0.466487032488E+03   -0.35421E-03   -0.39353E-04  1035   0.672E-02    0.196E-02
DAV:  16    -0.466487019272E+03    0.13216E-04   -0.13917E-04  1125   0.456E-02    0.138E-02
DAV:  17    -0.466487038603E+03   -0.19331E-04   -0.21655E-05   720   0.207E-02    0.111E-02
DAV:  18    -0.466487089942E+03   -0.51340E-04   -0.27405E-05   690   0.256E-02    0.781E-03
DAV:  19    -0.466487138635E+03   -0.48693E-04   -0.31278E-05   810   0.218E-02    0.781E-03
DAV:  20    -0.466487212194E+03   -0.73558E-04   -0.95424E-06   600   0.155E-02    0.593E-03
DAV:  21    -0.466487255603E+03   -0.43410E-04   -0.18089E-05   645   0.199E-02    0.492E-03
DAV:  22    -0.466487270989E+03   -0.15386E-04   -0.10763E-05   660   0.155E-02    0.448E-03
DAV:  23    -0.466487352574E+03   -0.81585E-04   -0.90341E-06   540   0.128E-02    0.349E-03
DAV:  24    -0.466487402558E+03   -0.49984E-04   -0.19152E-05   720   0.152E-02    0.250E-03
DAV:  25    -0.466487411967E+03   -0.94089E-05   -0.69415E-06   660   0.121E-02
   1 F= -.46648741E+03 E0= -.46648741E+03  d E =-.827965E-35

 k-point     2 :       0.5000    0.0000    0.0000
  band No.  band energies     occupation 
    153      -2.1725      2.00000
    154      -2.0615      2.00000
    155      -1.6806      2.00000
    156       0.1739      0.00000
    157       0.5361      0.00000
    158       0.6743      0.00000

−10.76 2.831; −10.26 2.831; −9.76 2.832; −9.26 2.832; −8.76 2.833; −8.26 2.833; −7.76 2.834; −7.26 2.834; −6.76 2.834; −6.26 2.834; −5.76 2.833; −5.26 2.823; −4.76 2.772; −4.26 2.488; −3.76 0.923; −3.26 0.001; −2.76 −1.049; −2.26 −5.630; −1.76 −9.596; −1.26 −7.858; −0.76 −6.446; −0.26 −3.207; 0.24 −5.588; 0.74 −8.106; 1.24 −7.867; 1.74 −6.758; 2.24 −7.562; 2.74 −5.773; 3.24 −2.853; 3.74 −0.351; 4.24 1.296; 4.74 2.433; 5.24 2.622; 5.74 2.657; 6.24 2.665; 6.74 2.666; 7.24 2.667; 7.74 2.667; 8.24 2.667; 8.74 2.666; 9.24 2.666; 9.74 2.666; 10.24 2.666; 10.74 2.665
```

The crystal in r²SCAN+rVV10:

```
       N       E                     dE             d eps       ncg     rms          rms(c)
DAV:   1    -0.473327213762E+03   -0.47333E+03   -0.91165E+00  4095   0.161E+01    0.162E+01
DAV:   2    -0.473245322886E+03    0.81891E-01   -0.30785E+00  3705   0.154E+01    0.951E+00
DAV:   3    -0.473238249415E+03    0.70735E-02   -0.18482E+00  3720   0.133E+01    0.617E+00
DAV:   4    -0.473146940878E+03    0.91309E-01   -0.86373E-01  4095   0.976E+00    0.183E+00
DAV:   5    -0.473129439700E+03    0.17501E-01   -0.14907E-01  4305   0.349E+00    0.474E-01
DAV:   6    -0.473131775882E+03   -0.23362E-02   -0.37910E-02  4575   0.954E-01    0.465E-01
DAV:   7    -0.473131839206E+03   -0.63324E-04   -0.55902E-03  3855   0.517E-01    0.269E-01
DAV:   8    -0.473131893711E+03   -0.54505E-04   -0.17757E-03  5190   0.279E-01    0.149E-01
DAV:   9    -0.473131899961E+03   -0.62493E-05   -0.57210E-04  4770   0.208E-01    0.633E-02
DAV:  10    -0.473131890188E+03    0.97724E-05   -0.20944E-04  3165   0.117E-01    0.355E-02
DAV:  11    -0.473131889957E+03    0.23102E-06   -0.57493E-05  3135   0.492E-02
   1 F= -.47313189E+03 E0= -.47313189E+03  d E =-.829550E-26

 k-point     4 :       0.5000    0.5000    0.0000
  band No.  band energies     occupation 
    153       4.1627      2.00000
    154       4.3903      2.00000
    155       4.5359      2.00000
    156       6.5273      0.00000
    157       6.5808      0.00000
    158       6.8272      0.00000

 k-point     5 :       0.0000    0.0000    0.5000
  band No.  band energies     occupation 
    153       4.1306      2.00000
    154       4.4343      2.00000
    155       4.5017      2.00000
    156       6.3172      0.00000
    157       6.7634      0.00000
    158       6.8255      0.00000
```

The thin slab in HSE06, with its cycles, its levels at the two edges and its planar average:

```
       N       E                     dE             d eps       ncg     rms          rms(c)
DAV:   1    -0.349646975170E+03   -0.34965E+03   -0.12969E+01  1350   0.222E+01    0.932E+00
DAV:   2    -0.349372063035E+03    0.27491E+00   -0.28023E+00  1065   0.142E+01    0.708E+00
DAV:   3    -0.349323407988E+03    0.48655E-01   -0.13772E+00  1425   0.621E+00    0.556E+00
DAV:   4    -0.349415041388E+03   -0.91633E-01   -0.89326E-01   900   0.863E+00    0.405E+00
DAV:   5    -0.349313526051E+03    0.10152E+00   -0.17240E-01  1200   0.317E+00    0.192E+00
DAV:   6    -0.349272250500E+03    0.41276E-01   -0.27068E-01  1125   0.440E+00    0.947E-01
DAV:   7    -0.349283955810E+03   -0.11705E-01   -0.68435E-02  1185   0.115E+00    0.343E-01
DAV:   8    -0.349284117274E+03   -0.16146E-03   -0.44897E-03  1230   0.421E-01    0.230E-01
DAV:   9    -0.349284186026E+03   -0.68752E-04   -0.13801E-03  1395   0.182E-01    0.185E-01
DAV:  10    -0.349284407298E+03   -0.22127E-03   -0.63295E-04  1290   0.171E-01    0.122E-01
DAV:  11    -0.349285276931E+03   -0.86963E-03   -0.14443E-03  1125   0.197E-01    0.727E-02
DAV:  12    -0.349285516748E+03   -0.23982E-03   -0.41112E-04  1275   0.119E-01    0.623E-02
DAV:  13    -0.349285531957E+03   -0.15209E-04   -0.59943E-05  1155   0.370E-02    0.499E-02
DAV:  14    -0.349285630182E+03   -0.98225E-04   -0.36498E-05  1155   0.470E-02    0.502E-02
DAV:  15    -0.349286034531E+03   -0.40435E-03   -0.22020E-04  1215   0.821E-02    0.295E-02
DAV:  16    -0.349286262855E+03   -0.22832E-03   -0.10962E-04  1305   0.478E-02    0.301E-02
DAV:  17    -0.349286295173E+03   -0.32318E-04   -0.12113E-05   780   0.204E-02    0.214E-02
DAV:  18    -0.349286602600E+03   -0.30743E-03   -0.23302E-04  1185   0.753E-02    0.262E-02
DAV:  19    -0.349286895427E+03   -0.29283E-03   -0.91491E-05  1080   0.464E-02    0.268E-02
DAV:  20    -0.349286926638E+03   -0.31211E-04   -0.32965E-05  1080   0.311E-02    0.170E-02
DAV:  21    -0.349286949510E+03   -0.22872E-04   -0.36958E-05  1140   0.270E-02    0.837E-03
DAV:  22    -0.349287073092E+03   -0.12358E-03   -0.14532E-05   735   0.146E-02    0.101E-02
DAV:  23    -0.349287118228E+03   -0.45136E-04   -0.81916E-06   675   0.223E-02    0.673E-03
DAV:  24    -0.349287132670E+03   -0.14441E-04   -0.32137E-06   660   0.104E-02    0.331E-03
DAV:  25    -0.349287148602E+03   -0.15933E-04   -0.17667E-06   585   0.715E-03    0.482E-03
DAV:  26    -0.349287162612E+03   -0.14009E-04   -0.25731E-06   615   0.687E-03    0.659E-03
DAV:  27    -0.349287165557E+03   -0.29450E-05   -0.17778E-06   660   0.103E-02
   1 F= -.34928717E+03 E0= -.34928717E+03  d E =-.194878E-28

 k-point     2 :       0.5000    0.0000    0.0000
  band No.  band energies     occupation 
    153      -3.1552      2.00000
    154      -2.9940      2.00000
    155      -2.6062      2.00000
    156       0.5843      0.00000
    157       0.9087      0.00000
    158       1.1004      0.00000

−10.76 2.846; −10.26 2.846; −9.76 2.846; −9.26 2.846; −8.76 2.846; −8.26 2.846; −7.76 2.847; −7.26 2.847; −6.76 2.847; −6.26 2.847; −5.76 2.846; −5.26 2.837; −4.76 2.785; −4.26 2.502; −3.76 0.939; −3.26 0.030; −2.76 −0.984; −2.26 −5.525; −1.76 −9.486; −1.26 −7.773; −0.76 −6.399; −0.26 −3.167; 0.24 −5.526; 0.74 −8.011; 1.24 −7.759; 1.74 −6.668; 2.24 −7.507; 2.74 −5.751; 3.24 −2.856; 3.74 −0.382; 4.24 1.241; 4.74 2.364; 5.24 2.548; 5.74 2.581; 6.24 2.587; 6.74 2.589; 7.24 2.589; 7.74 2.589; 8.24 2.589; 8.74 2.589; 9.24 2.589; 9.74 2.589; 10.24 2.588; 10.74 2.588
```

The crystal in HSE06:

```
       N       E                     dE             d eps       ncg     rms          rms(c)
DAV:   1    -0.353191312119E+03   -0.35319E+03   -0.11500E+01  5010   0.222E+01    0.962E+00
DAV:   2    -0.352763002981E+03    0.42831E+00   -0.34231E+00  3645   0.167E+01    0.720E+00
DAV:   3    -0.352761123242E+03    0.18797E-02   -0.16390E+00  5580   0.641E+00    0.591E+00
DAV:   4    -0.352841700513E+03   -0.80577E-01   -0.80527E-01  3600   0.805E+00    0.392E+00
DAV:   5    -0.352733710860E+03    0.10799E+00   -0.23207E-01  4680   0.441E+00    0.101E+00
DAV:   6    -0.352742695444E+03   -0.89846E-02   -0.11371E-01  4980   0.212E+00    0.105E+00
DAV:   7    -0.352743191925E+03   -0.49648E-03   -0.48733E-02  4635   0.150E+00    0.354E-01
DAV:   8    -0.352742811138E+03    0.38079E-03   -0.52896E-03  3975   0.523E-01    0.170E-01
DAV:   9    -0.352742464587E+03    0.34655E-03   -0.28848E-03  5175   0.392E-01    0.132E-01
DAV:  10    -0.352742584467E+03   -0.11988E-03   -0.64853E-04  4530   0.119E-01    0.380E-02
DAV:  11    -0.352742576543E+03    0.79236E-05   -0.70506E-05  5010   0.619E-02    0.324E-02
DAV:  12    -0.352742579674E+03   -0.31310E-05   -0.40825E-05  4605   0.291E-02
   1 F= -.35274258E+03 E0= -.35274258E+03  d E =-.861537E-30

 k-point     7 :       0.0000    0.5000    0.5000
  band No.  band energies     occupation 
    153       3.2510      2.00000
    154       3.4600      2.00000
    155       3.6277      2.00000
    156       6.8793      0.00000
    157       7.1860      0.00000
    158       7.2220      0.00000

 k-point     5 :       0.0000    0.0000    0.5000
  band No.  band energies     occupation 
    153       3.1597      2.00000
    154       3.4287      2.00000
    155       3.6122      2.00000
    156       6.6409      0.00000
    157       7.1724      0.00000
    158       7.2653      0.00000
```

| eV | r²SCAN+rVV10 | HSE06 |
| --- | --- | --- |
| Slab (2×1×1): vacuum level | 2.749 | 2.718 |
| Slab: highest filled level | −1.681 | −2.606 |
| Slab: their difference | 4.430 | 5.324 |
| Crystal (2×2×2): highest filled level | 4.536 | 3.628 |
| Crystal: lowest empty level | 6.317 | 6.641 |
| Crystal: gap on that mesh | 1.781 | 3.013 |

HSE06 changes the ionisation energy by 5.324 − 4.430 = +0.894 eV, and the gap by +1.232 eV, to 3.02. The electron affinity therefore changes by −0.338 eV. These changes are applied to every face, which assumes that the thin slab's levels respond as the crystal's do. As a test, the thin slab's own gap goes from 1.855 to 3.190 eV, a change that differs from the crystal's by 0.103 eV. That is taken as the error of the shift, though it tests the gap and not the valence top alone.

### The alignment

| Face | Ionisation energy, r²SCAN+rVV10 (eV) | Electron affinity (eV) | Ionisation energy, shifted by HSE06 (eV) | Electron affinity (eV) |
| --- | --- | --- | --- | --- |
| (001) | 3.80 | 2.01 | 4.70 | 1.68 |

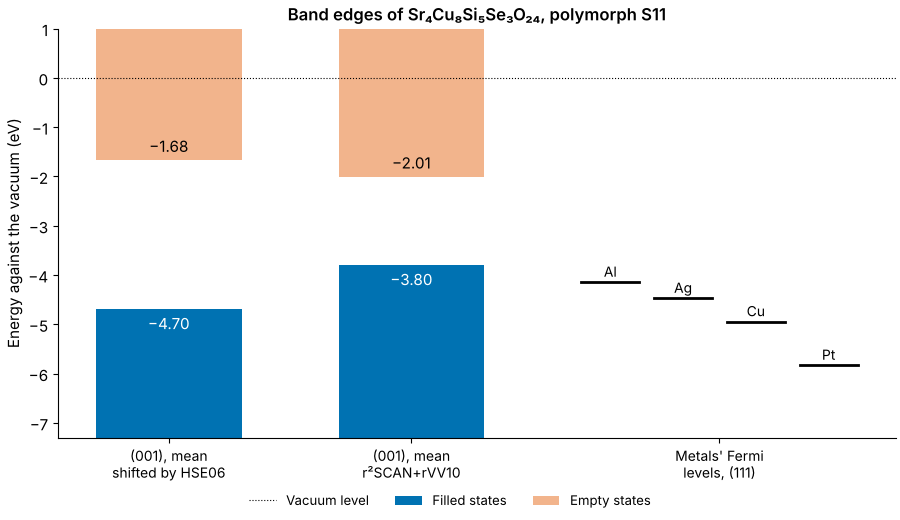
The band edges against the vacuum, face by face, beside the Fermi levels of metals as calculated in r²SCAN+rVV10. A mean is that of a slab's two unlike sides.

In r²SCAN+rVV10 the (001) slab has a filled level 0.15 eV above the valence top, with 5% of it on the outer 43% of the atoms.

By the Schottky–Mott rule a metal of work function Φ has a barrier of Φ less the affinity for electrons, and of the ionisation energy less Φ for holes. A negative barrier means that carriers spill in. Real interfaces have states of their own, which draw the barriers toward a common value. The metals' work functions come from (111) slabs, calculated in r²SCAN+rVV10 by the same method. For each, the Fermi level and the planar average were:

```
Al, 9 layers, 20×20×1 mesh

 E-fermi :   4.0038     XC(G=0):  -7.6679     alpha+bet : -9.9940

−14.64 8.146; −13.14 8.146; −11.64 8.032; −10.14 3.371; −8.64 −3.695; −7.14 −11.490; −5.64 3.044; −4.14 −6.661; −2.64 −9.401; −1.14 3.188; 0.36 −9.142; 1.86 −6.858; 3.36 3.047; 4.86 −11.383; 6.36 −4.547; 7.86 2.814; 9.36 −13.411; 10.86 7.278; 12.36 8.130; 13.86 8.147; 15.36 8.145
```

So Al has 8.146 − (4.004) = 4.14 eV.

```
Ag, 9 layers, 20×20×1 mesh

 E-fermi :   3.0705     XC(G=0):  -8.9833     alpha+bet : -6.3007

−15.12 7.538; −13.62 7.537; −12.12 7.489; −10.62 5.384; −9.12 −10.134; −7.62 −4.396; −6.12 2.654; −4.62 −13.264; −3.12 0.235; −1.62 −0.237; −0.12 −13.071; 1.38 2.918; 2.88 −5.026; 4.38 −9.917; 5.88 3.656; 7.38 −9.875; 8.88 −4.741; 10.38 3.585; 11.88 7.450; 13.38 7.536; 14.88 7.538
```

So Ag has 7.538 − (3.070) = 4.47 eV.

```
Cu, 10 layers, 22×22×1 mesh

 E-fermi :   1.7365     XC(G=0):  -9.4817     alpha+bet : -7.3724

−14.81 6.679; −13.31 6.674; −11.81 6.627; −10.31 4.255; −8.81 −5.879; −7.31 −8.695; −5.81 −1.137; −4.31 0.255; −2.81 −7.567; −1.31 −7.301; 0.19 0.661; 1.69 −1.623; 3.19 −9.003; 4.69 −5.147; 6.19 1.355; 7.69 −3.765; 9.19 −9.046; 10.69 5.743; 12.19 6.656; 13.69 6.675; 15.19 6.680
```

So Cu has 6.679 − (1.736) = 4.94 eV.

```
Pt, 9 layers, 20×20×1 mesh

 E-fermi :   4.3449     XC(G=0): -10.1580     alpha+bet : -9.2344

−14.69 10.172; −13.19 10.170; −11.69 10.127; −10.19 6.765; −8.69 −10.223; −7.19 −10.721; −5.69 3.965; −4.19 −12.144; −2.69 −10.215; −1.19 3.995; 0.31 −12.902; 1.81 −9.117; 3.31 3.831; 4.81 −13.684; 6.31 −8.427; 7.81 4.113; 9.31 −14.334; 10.81 9.616; 12.31 10.164; 13.81 10.171; 15.31 10.172
```

So Pt has 10.172 − (4.345) = 5.83 eV.

The barriers are those on (001), as the mean of its two sides, in the HSE06-shifted levels, whose ionisation energy is 4.70 eV and affinity 1.68 eV.

| Metal | Φ on (111) (eV) | Barrier for electrons (eV) | Barrier for holes (eV) |
| --- | --- | --- | --- |
| Al | 4.14 | 2.47 | 0.55 |
| Ag | 4.47 | 2.79 | 0.23 |
| Cu | 4.94 | 3.27 | −0.25 |
| Pt | 5.83 | 4.15 | −1.13 |

### Wall times

VASP, r²SCAN+rVV10: the crystal of 44 atoms on a 4×3×2 mesh took 17 minutes on a machine with 16 CPU cores. VASP, HSE06 and r²SCAN+rVV10 together: the crystal of 44 atoms on a 2×2×2 mesh took 27 minutes on a machine with 60 CPU cores. VASP, HSE06 and r²SCAN+rVV10 together: the thin slab of 44 atoms on a 2×1×1 mesh took 37 minutes on half of a machine with 60 CPU cores.

### Result

On (001), the lowest of the faces that give band edges in DFT, the ionisation energy is 4.70 ± 0.23 eV and the electron affinity 1.68 ± 0.23 eV in the HSE06-shifted levels, with a gap of 3.02 eV. These are the means of its two unlike sides. The error in eV is 0.106 for the inner cores' scatter, 0.140 for the field inside, 0.097 for the last step of the relaxation, 0.000 for the mesh and 0.103 for the hybrid's shift, which combine as √(0.106² + 0.140² + 0.097² + 0.000² + 0.103²) = 0.226, and leaves out the functional's own. In r²SCAN+rVV10 they are 3.80 and 2.01 eV, which shows how much the functional matters.

By the Schottky–Mott rule, which ignores the interface's own states, the barrier for electrons from Al is 2.47 eV, and that for holes from Pt is none. Water's redox levels weren't simulated, so nothing is claimed about splitting it.

### Limits

The faces are clean and in vacuum. Water, adsorbates or another termination add dipoles, which would move these levels. Spin–orbit coupling is left out, and would move an edge that lies on a heavy element. (100) gives no band edges, since its two sides differ, and its middle holds a field of about 0.1 V/Å, in a slab 14 Å thick.

HSE06's shift comes from a thin slab of (100), a face whose full slab holds an electric field, so it is less sure on the other faces than the ± says.

## Adsorption of small molecules on Sr₄Cu₈Si₅Se₃O₂₄, polymorph S11

### Set-up

The slabs are cut from polymorph S11, as DFT relaxed it. Its indices are those of the surface energies.

The adsorption energy is E = E_both − E_slab − E_molecule, which is negative where the molecule binds. It bears on how the crystal takes to air, and on its use as a sensor or a catalyst.

The face is (100), on its best cut. It is the upper side of the (100) slab, whose other side differs and isn't searched. It is in a slab of 88 atoms whose surface cell is 7.79 by 11.80 Å at 73.5°, with one molecule in it. The sites are searched in PET-MAD, an open machine-learned potential trained on r²SCAN, with the D3 dispersion correction added. In each try the molecule is turned at random, lowered at a random place until it touches, and relaxed together with 28 of the slab's atoms. Those over 4 Å under the top are held. Water is also started split, as OH and H. A molecule counts as split if its own bonds have changed. After each try the molecule is taken away and the face relaxed again. If that lies over 0.05 eV under the clean face, the molecule has also set off a change of the face, and E_slab is the changed face's energy. A try doesn't count if it gains over 6 eV, if it only swaps an H with the slab, or if the molecule or a piece of it ends over 4.5 Å from the slab.

### The search

PET-MAD returned −606.7425 eV for the clean slab, and the following for the molecules alone.

| Molecule | Energy (eV) | Bonds (Å) |
| --- | --- | --- |
| H₂O | −15.3019 | O–H 0.96, O–H 0.96 |
| CO₂ | −24.7570 | C–O 1.16, C–O 1.16 |
| CO | −16.0395 | O–C 1.13 |
| NH₃ | −20.7768 | N–H 1.01, N–H 1.01, N–H 1.01 |

#### H₂O

The contacts are the shortest distance from each of the molecule's elements to the slab, and name the molecule's atom first. The height is its mean above the face's outermost atom.

| Started | Ended | Energy (eV) | E_slab (eV) | Adsorption energy (eV) | Its bonds (Å) | Closest contacts (Å) | Height (Å) | Face's largest move (Å) | Counts |
| --- | --- | --- | --- | --- | --- | --- | --- | --- | --- |
| split | whole | −623.4698 | −606.8830 | −1.285 | O–H 0.96, O–H 1.00 | H–O 1.68, O–Sr 2.53 | 1.09 | 1.62 | yes |
| split | whole | −623.4547 | −606.8837 | −1.269 | O–H 0.96, O–H 1.00 | H–O 1.72, O–Sr 2.54 | 1.12 | 1.60 | yes |
| whole | whole | −623.1430 | −606.7425 | −1.099 | O–H 0.96, O–H 0.98 | H–O 1.84, O–Sr 2.54 | 0.51 | 0.10 | yes |
| whole | whole | −623.1342 | −606.7425 | −1.090 | O–H 0.97, O–H 0.98 | H–O 1.88, O–Sr 2.57 | 0.96 | 0.10 | yes |
| whole | whole | −623.1319 | −606.7425 | −1.087 | O–H 0.97, O–H 0.98 | H–O 1.92, O–Sr 2.57 | 0.95 | 0.13 | yes |
| whole | whole | −623.1022 | −606.7425 | −1.058 | O–H 0.96, O–H 0.98 | H–O 1.81, O–Sr 2.55 | 1.07 | 0.08 | yes |
| whole | whole | −623.0665 | −606.7425 | −1.022 | O–H 0.96, O–H 0.99 | H–O 1.74, O–Sr 2.54 | 1.37 | 0.10 | yes |
| whole | whole | −623.0658 | −606.7425 | −1.021 | O–H 0.96, O–H 1.00 | H–O 1.66, O–Sr 2.52 | 0.47 | 1.23 | yes |
| whole | whole | −623.0071 | −606.7425 | −0.963 | O–H 0.96, O–H 1.01 | H–O 1.58, O–Cu 2.02 | 0.42 | 0.41 | yes |
| split | whole | −622.9634 | −606.7425 | −0.919 | O–H 0.96, O–H 1.01 | H–O 1.62, O–Cu 2.02 | 0.20 | 0.32 | yes, though still falling |
| whole | whole | −622.9564 | −606.7425 | −0.912 | O–H 0.96, O–H 0.99 | H–O 1.75, O–Sr 2.53 | 1.55 | 0.07 | yes |
| whole | whole | −623.0272 | −606.8840 | −0.841 | O–H 0.98, O–H 1.00 | H–O 1.71, O–Cu 1.90 | 0.48 | 1.02 | yes |
| whole | whole | −622.7447 | −606.7425 | −0.700 | O–H 0.96, O–H 1.02 | H–O 1.58, O–Cu 1.87 | 1.18 | 0.90 | yes |
| split | split | −622.7336 | −606.7425 | −0.689 | O–H 0.96 | H–Cu 1.58, O–Cu 1.84 | 0.33 | 1.37 | yes |
| whole | whole | −622.5276 | −606.7425 | −0.483 | O–H 0.96, O–H 0.97 | H–O 2.15, O–Cu 2.23 | 0.99 | 0.29 | yes |
| split | split | −622.5086 | −606.7425 | −0.464 | O–H 0.96 | H–Cu 1.60, O–Cu 1.84 | −0.12 | 1.09 | yes |
| whole | whole | −622.4854 | −606.7425 | −0.441 | O–H 0.96, O–H 0.97 | O–Cu 2.19, H–Cu 2.61 | 0.91 | 0.44 | yes |
| whole | whole | −622.4489 | −606.7425 | −0.405 | O–H 0.96, O–H 0.96 | H–O 2.34, O–Cu 2.39 | 0.91 | 0.13 | yes |
| split | split | −622.3113 | −606.7425 | −0.267 | O–H 0.96 | H–O 0.97, O–Cu 1.87 | −0.45 | 1.25 | yes |
| whole | whole | −622.2622 | −606.7425 | −0.218 | O–H 0.96, O–H 0.96 | H–O 2.00, O–O 2.75 | 2.72 | 0.05 | yes |
| split | split | −622.2295 | −606.7425 | −0.185 | O–H 0.96 | H–O 0.97, O–Cu 1.88 | −0.23 | 1.23 | yes |
| split | split | −622.0547 | −606.7425 | −0.010 | O–H 0.96 | H–O 0.97, O–Cu 1.87 | 0.34 | 0.80 | yes |
| split | split | −621.4519 | −606.7425 | 0.593 | O–H 0.96 | H–Cu 1.56, O–Cu 1.80 | 0.36 | 1.82 | yes |
| split | split | −621.0639 | −606.7425 | 0.981 | O–H 0.96 | H–Cu 1.47, O–Cu 1.77 | 1.37 | 0.78 | yes, though still falling |
| split | split | −621.0456 | −606.7425 | 0.999 | O–H 0.96 | H–Cu 1.50, O–Cu 1.76 | 1.24 | 1.80 | yes |
| split | split | −621.0391 | −606.7425 | 1.005 | O–H 0.96 | H–Cu 1.50, O–Cu 1.76 | 1.19 | 1.80 | yes |
| split | split | −620.8105 | −606.7425 | 1.234 | O–H 0.96 | H–Cu 1.60, O–Cu 1.91 | 0.57 | 0.78 | yes, though still falling |
| split | split | −619.7085 | −606.7425 | 2.336 | O–H 0.95 | H–Cu 1.55, O–Sr 2.21 | 1.02 | 0.36 | yes, though still falling |

#### CO₂

| Started | Ended | Energy (eV) | E_slab (eV) | Adsorption energy (eV) | Its bonds (Å) | Closest contacts (Å) | Height (Å) | Face's largest move (Å) | Counts |
| --- | --- | --- | --- | --- | --- | --- | --- | --- | --- |
| whole | whole | −632.3605 | −606.7425 | −0.861 | C–O 1.15, C–O 1.17 | O–Sr 2.65, C–O 2.77 | 1.71 | 0.05 | yes |
| whole | whole | −632.3593 | −606.7425 | −0.860 | C–O 1.15, C–O 1.17 | O–Sr 2.65, C–O 2.80 | 1.62 | 0.05 | yes |
| whole | whole | −632.3592 | −606.7425 | −0.860 | C–O 1.15, C–O 1.17 | O–Sr 2.65, C–O 2.82 | 1.64 | 0.07 | yes |
| whole | whole | −632.2980 | −606.7425 | −0.799 | C–O 1.15, C–O 1.17 | O–Sr 2.64, C–O 2.70 | 1.95 | 0.04 | yes |
| whole | whole | −632.2963 | −606.7425 | −0.797 | C–O 1.15, C–O 1.17 | O–Sr 2.66, C–O 2.71 | 1.88 | 0.05 | yes |
| whole | whole | −632.2864 | −606.7425 | −0.787 | C–O 1.15, C–O 1.17 | O–Sr 2.66, C–O 2.82 | 1.73 | 0.06 | yes |
| whole | whole | −632.2827 | −606.7425 | −0.783 | C–O 1.15, C–O 1.17 | O–Sr 2.67, C–O 3.02 | 1.23 | 0.16 | yes |
| whole | whole | −632.2183 | −606.7425 | −0.719 | C–O 1.15, C–O 1.17 | O–Sr 2.68, C–O 2.75 | 1.81 | 0.06 | yes |
| whole | whole | −631.9377 | −606.7425 | −0.438 | C–O 1.16, C–O 1.17 | O–Cu 2.54, C–O 3.34 | 1.88 | 0.11 | yes |
| whole | whole | −631.9234 | −606.7425 | −0.424 | C–O 1.16, C–O 1.16 | O–Cu 2.84, C–O 3.18 | 1.92 | 0.07 | yes |
| whole | whole | −631.9211 | −606.7425 | −0.422 | C–O 1.16, C–O 1.16 | O–Cu 2.84, C–O 2.90 | 2.66 | 0.08 | yes |
| whole | whole | −631.9153 | −606.7425 | −0.416 | C–O 1.16, C–O 1.16 | C–O 2.77, O–O 2.95 | 2.75 | 0.08 | yes |
| whole | whole | −631.8676 | −606.7425 | −0.368 | C–O 1.16, C–O 1.16 | O–Cu 2.94, C–Cu 3.29 | 2.28 | 0.10 | yes |
| whole | whole | −631.8068 | −606.7425 | −0.307 | C–O 1.16, C–O 1.17 | O–Cu 2.74, C–Cu 3.52 | 2.66 | 0.09 | yes |

#### CO

| Started | Ended | Energy (eV) | E_slab (eV) | Adsorption energy (eV) | Its bonds (Å) | Closest contacts (Å) | Height (Å) | Face's largest move (Å) | Counts |
| --- | --- | --- | --- | --- | --- | --- | --- | --- | --- |
| whole | whole | −624.4699 | −606.8823 | −1.548 | O–C 1.14 | C–Cu 1.76, O–Cu 2.90 | 0.77 | 0.91 | yes |
| whole | whole | −624.4666 | −606.8831 | −1.544 | O–C 1.14 | C–Cu 1.76, O–Cu 2.90 | 0.75 | 0.90 | yes |
| whole | whole | −624.2798 | −606.7425 | −1.498 | O–C 1.14 | C–Cu 1.77, O–Cu 2.91 | 1.06 | 0.86 | yes |
| whole | whole | −624.2755 | −606.7425 | −1.494 | O–C 1.14 | C–Cu 1.77, O–Cu 2.91 | 1.25 | 0.84 | yes |
| whole | whole | −624.0078 | −606.7425 | −1.226 | O–C 1.14 | C–Cu 1.75, O–Cu 2.89 | 2.07 | 1.44 | yes |
| whole | whole | −623.9014 | −606.7425 | −1.119 | O–C 1.14 | C–Cu 1.75, O–Cu 2.88 | 1.91 | 0.97 | yes, though still falling |
| whole | whole | −623.2957 | −606.7425 | −0.514 | O–C 1.12 | C–Sr 2.95, O–O 3.27 | 1.75 | 0.05 | yes |
| whole | whole | −623.2899 | −606.7425 | −0.508 | O–C 1.12 | C–Sr 2.95, O–O 3.23 | 1.87 | 0.05 | yes |
| whole | whole | −623.0295 | −606.7425 | −0.248 | O–C 1.15 | C–Cu 2.75, O–Cu 3.16 | 1.42 | 0.14 | yes, though still falling |
| whole | whole | −623.0170 | −606.7425 | −0.235 | O–C 1.14 | C–Cu 2.15, O–Cu 2.91 | 2.09 | 0.23 | yes, though still falling |
| whole | whole | −622.9804 | −606.7425 | −0.198 | O–C 1.13 | C–O 3.08, O–O 3.10 | 2.11 | 0.07 | yes |
| whole | whole | −622.9738 | −606.7425 | −0.192 | O–C 1.13 | C–O 2.89, O–O 3.08 | 2.63 | 0.07 | yes |
| whole | whole | −622.9254 | −606.7425 | −0.143 | O–C 1.13 | C–O 3.27, O–O 3.44 | 2.12 | 0.04 | yes |
| whole | whole | −622.9230 | −606.7425 | −0.141 | O–C 1.13 | C–O 2.98, O–O 3.20 | 3.02 | 0.05 | yes |

#### NH₃

| Started | Ended | Energy (eV) | E_slab (eV) | Adsorption energy (eV) | Its bonds (Å) | Closest contacts (Å) | Height (Å) | Face's largest move (Å) | Counts |
| --- | --- | --- | --- | --- | --- | --- | --- | --- | --- |
| whole | whole | −629.1065 | −606.7425 | −1.587 | N–H 1.02, N–H 1.02, N–H 1.02 | N–Cu 1.90, H–O 2.34 | 0.49 | 1.07 | yes |
| whole | whole | −629.1369 | −606.8198 | −1.540 | N–H 1.02, N–H 1.02, N–H 1.03 | N–Cu 1.90, H–O 2.07 | 0.39 | 1.22 | yes, though still falling |
| whole | whole | −628.7664 | −606.7425 | −1.247 | N–H 1.02, N–H 1.02, N–H 1.03 | N–Cu 1.88, H–Cu 2.43 | 1.01 | 1.14 | yes |
| whole | whole | −628.7451 | −606.7425 | −1.226 | N–H 1.02, N–H 1.02, N–H 1.02 | N–Cu 1.88, H–Cu 2.42 | 1.10 | 1.14 | yes, though still falling |
| whole | whole | −628.7399 | −606.7425 | −1.221 | N–H 1.01, N–H 1.02, N–H 1.04 | N–Cu 1.88, H–O 1.92 | 1.39 | 1.82 | yes |
| whole | whole | −628.7370 | −606.7425 | −1.218 | N–H 1.02, N–H 1.02, N–H 1.02 | N–Cu 1.88, H–Cu 2.40 | 1.08 | 1.13 | yes |
| whole | whole | −628.7270 | −606.7425 | −1.208 | N–H 1.02, N–H 1.02, N–H 1.02 | N–Cu 1.88, H–Cu 2.44 | 0.97 | 1.20 | yes, though still falling |
| whole | whole | −628.5673 | −606.7425 | −1.048 | N–H 1.01, N–H 1.02, N–H 1.02 | H–O 2.22, N–Sr 2.69 | 1.00 | 0.10 | yes |
| whole | whole | −628.5670 | −606.7425 | −1.048 | N–H 1.01, N–H 1.02, N–H 1.02 | H–O 2.24, N–Sr 2.69 | 0.99 | 0.09 | yes |
| whole | whole | −628.5668 | −606.7425 | −1.048 | N–H 1.01, N–H 1.02, N–H 1.02 | H–O 2.13, N–Sr 2.70 | 1.42 | 0.06 | yes |
| whole | whole | −628.5665 | −606.7425 | −1.047 | N–H 1.01, N–H 1.02, N–H 1.02 | H–O 2.13, N–Sr 2.70 | 1.44 | 0.07 | yes |
| whole | whole | −628.5662 | −606.7425 | −1.047 | N–H 1.01, N–H 1.02, N–H 1.02 | H–O 2.24, N–Sr 2.71 | 1.38 | 0.06 | yes |
| whole | whole | −628.2320 | −606.7425 | −0.713 | N–H 1.01, N–H 1.02, N–H 1.03 | N–Cu 1.90, H–O 1.94 | 1.16 | 1.27 | yes |
| whole | whole | −627.6830 | −606.7425 | −0.164 | N–H 1.01, N–H 1.01, N–H 1.01 | H–O 2.22, N–O 3.17 | 1.54 | 0.04 | yes |

For the most strongly bound try, NH₃, E = −629.1065 − (−606.7425) − (−20.7768) = −1.587 eV. The whole search took 14 minutes on a machine with 60 CPU cores.

### The check in DFT

These lowest tries are run as they are in r²SCAN+rVV10, with a dipole correction, a 600 eV cutoff and a 2×2×1 mesh. Forces remain, since DFT relaxes nothing here and the held atoms never moved. For the clean slab VASP printed:

```
       N       E                     dE             d eps       ncg     rms          rms(c)
DAV:   1    -0.940102202837E+03   -0.94010E+03   -0.16998E+01  4208   0.161E+01    0.220E+01
DAV:   2    -0.940019027140E+03    0.83176E-01   -0.37675E+00  4024   0.135E+01    0.127E+01
DAV:   3    -0.940106298923E+03   -0.87272E-01   -0.21427E+00  3712   0.137E+01    0.776E+00
DAV:   4    -0.939916865753E+03    0.18943E+00   -0.95074E-01  3920   0.105E+01    0.209E+00
DAV:   5    -0.939898018314E+03    0.18847E-01   -0.28848E-01  4208   0.388E+00    0.927E-01
DAV:   6    -0.939904706970E+03   -0.66887E-02   -0.10822E-01  4872   0.116E+00    0.796E-01
DAV:   7    -0.939904711495E+03   -0.45250E-05   -0.14853E-02  4464   0.558E-01    0.566E-01
DAV:   8    -0.939904753750E+03   -0.42255E-04   -0.61598E-03  4800   0.347E-01    0.292E-01
DAV:   9    -0.939904786113E+03   -0.32363E-04   -0.23154E-03  4944   0.230E-01    0.144E-01
DAV:  10    -0.939904787377E+03   -0.12634E-05   -0.63492E-04  3320   0.170E-01
   1 F= -.93990479E+03 E0= -.93990479E+03  d E =-.186281E-21

  FREE ENERGIE OF THE ION-ELECTRON SYSTEM (eV)
  ---------------------------------------------------
  free  energy   TOTEN  =      -939.90478738 eV

  energy  without entropy=     -939.90478738  energy(sigma->0) =     -939.90478738

 dipolmoment           0.000000      0.000000     -0.414578 electrons x Angstroem
```

With NH₃:

```
       N       E                     dE             d eps       ncg     rms          rms(c)
DAV:   1    -0.961904316509E+03   -0.96190E+03   -0.17965E+01  4312   0.160E+01    0.223E+01
DAV:   2    -0.961766345884E+03    0.13797E+00   -0.45959E+00  4168   0.127E+01    0.127E+01
DAV:   3    -0.961775366612E+03   -0.90207E-02   -0.22378E+00  3936   0.115E+01    0.764E+00
DAV:   4    -0.961644753908E+03    0.13061E+00   -0.90107E-01  4136   0.864E+00    0.230E+00
DAV:   5    -0.961623604426E+03    0.21149E-01   -0.24795E-01  4104   0.386E+00    0.696E-01
DAV:   6    -0.961627998403E+03   -0.43940E-02   -0.87274E-02  4880   0.122E+00    0.716E-01
DAV:   7    -0.961628693658E+03   -0.69526E-03   -0.18938E-02  4824   0.541E-01    0.437E-01
DAV:   8    -0.961628690886E+03    0.27716E-05   -0.43146E-03  3976   0.327E-01    0.236E-01
DAV:   9    -0.961628821261E+03   -0.13038E-03   -0.25290E-03  4624   0.185E-01    0.106E-01
DAV:  10    -0.961628818008E+03    0.32532E-05   -0.51262E-04  3200   0.148E-01
   1 F= -.96162882E+03 E0= -.96162882E+03  d E =-.281635E-16

  FREE ENERGIE OF THE ION-ELECTRON SYSTEM (eV)
  ---------------------------------------------------
  free  energy   TOTEN  =      -961.62881801 eV

  energy  without entropy=     -961.62881801  energy(sigma->0) =     -961.62881801

 dipolmoment           0.000000      0.000000     -0.714799 electrons x Angstroem

 POSITION                                       TOTAL-FORCE (eV/Angst)
 -----------------------------------------------------------------------------------
      0.27583      0.19280     22.96087         0.010618      0.041837      0.012116
      7.07420      0.23874     21.66723        -0.041949      0.032478     -0.083993
     10.76774     10.13783     22.35434         0.014096     -0.113378     -0.032058
      3.40724     11.02608     22.09465         0.100542      0.042754      0.027512
      4.51746      2.15567      8.01467         0.042549     -0.031307      0.020031
      2.94412      0.40506      9.25188         0.018370      0.043433     -0.007036
      2.64566      3.09651      9.55541         0.023452     -0.144755     -0.055910
      9.67742     10.11348      9.71725         0.015040     -0.010645     -0.030755
      8.62155      7.58408      9.86108        -0.085139      0.033601     -0.001986
      5.04120      8.40095      9.87265         0.138649      0.021987      0.020629
      3.67402      5.96571     10.11425        -0.008477     -0.018468      0.001762
      7.35887      2.73514     10.25246        -0.043507     -0.006471      0.115340
      6.73044      5.43855     10.85828        -0.010226      0.102411      0.071280
      2.93532      8.24833     11.32909         0.020383     -0.006696      0.052883
      6.78248      0.72505     11.86225         0.084257     -0.024080      0.037463
      8.51143      9.39840     11.93562         0.029841     -0.166604      0.037264
      5.22420      2.74237     11.89528         0.073680      0.042914      0.003964
      5.01906      7.02232     12.18580         0.011129      0.047038     -0.009120
      2.96739      0.29095     12.33831        -0.061302     -0.033914      0.033221
      1.82367      3.90768     12.35216        -0.001453      0.010090     -0.001569
      7.65218      7.09872     12.74581        -0.212138     -0.177487     -0.020867
      4.29844     10.18770     13.23435        -0.028827     -0.035287     -0.004477
      6.26683      5.02567     13.43484        -0.039380      0.218235      0.037042
      6.68855      9.32116     13.78284        -0.158378     -0.007170      0.174589
      3.31361      5.07337     14.16120         0.021351      0.029782      0.195669
      9.20609      8.49240     14.35261         0.136642     -0.143806      0.398984
      6.73407      1.56212     14.86391        -0.074511      0.040761      0.179519
      1.28748      3.62132     14.94876        -0.094076      0.010190      0.393960
      2.54431      0.13219     15.03121        -0.024169     -0.057484      0.191951
      8.55707     11.19070     16.19057         0.004932     -0.059821      0.118197
      4.76481      2.50316     16.25060         0.029106      0.133131      0.270441
      4.02901      9.31290     16.47465         0.027743     -0.140520      0.162047
      2.88004      6.96874     16.61774         0.024758     -0.146104      0.159853
      7.02012      7.88310     16.76538         0.053055      0.164053     -0.186119
      5.74694      5.43459     16.93802         0.032854      0.052281      0.215898
      1.71817      2.12472     17.25959         0.025378     -0.309231      0.119600
      8.78768      4.69318     18.03334        -0.018459     -0.057776      0.129160
      4.91703      7.54228     18.29646         0.001951     -0.066833      0.104898
      4.34805     11.31194     18.64431        -0.149572      0.023298      0.120404
      2.70300      8.74971     18.72802        -0.016893      0.051003      0.164160
      7.36360      2.09184     18.87842        -0.156135     -0.109537      0.250080
      7.07475      6.47214     19.02515        -0.014961     -0.062520      0.191091
      8.27476     10.96981     19.07062        -0.071973      0.032652      0.215215
      4.00888      3.34882     19.10536         0.019409     -0.018063      0.472824
      9.64922      6.53453     19.71743        -0.031115     -0.151603      0.101634
      6.35465      9.62916     20.28863         0.013769      0.095705      0.091424
      7.95643      4.78553     20.68355         0.033475     -0.199975      0.130380
      8.77071      8.81676     20.67790        -0.012172      0.114954      0.093346
      5.38964      4.45643     21.09850         0.000412     -0.268594     -0.080772
      3.52348      7.98643     21.17997         0.131205      0.002490      0.100409
      3.14338      3.05701     21.71777         0.138085     -0.129866     -0.114579
      8.13157     11.11246     21.77673         0.014505      0.132038      0.090311
      9.33463      8.81524     10.61098        -0.003541      0.117571     -0.018120
      4.19571      7.33168     10.74667        -0.086668     -0.032151     -0.031479
      6.42500      6.14041     12.25076        -0.011548     -0.133907     -0.028106
      8.04583      8.57990     13.28262         0.046035      0.104417     -0.385027
      5.80088     10.68634     13.60050         0.304233      0.021937     -0.019682
      3.58322      8.12750     17.49797        -0.233549      0.144922     -0.149424
      6.25043      6.80490     17.65384         0.095289     -0.034039     -0.448212
      8.42685      5.54207     19.31819         0.023478      0.219956     -0.240265
     10.10021      8.02627     20.17217        -0.013512      0.026763     -0.336279
      7.87667     10.18911     20.49111        -0.077624     -0.135442     -0.277070
      8.02614     10.97481      9.43345         0.018972     -0.027975      0.068128
      6.83819      8.04744      9.72579        -0.086112      0.031679      0.044866
      4.86472      0.32195     11.88447        -0.028057     -0.002948      0.012251
      2.57562      2.14909     12.42557         0.009393      0.021869     -0.022990
      4.49552      3.85041     13.25360        -0.004219     -0.039528     -0.225594
      7.62942      0.15876     14.03393        -0.099347      0.150419     -0.156636
      1.85196      1.83987     14.93755         0.012232     -0.000087     -0.172656
      5.98413      5.45415     15.13923         0.023654     -0.027278     -0.246136
     10.22336     10.32460     16.22638        -0.024796      0.016493     -0.180663
      8.83375      7.53820     16.36011        -0.002777      0.043229     -0.110384
     10.16256     11.06127     18.62734         0.087727     -0.053875     -0.002419
      4.62034      1.54140     19.20306         0.068164     -0.018197     -0.109946
      6.59772      3.21114     20.19907         0.044200      0.119138     -0.046980
      4.92806     10.54616     21.05532        -0.113328     -0.069478     -0.133663
      3.90933      1.37716     21.66391         0.037713     -0.029757      0.062549
      1.41557      3.66394     21.34794         0.047645      0.061455     -0.111845
      2.90015      1.90295      8.34020        -0.043106      0.155113      0.092962
      6.98158      2.44364     11.86931        -0.035953      0.026816     -0.096281
      1.63999      4.82937     13.77369         0.010246      0.080362     -0.060136
      5.03902      1.24621     15.14018         0.099897     -0.007760     -0.396028
      1.29448      1.67915     18.84348         0.169066      0.124724      0.033500
      3.80075      4.26415     20.55520        -0.216975      0.232453     -0.192683
      5.06860      3.97197      9.69229         0.000704     -0.047053      0.017856
      9.08550      5.10594     10.15060         0.023213     -0.032706     -0.064064
      4.24663     10.72258     10.54468         0.003964     -0.006134      0.024887
      3.70941      7.96688     14.21782         0.063226     -0.037769     -0.363118
      7.21818      3.27007     16.67533         0.100668      0.083117      0.002847
      3.18880      4.39961     16.84908        -0.189526     -0.017943     -0.083687
      6.34114     10.28142     17.22574         0.087025      0.057990     -0.307570
      5.74187      7.32510     20.89117        -0.042529      0.092480     -0.020014
 -----------------------------------------------------------------------------------
    total drift:                                0.016991      0.008667      0.094325
```

For NH₃ alone:

```
  FREE ENERGIE OF THE ION-ELECTRON SYSTEM (eV)
  ---------------------------------------------------
  free  energy   TOTEN  =       -20.19720939 eV

  energy  without entropy=      -20.19720939  energy(sigma->0) =      -20.19720939
```

So E = −961.6288 − (−939.9048) − (−20.1972) = −1.527 eV, against PET-MAD's −1.587. The largest force on the molecule's atoms is 0.12 eV/Å.

With H₂O:

```
       N       E                     dE             d eps       ncg     rms          rms(c)
DAV:   1    -0.957504174294E+03   -0.95750E+03   -0.23614E+01  4144   0.219E+01    0.251E+01
DAV:   2    -0.956839552617E+03    0.66462E+00   -0.16185E+01  3816   0.294E+01    0.152E+01
DAV:   3    -0.956435510452E+03    0.40404E+00   -0.41583E+00  3720   0.155E+01    0.899E+00
DAV:   4    -0.956441078917E+03   -0.55685E-02   -0.14702E+00  4232   0.123E+01    0.481E+00
DAV:   5    -0.956332573869E+03    0.10851E+00   -0.46516E-01  4072   0.612E+00    0.768E-01
DAV:   6    -0.956347020339E+03   -0.14446E-01   -0.17760E-01  5208   0.140E+00    0.895E-01
DAV:   7    -0.956347951568E+03   -0.93123E-03   -0.24051E-02  4176   0.694E-01    0.653E-01
DAV:   8    -0.956348244220E+03   -0.29265E-03   -0.85134E-03  4568   0.359E-01    0.397E-01
DAV:   9    -0.956348457634E+03   -0.21341E-03   -0.28952E-03  4600   0.291E-01    0.172E-01
DAV:  10    -0.956348645696E+03   -0.18806E-03   -0.12869E-03  3600   0.209E-01    0.623E-02
DAV:  11    -0.956348789587E+03   -0.14389E-03   -0.66420E-04  3248   0.878E-02    0.536E-02
DAV:  12    -0.956348863445E+03   -0.73857E-04   -0.10670E-04  2544   0.521E-02
   1 F= -.95634886E+03 E0= -.95634886E+03  d E =-.919027E-17

  FREE ENERGIE OF THE ION-ELECTRON SYSTEM (eV)
  ---------------------------------------------------
  free  energy   TOTEN  =      -956.34886344 eV

  energy  without entropy=     -956.34886344  energy(sigma->0) =     -956.34886344

 dipolmoment           0.000000      0.000000     -0.422772 electrons x Angstroem

 POSITION                                       TOTAL-FORCE (eV/Angst)
 -----------------------------------------------------------------------------------
      6.55328      9.81056     22.61149        -0.008158      0.039362     -0.013463
      5.18468      9.30330     23.15603         0.015596      0.008279     -0.008182
      4.51746      2.15567      8.01467         0.046613     -0.029405      0.016263
      2.94412      0.40506      9.25188         0.019081      0.045319     -0.009300
      2.64566      3.09651      9.55541         0.022812     -0.143278     -0.055313
      9.67742     10.11348      9.71725         0.014774     -0.004217     -0.036990
      8.62155      7.58408      9.86108        -0.089251      0.029473     -0.006859
      5.04120      8.40095      9.87265         0.143774      0.023737      0.014907
      3.67402      5.96571     10.11425        -0.011335     -0.027084     -0.002452
      7.35887      2.73514     10.25246        -0.041786     -0.005684      0.110448
      6.73044      5.43855     10.85828        -0.007772      0.095424      0.063996
      2.93532      8.24833     11.32909         0.020848     -0.007751      0.048924
      6.78248      0.72505     11.86225         0.080188     -0.021982      0.039462
      8.51143      9.39840     11.93562         0.029940     -0.160410      0.022534
      5.22420      2.74237     11.89528         0.071409      0.041111      0.004816
      5.01906      7.02232     12.18580         0.010835      0.043242     -0.013683
      2.96739      0.29095     12.33831        -0.058636     -0.012128      0.025851
      1.82367      3.90768     12.35216        -0.005153     -0.003672      0.009374
      7.65218      7.09872     12.74581        -0.215332     -0.189233     -0.028682
      4.29844     10.18770     13.23435        -0.025089     -0.030402     -0.012704
      6.26683      5.02567     13.43484        -0.039360      0.208835      0.030222
      6.68855      9.32116     13.78284        -0.164507      0.006940      0.165506
      3.31361      5.07337     14.16120        -0.004884      0.012775      0.176216
      9.20609      8.49240     14.35261         0.136713     -0.122936      0.375450
      6.73407      1.56212     14.86391        -0.065782      0.109261      0.223595
      1.28748      3.62132     14.94876        -0.130819     -0.022150      0.473806
      2.54431      0.13219     15.03121        -0.058375      0.033390      0.137281
      8.55707     11.19070     16.19057         0.058062     -0.048920      0.107307
      4.76481      2.50316     16.25060         0.068856      0.168023      0.322267
      4.02901      9.31290     16.47465         0.144457     -0.013696      0.273689
      2.88004      6.96874     16.61774        -0.012867     -0.250551     -0.062744
      7.02012      7.88310     16.76538        -0.070094      0.108642     -0.237947
      5.74694      5.43459     16.93802         0.144684     -0.084483      0.146768
      1.71817      2.12472     17.25959        -0.031599     -0.270689      0.316964
      8.89088      4.73860     18.13764        -0.003100     -0.079771      0.153144
      4.88073      7.50047     18.29306         0.014704     -0.016713      0.161368
      1.01239      0.08046     18.73950        -0.093550      0.000100      0.032713
     10.34262      8.75665     18.60152         0.005380      0.082581      0.169959
      7.39861      2.17845     18.91273        -0.210191     -0.101609      0.187328
      7.09267      6.47388     19.02128        -0.043947     -0.048520      0.210008
      8.28420     11.16179     19.12654        -0.054609      0.077075      0.139994
      4.00922      3.48020     19.13696         0.000225     -0.013520      0.474096
      9.62021      6.66433     19.90010        -0.024803     -0.173878      0.151981
      6.36199      9.47170     19.72351        -0.112988     -0.003533      0.082843
      7.98786      4.83853     20.74883         0.053053     -0.151987      0.113764
      8.73772      9.00760     20.70019        -0.070112      0.061941      0.072676
      5.43336      4.60806     21.08310        -0.020961     -0.265177     -0.078284
      3.58347      8.42821     20.98472         0.120400     -0.017132      0.034588
      3.23251      3.23119     21.79417         0.123693     -0.114924     -0.176361
      7.34832     10.98701     21.70646         0.039165      0.115328      0.088847
      6.05800      8.99118     22.89718        -0.008226     -0.001435      0.037288
      9.33463      8.81524     10.61098        -0.004688      0.117453     -0.010456
      4.19571      7.33168     10.74667        -0.085994     -0.028442     -0.025592
      6.42500      6.14041     12.25076        -0.008256     -0.127588     -0.019304
      8.04583      8.57990     13.28262         0.056862      0.104645     -0.350387
      5.80088     10.68634     13.60050         0.302458      0.001802     -0.007565
      3.58322      8.12750     17.49797        -0.497561     -0.257254     -0.782597
      6.25043      6.80490     17.65384         0.044160      0.145475     -0.021794
      8.46396      5.61064     19.39155         0.007452      0.179700     -0.209870
     10.02595      8.21679     20.13603         0.027736      0.061001     -0.280255
      7.66054     10.20624     20.33037         0.091913     -0.050606     -0.144950
      8.02614     10.97481      9.43345         0.023021     -0.029004      0.062411
      6.83819      8.04744      9.72579        -0.086807      0.028300      0.038375
      4.86472      0.32195     11.88447        -0.028010     -0.006389      0.014353
      2.57562      2.14909     12.42557         0.012915      0.016324     -0.033456
      4.49552      3.85041     13.25360         0.000277     -0.036038     -0.225653
      7.62942      0.15876     14.03393        -0.094900      0.131578     -0.152545
      1.85196      1.83987     14.93755         0.030590     -0.027219     -0.238395
      5.98413      5.45415     15.13923         0.037059     -0.023665     -0.225099
     10.22336     10.32460     16.22638        -0.051628      0.110846     -0.063890
      8.83375      7.53820     16.36011        -0.039921     -0.023534     -0.130521
     10.16236     11.18008     18.71420         0.076577     -0.032199      0.004343
      4.61020      1.69517     19.25782         0.082837     -0.016744     -0.108673
      6.61994      3.32676     20.21082         0.068583      0.113826     -0.053172
      4.32728     10.03584     20.12465         0.014050     -0.061222      0.004795
      3.66451      1.44607     21.63660        -0.047005     -0.067634      0.095275
      1.48592      3.79273     21.45730         0.068739      0.072880     -0.156430
      2.90015      1.90295      8.34020        -0.044489      0.151534      0.092254
      6.98158      2.44364     11.86931        -0.036397      0.024208     -0.098269
      1.63999      4.82937     13.77369         0.041907      0.137625     -0.083576
      5.03902      1.24621     15.14018         0.086098     -0.089673     -0.379434
      1.32377      1.80301     18.87836         0.248820      0.160943      0.056994
      3.83540      4.41448     20.57998        -0.254738      0.155218     -0.142708
      5.06860      3.97197      9.69229         0.002502     -0.044444      0.013737
      9.08550      5.10594     10.15060         0.020487     -0.029577     -0.068805
      4.24663     10.72258     10.54468         0.003184     -0.009122      0.024565
      3.70941      7.96688     14.21782         0.050930     -0.050669     -0.324632
      7.21818      3.27007     16.67533         0.107721      0.245594      0.024039
      3.18880      4.39961     16.84908        -0.063297      0.160579     -0.130056
      6.34114     10.28142     17.22574         0.180435     -0.021400     -0.342022
      5.82057      7.39573     20.94840        -0.045596      0.038918     -0.094314
 -----------------------------------------------------------------------------------
    total drift:                                0.020322      0.043672      0.049387
```

For H₂O alone:

```
  FREE ENERGIE OF THE ION-ELECTRON SYSTEM (eV)
  ---------------------------------------------------
  free  energy   TOTEN  =       -15.06444121 eV

  energy  without entropy=      -15.06444121  energy(sigma->0) =      -15.06444121
```

So E = −956.3489 − (−939.9048) − (−15.0644) = −1.380 eV, against PET-MAD's −1.425. Both include the face's own change, which gains 0.140 eV in PET-MAD. Without that, DFT's value is −1.239 eV. The largest force on the molecule's atoms is 0.04 eV/Å.

With CO₂:

```
       N       E                     dE             d eps       ncg     rms          rms(c)
DAV:   1    -0.965979548385E+03   -0.96598E+03   -0.18594E+01  4312   0.168E+01    0.226E+01
DAV:   2    -0.965812635911E+03    0.16691E+00   -0.52240E+00  4040   0.144E+01    0.129E+01
DAV:   3    -0.965806365706E+03    0.62702E-02   -0.23714E+00  3824   0.124E+01    0.782E+00
DAV:   4    -0.965681170524E+03    0.12520E+00   -0.92818E-01  4040   0.905E+00    0.247E+00
DAV:   5    -0.965653150294E+03    0.28020E-01   -0.27571E-01  4344   0.419E+00    0.757E-01
DAV:   6    -0.965658339804E+03   -0.51895E-02   -0.91463E-02  4816   0.119E+00    0.669E-01
DAV:   7    -0.965658959475E+03   -0.61967E-03   -0.19706E-02  4928   0.596E-01    0.435E-01
DAV:   8    -0.965659088761E+03   -0.12929E-03   -0.58536E-03  4152   0.333E-01    0.207E-01
DAV:   9    -0.965659187261E+03   -0.98500E-04   -0.21723E-03  4656   0.210E-01    0.124E-01
DAV:  10    -0.965659176838E+03    0.10423E-04   -0.49688E-04  3048   0.160E-01
   1 F= -.96565918E+03 E0= -.96565918E+03  d E =-.498700E-14

  FREE ENERGIE OF THE ION-ELECTRON SYSTEM (eV)
  ---------------------------------------------------
  free  energy   TOTEN  =      -965.65917684 eV

  energy  without entropy=     -965.65917684  energy(sigma->0) =     -965.65917684

 dipolmoment           0.000000      0.000000     -0.504182 electrons x Angstroem

 POSITION                                       TOTAL-FORCE (eV/Angst)
 -----------------------------------------------------------------------------------
      7.79128      9.13001     23.54740        -0.104396     -0.013531     -0.191061
      4.51746      2.15567      8.01467         0.041464     -0.031835      0.020794
      2.94412      0.40506      9.25188         0.018456      0.044207     -0.005721
      2.64566      3.09651      9.55541         0.022817     -0.146299     -0.053978
      9.67742     10.11348      9.71725         0.014593     -0.007784     -0.031746
      8.62155      7.58408      9.86108        -0.085491      0.035330     -0.002099
      5.04120      8.40095      9.87265         0.138820      0.023849      0.019656
      3.67402      5.96571     10.11425        -0.009871     -0.019258      0.001690
      7.35887      2.73514     10.25246        -0.043996     -0.009562      0.119182
      6.73044      5.43855     10.85828        -0.009274      0.101759      0.061900
      2.93532      8.24833     11.32909         0.019095     -0.005332      0.050937
      6.78248      0.72505     11.86225         0.083407     -0.026488      0.041708
      8.51143      9.39840     11.93562         0.029992     -0.160496      0.028964
      5.22420      2.74237     11.89528         0.073234      0.038950      0.005353
      5.01906      7.02232     12.18580         0.005590      0.051240     -0.018172
      2.96739      0.29095     12.33831        -0.064056     -0.017190      0.031304
      1.82367      3.90768     12.35216        -0.004894     -0.001602      0.004965
      7.65218      7.09872     12.74581        -0.206774     -0.174181     -0.026829
      4.29844     10.18770     13.23435        -0.031103     -0.028811     -0.005023
      6.26683      5.02567     13.43484        -0.037195      0.214567     -0.006610
      6.68855      9.32116     13.78284        -0.165760      0.011661      0.165414
      3.31361      5.07337     14.16120        -0.010072      0.020622      0.177119
      9.20609      8.49240     14.35261         0.146837     -0.118687      0.380872
      6.73407      1.56212     14.86391        -0.059556      0.081697      0.211013
      1.28748      3.62132     14.94876        -0.121305     -0.016308      0.450622
      2.54431      0.13219     15.03121        -0.067171      0.032247      0.130035
      8.55707     11.19070     16.19057         0.043579     -0.080825      0.128260
      4.76481      2.50316     16.25060         0.057254      0.144133      0.299912
      4.02901      9.31290     16.47465         0.020511      0.117080      0.129845
      2.88004      6.96874     16.61774        -0.197734     -0.054600      0.124477
      7.02012      7.88310     16.76538         0.140502      0.009874     -0.262527
      5.74694      5.43459     16.93802         0.041571     -0.206067     -0.229941
      1.71817      2.12472     17.25959        -0.064824     -0.336543      0.162214
      8.89474      4.72057     18.11510         0.013230     -0.023164      0.175600
      4.89366      7.50883     18.27206         0.025341     -0.019271      0.157798
      1.12793      0.14015     18.91228        -0.128239     -0.052183      0.111278
      2.72044      8.80324     18.72507        -0.027558     -0.029655      0.253200
      7.36630      2.15812     18.88764        -0.101539     -0.110960      0.177278
      7.02610      6.36188     19.01537        -0.028358      0.002673      0.275828
      8.49272     11.24814     19.19920        -0.161763      0.012042      0.216594
      4.00632      3.50579     19.17631        -0.018965     -0.033105      0.473053
      9.46598      6.74378     19.85213         0.006867     -0.106906      0.113006
      6.73231      9.29737     19.56701        -0.102840      0.052286      0.183309
      8.03563      4.74536     20.71274         0.041255     -0.039047      0.145707
      9.06512      9.19878     20.86196        -0.045456      0.033200      0.177657
      5.46363      4.64153     21.08664         0.009637     -0.245742     -0.059064
      3.64667      7.97602     21.13488         0.111313     -0.017554      0.147783
      3.30223      3.25397     21.85180         0.130580     -0.070434     -0.141040
      7.12077     10.92726     21.54457         0.103276     -0.039677      0.104178
      8.47127      9.90679     24.05463         0.124814      0.056211      0.132805
      7.09344      8.31714     23.07817         0.022897     -0.035316      0.074213
      9.33463      8.81524     10.61098        -0.005203      0.114290     -0.014250
      4.19571      7.33168     10.74667        -0.083028     -0.033427     -0.024743
      6.42500      6.14041     12.25076        -0.013162     -0.148983     -0.000942
      8.04583      8.57990     13.28262         0.043430      0.096059     -0.363649
      5.80088     10.68634     13.60050         0.312017      0.002517     -0.014641
      3.58322      8.12750     17.49797        -0.205461      0.010511     -0.040872
      6.25043      6.80490     17.65384        -0.106298     -0.057498     -0.195786
      8.43924      5.58338     19.37067         0.008453      0.126189     -0.201484
     10.16856      8.15878     20.23456        -0.007600     -0.006433     -0.430259
      7.88378     10.16347     20.27666         0.098082      0.024603     -0.295295
      8.02614     10.97481      9.43345         0.019617     -0.027450      0.066327
      6.83819      8.04744      9.72579        -0.086846      0.029803      0.041682
      4.86472      0.32195     11.88447        -0.028143     -0.005921      0.011894
      2.57562      2.14909     12.42557         0.014517      0.020595     -0.033443
      4.49552      3.85041     13.25360         0.004829     -0.030007     -0.220346
      7.62942      0.15876     14.03393        -0.096335      0.144556     -0.160970
      1.85196      1.83987     14.93755         0.031536     -0.019650     -0.247273
      5.98413      5.45415     15.13923         0.010775     -0.025962     -0.165982
     10.22336     10.32460     16.22638        -0.026214      0.065423     -0.049974
      8.83375      7.53820     16.36011        -0.046325      0.020603     -0.055133
     10.34291     11.05834     18.69118         0.096310     -0.006787     -0.022517
      4.70132      1.75099     19.30892         0.041164     -0.005842     -0.166980
      6.60706      3.33418     20.19367         0.077176      0.042802     -0.062111
      5.51087     11.07927     20.45858         0.027551     -0.067363     -0.194013
      3.63035      1.45039     21.61610        -0.067771     -0.014866      0.027822
      1.54929      3.76868     21.47674         0.051126      0.054355     -0.157744
      2.90015      1.90295      8.34020        -0.041720      0.154906      0.092215
      6.98158      2.44364     11.86931        -0.038971      0.033445     -0.100678
      1.63999      4.82937     13.77369         0.033258      0.119588     -0.077783
      5.03902      1.24621     15.14018         0.082825     -0.060755     -0.344259
      1.31219      1.91702     18.89129         0.254117      0.324111      0.097172
      3.85869      4.45410     20.61906        -0.270947      0.174766     -0.202898
      5.06860      3.97197      9.69229         0.002204     -0.041718      0.018329
      9.08550      5.10594     10.15060         0.020138     -0.028357     -0.065184
      4.24663     10.72258     10.54468         0.003905     -0.010605      0.024370
      3.70941      7.96688     14.21782         0.072888     -0.059375     -0.346681
      7.21818      3.27007     16.67533         0.004866      0.305420     -0.113253
      3.18880      4.39961     16.84908         0.061170      0.145771     -0.110387
      6.34114     10.28142     17.22574         0.187101     -0.113962     -0.371850
      5.85654      7.43022     20.91247        -0.023779     -0.050570     -0.160142
 -----------------------------------------------------------------------------------
    total drift:                                0.047467      0.015262      0.081728
```

For CO₂ alone:

```
  FREE ENERGIE OF THE ION-ELECTRON SYSTEM (eV)
  ---------------------------------------------------
  free  energy   TOTEN  =       -25.19075556 eV

  energy  without entropy=      -25.19075556  energy(sigma->0) =      -25.19075556
```

So E = −965.6592 − (−939.9048) − (−25.1908) = −0.564 eV, against PET-MAD's −0.861. The largest force on the molecule's atoms is 0.22 eV/Å.

### Result

| Molecule | PET-MAD (eV) | DFT at that geometry, where checked (eV) | Closest contacts (Å) |
| --- | --- | --- | --- |
| NH₃ | −1.59 | −1.53 | N–Cu 1.90, H–O 2.34 |
| CO | −1.55 |  | C–Cu 1.76, O–Cu 2.90 |
| H₂O | −1.28 | −1.24 | H–O 1.68, O–Sr 2.53 |
| CO₂ | −0.86 | −0.56 | O–Sr 2.65, C–O 2.77 |
| H₂O, split | −0.69 |  | H–Cu 1.58, O–Cu 1.84 |

DFT differs from PET-MAD by +0.06, +0.05 and +0.30 eV. The largest in size, 0.30 eV, is taken as PET-MAD's error bar for the molecules that were checked.

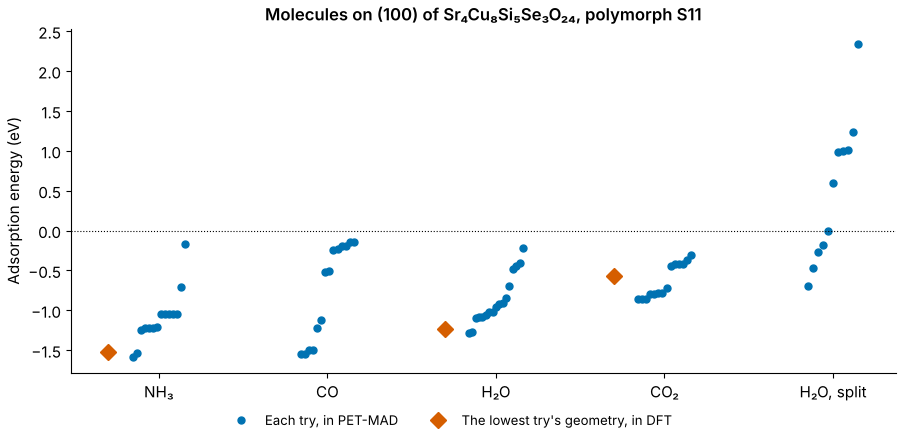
The adsorption energy at the end of each try that counts. Below zero the molecule is bound.

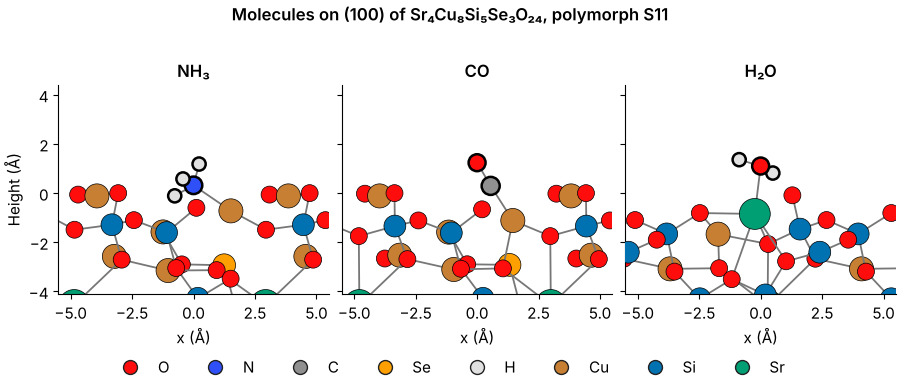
The geometries of the most strongly bound molecules in PET-MAD, seen along y, with a slice of the slab 7.2 Å deep. The molecule's atoms have heavy outlines and are drawn in front, and heights are from the face's outermost atom, which can lie outside the slice.

### Limits

These are static energies at 0 K for one molecule in each cell, with no zero-point energy or entropy. No barrier to splitting was calculated, and a search from random starts can miss the lowest site. Molecules with a spin, such as O₂, were left out, as PET-MAD has none. CO₂ was only started straight, and its lowest try stayed nearly so. Bent and bonded to the face, it might bind far more strongly. Under NH₃ an atom of the face moves 1.1 Å. Under H₂O an atom of the face moves 1.6 Å. Under H₂O, split, an atom of the face moves 1.4 Å.
